# Simulated properties of KRbTlV3Cl9, polymorph F2

The nominal charges in KRbTlV3Cl9 are K +1, Rb +1, Tl +1, V +2 and Cl -1. A structure search gave the polymorphs and their orderings their names. “The learned potential” is the interatomic potential of that search. Our DFT code, like VASP, is a plane-wave DFT code. r²SCAN+EpsX is a hybrid whose share of exact exchange is set by the crystal's calculated ε∞. These logs supplement a report on the compound, whose other calculations supply the inputs that aren't derived here.

F2-648, an ordering of polymorph F2, as relaxed in r²SCAN+rVV10 with no U, in fractional coordinates:
P1; a 6.186, b 6.897, c 35.221, α 90.0, β 85.7, γ 89.9
K 0.572 0.833 0.554
Rb 0.023 0.334 0.612
K 0.023 0.833 0.224
K 0.788 0.333 0.389
K 0.479 0.333 0.281
Rb 0.874 0.334 0.945
Rb 0.236 0.333 0.056
Rb 0.682 0.833 0.114
Tl 0.482 0.334 0.721
Tl 0.969 0.833 0.778
Tl 0.244 0.834 0.445
Tl 0.419 0.833 0.887
V 0.045 0.833 0.000
V 0.545 0.833 0.000
V 0.187 0.833 0.666
V 0.687 0.833 0.666
V 0.259 0.333 0.832
V 0.760 0.333 0.832
V 0.406 0.333 0.499
V 0.906 0.333 0.499
V 0.878 0.333 0.170
V 0.378 0.333 0.170
V 0.628 0.833 0.334
V 0.128 0.833 0.334
Cl 0.307 0.591 0.972
Cl 0.147 0.089 0.527
Cl 0.306 0.076 0.972
Cl 0.147 0.578 0.527
Cl 0.817 0.833 0.945
Cl 0.632 0.334 0.554
Cl 0.449 0.591 0.638
Cl 0.924 0.591 0.694
Cl 0.449 0.075 0.638
Cl 0.924 0.076 0.694
Cl 0.957 0.834 0.611
Cl 0.411 0.834 0.721
Cl 0.523 0.090 0.804
Cl 0.999 0.089 0.860
Cl 0.523 0.576 0.804
Cl 0.999 0.577 0.860
Cl 0.035 0.333 0.777
Cl 0.486 0.333 0.887
Cl 0.667 0.090 0.472
Cl 0.784 0.590 0.028
Cl 0.667 0.576 0.472
Cl 0.784 0.076 0.028
Cl 0.175 0.333 0.444
Cl 0.273 0.833 0.055
Cl 0.139 0.088 0.143
Cl 0.618 0.091 0.198
Cl 0.138 0.578 0.143
Cl 0.618 0.576 0.198
Cl 0.650 0.333 0.115
Cl 0.107 0.333 0.225
Cl 0.888 0.589 0.306
Cl 0.369 0.589 0.362
Cl 0.887 0.076 0.306
Cl 0.369 0.078 0.361
Cl 0.398 0.833 0.279
Cl 0.856 0.834 0.389
K has 9 Cl at 3.13–3.49 Å; Rb has 9 or 12 Cl at 3.26–4.06 Å (uncounted ones from 3.98); Tl has 9 Cl at 3.22–3.48 Å; V has 6 Cl at 2.47–2.49 Å.
By those neighbours, the K polyhedra share corners, edges and faces with one another and form sheets; the Rb polyhedra share corners, edges and faces with one another and form chains and sheets; the Tl polyhedra share corners and edges with one another and form chains and sheets; the V polyhedra share faces with one another and form chains. All the bonds between cations and anions together form a three-dimensional network.

F2-1593, an ordering of polymorph F2, as relaxed in r²SCAN+rVV10 with no U, in fractional coordinates:
P1; a 6.179, b 6.893, c 35.269, α 90.0, β 85.1, γ 90.0
Rb 0.601 0.833 0.556
K 0.050 0.334 0.614
K 0.976 0.834 0.779
Rb 0.254 0.833 0.446
Rb 0.446 0.333 0.278
K 0.883 0.334 0.945
Rb 0.433 0.833 0.888
K 0.198 0.332 0.055
Tl 0.495 0.333 0.722
Tl 0.998 0.833 0.220
Tl 0.808 0.333 0.389
Tl 0.655 0.834 0.111
V 0.045 0.833 0.000
V 0.544 0.833 0.000
V 0.200 0.834 0.668
V 0.699 0.834 0.668
V 0.275 0.334 0.833
V 0.775 0.334 0.833
V 0.438 0.333 0.501
V 0.938 0.333 0.501
V 0.814 0.333 0.165
V 0.315 0.333 0.165
V 0.631 0.833 0.333
V 0.131 0.833 0.333
Cl 0.305 0.587 0.974
Cl 0.174 0.091 0.530
Cl 0.306 0.078 0.973
Cl 0.174 0.574 0.530
Cl 0.821 0.831 0.945
Cl 0.665 0.333 0.557
Cl 0.462 0.589 0.641
Cl 0.936 0.591 0.696
Cl 0.462 0.077 0.640
Cl 0.936 0.078 0.696
Cl 0.978 0.832 0.613
Cl 0.419 0.835 0.723
Cl 0.541 0.090 0.805
Cl 0.011 0.092 0.861
Cl 0.541 0.576 0.805
Cl 0.011 0.578 0.861
Cl 0.054 0.331 0.778
Cl 0.501 0.335 0.889
Cl 0.700 0.091 0.473
Cl 0.783 0.590 0.028
Cl 0.700 0.575 0.473
Cl 0.783 0.079 0.027
Cl 0.213 0.334 0.446
Cl 0.269 0.836 0.056
Cl 0.077 0.089 0.138
Cl 0.553 0.089 0.193
Cl 0.077 0.576 0.137
Cl 0.553 0.578 0.193
Cl 0.587 0.332 0.110
Cl 0.038 0.334 0.220
Cl 0.894 0.590 0.305
Cl 0.369 0.589 0.361
Cl 0.894 0.077 0.305
Cl 0.369 0.077 0.361
Cl 0.405 0.833 0.278
Cl 0.855 0.833 0.388
K has 9 Cl at 3.22–3.50 Å; Rb has 9 to 12 Cl at 3.22–4.03 Å (uncounted ones from 4.00); Tl has 9 to 12 Cl at 3.22–4.03 Å (uncounted ones from 4.02); V has 6 Cl at 2.46–2.49 Å.
By those neighbours, the K polyhedra share corners and faces with one another and form chains; the Rb polyhedra share corners, edges and faces with one another and form chains and sheets; the Tl polyhedra share corners, edges and faces with one another and form chains and sheets; the V polyhedra share faces with one another and form chains. All the bonds between cations and anions together form a three-dimensional network.

F2-169, an ordering of polymorph F2, as relaxed in r²SCAN+rVV10 with no U, in fractional coordinates:
P1; a 6.181, b 6.896, c 35.206, α 90.0, β 86.2, γ 90.0
Rb 0.052 0.334 0.613
Rb 0.993 0.833 0.781
Rb 0.808 0.334 0.388
Rb 0.447 0.333 0.276
K 0.881 0.334 0.947
K 0.420 0.833 0.891
K 0.193 0.333 0.054
K 0.653 0.834 0.111
Tl 0.600 0.833 0.555
Tl 0.503 0.334 0.724
Tl 0.260 0.833 0.445
Tl 0.993 0.833 0.220
V 0.037 0.834 0.000
V 0.537 0.834 0.000
V 0.219 0.834 0.668
V 0.719 0.834 0.668
V 0.275 0.333 0.837
V 0.776 0.334 0.836
V 0.432 0.333 0.500
V 0.932 0.333 0.500
V 0.807 0.333 0.164
V 0.308 0.333 0.164
V 0.631 0.833 0.332
V 0.131 0.833 0.332
Cl 0.295 0.587 0.973
Cl 0.173 0.089 0.528
Cl 0.295 0.075 0.972
Cl 0.172 0.577 0.528
Cl 0.804 0.829 0.945
Cl 0.661 0.333 0.555
Cl 0.480 0.590 0.640
Cl 0.958 0.590 0.696
Cl 0.480 0.076 0.640
Cl 0.957 0.077 0.696
Cl 0.988 0.834 0.613
Cl 0.447 0.834 0.723
Cl 0.536 0.089 0.809
Cl 0.016 0.092 0.865
Cl 0.536 0.576 0.808
Cl 0.016 0.576 0.864
Cl 0.048 0.332 0.781
Cl 0.507 0.336 0.891
Cl 0.691 0.089 0.473
Cl 0.779 0.593 0.029
Cl 0.691 0.577 0.473
Cl 0.780 0.080 0.027
Cl 0.203 0.333 0.445
Cl 0.270 0.839 0.055
Cl 0.066 0.088 0.137
Cl 0.549 0.088 0.192
Cl 0.066 0.575 0.136
Cl 0.549 0.579 0.191
Cl 0.575 0.330 0.109
Cl 0.038 0.335 0.219
Cl 0.891 0.591 0.304
Cl 0.371 0.591 0.361
Cl 0.891 0.075 0.304
Cl 0.371 0.076 0.360
Cl 0.399 0.833 0.277
Cl 0.862 0.834 0.388
K has 9 Cl at 3.12–3.52 Å; Rb has 9 or 11 Cl at 3.26–3.97 Å (uncounted ones from 3.97); Tl has 9 or 11 Cl at 3.25–3.99 Å (uncounted ones from 3.99); V has 6 Cl at 2.46–2.49 Å.
By those neighbours, the K polyhedra share corners, edges and faces with one another and form sheets; the Rb polyhedra share corners, edges and faces with one another and form sheets; the Tl polyhedra share corners, edges and faces with one another and form sheets; the V polyhedra share faces with one another and form chains. All the bonds between cations and anions together form a three-dimensional network.

A calculation below may use another cell or other axes, or relax the structure again.

## Magnetism of KRbTlV3Cl9, polymorph F2

These runs look for the magnetic ground state. They fix a Hubbard U, try several fillings of the open shells, and go on to compare spin orders where there are any to compare.

Starting structure, polymorph F2 (a further ordering), as r²SCAN+rVV10 relaxed it
atoms  volume (Å³ an atom)
60     24.956

Our DFT code, linear response in r²SCAN+U, polymorph F2, in a first state, with U in = V 4.0 eV, cell repeated 1×1×1
Crystal: 60 atoms, lattice volume = 1497.352 Å³
V (atom 40 and its equivalents): n₀ = 3.5680, χ₀ = -0.1138 eV⁻¹, χ = -0.0799 eV⁻¹, U = 3.729 eV
V (atom 41 and its equivalents): n₀ = 3.5694, χ₀ = -0.1141 eV⁻¹, χ = -0.0800 eV⁻¹, U = 3.736 eV
V (atom 42 and its equivalents): n₀ = 3.5709, χ₀ = -0.1141 eV⁻¹, χ = -0.0800 eV⁻¹, U = 3.743 eV
V (atom 43 and its equivalents): n₀ = 3.5750, χ₀ = -0.1149 eV⁻¹, χ = -0.0803 eV⁻¹, U = 3.744 eV
V (atom 44 and its equivalents): n₀ = 3.5720, χ₀ = -0.1140 eV⁻¹, χ = -0.0800 eV⁻¹, U = 3.730 eV
V (atom 45 and its equivalents): n₀ = 3.5726, χ₀ = -0.1145 eV⁻¹, χ = -0.0800 eV⁻¹, U = 3.772 eV
V (atom 46 and its equivalents): n₀ = 3.5653, χ₀ = -0.1132 eV⁻¹, χ = -0.0794 eV⁻¹, U = 3.753 eV
V (atom 47 and its equivalents): n₀ = 3.5751, χ₀ = -0.1147 eV⁻¹, χ = -0.0802 eV⁻¹, U = 3.742 eV
(the other sites' lines are left out, though they count in each element's mean)

Our DFT code, linear response in r²SCAN+U, polymorph F2, in the lowest state of the search below, with U in = V 3.74 eV, cell repeated 1×1×1
Crystal: 60 atoms, lattice volume = 1497.352 Å³
V (atom 40 and its equivalents): n₀ = 3.5765, χ₀ = -0.1164 eV⁻¹, χ = -0.0810 eV⁻¹, U = 3.753 eV
V (atom 41 and its equivalents): n₀ = 3.5779, χ₀ = -0.1167 eV⁻¹, χ = -0.0811 eV⁻¹, U = 3.760 eV
V (atom 42 and its equivalents): n₀ = 3.5793, χ₀ = -0.1167 eV⁻¹, χ = -0.0811 eV⁻¹, U = 3.767 eV
V (atom 43 and its equivalents): n₀ = 3.5835, χ₀ = -0.1175 eV⁻¹, χ = -0.0814 eV⁻¹, U = 3.768 eV
V (atom 44 and its equivalents): n₀ = 3.5805, χ₀ = -0.1165 eV⁻¹, χ = -0.0811 eV⁻¹, U = 3.753 eV
V (atom 45 and its equivalents): n₀ = 3.5810, χ₀ = -0.1172 eV⁻¹, χ = -0.0811 eV⁻¹, U = 3.797 eV
V (atom 46 and its equivalents): n₀ = 3.5738, χ₀ = -0.1158 eV⁻¹, χ = -0.0806 eV⁻¹, U = 3.777 eV
V (atom 47 and its equivalents): n₀ = 3.5837, χ₀ = -0.1173 eV⁻¹, χ = -0.0813 eV⁻¹, U = 3.766 eV
(the other sites' lines are left out, though they count in each element's mean)

U by element, polymorph F2. The U used comes from the state before the last search, as the mean over that element's sites, and the last column is how far it moves when recalculated in that search's lowest state
element  U used (eV)  from             change (eV)
V        3.74         linear response  0.02

Occupation-matrix control in r²SCAN+U, polymorph F2, V with 3 electrons: 12 of 12 starts converged (the shell has 10 high-spin fillings), and the lowest 10 are listed
start                  above lowest (eV an ion)  gap (eV)  moments (μB)
↑ xz yz xy, ↓ none     0.0000                    4.13      V |m| 2.51 to 2.52
↑ yz x2-y2 xy, ↓ none  0.0000                    4.13      V |m| 2.51 to 2.52
↑ z2 xz yz, ↓ none     0.0000                    4.13      V |m| 2.51 to 2.52
↑ z2 yz x2-y2, ↓ none  0.0000                    4.13      V |m| 2.51 to 2.52
↑ z2 x2-y2 xy, ↓ none  0.0000                    4.13      V |m| 2.51 to 2.52
↑ xz yz, ↓ xz          1.0473                    3.75      V |m| 0.83 to 0.86
↑ xz yz, ↓ yz          1.0481                    3.67      V |m| 0.82 to 0.87
↑ xz yz x2-y2, ↓ none  1.0489                    2.15      V |m| 2.50 to 2.51
↑ xz x2-y2 xy, ↓ none  1.0538                    2.32      V |m| 2.50 to 2.51
↑ z2 xz xy, ↓ none     1.0538                    2.32      V |m| 2.50 to 2.51

Our DFT code, U-ramping in r²SCAN+U, polymorph F2 (some columns)
ramp step   1: up U = 0.0000 eV  F+E_penalty+E_count = -139235.22337365 eV  (n_scf = 20, accepted)
ramp step   2: up U = 0.2500 eV  F+E_penalty+E_count = -139234.21161949 eV  (n_scf = 11, accepted)
ramp step   3: up U = 0.5000 eV  F+E_penalty+E_count = -139233.21458463 eV  (n_scf = 11, accepted)
ramp step   4: up U = 1.0000 eV  F+E_penalty+E_count = -139231.26305721 eV  (n_scf = 12, accepted)
ramp step   5: up U = 1.5000 eV  F+E_penalty+E_count = -139229.36605477 eV  (n_scf = 12, accepted)
ramp step   6: up U = 2.2500 eV  F+E_penalty+E_count = -139226.61818552 eV  (n_scf = 14, accepted)
ramp step   7: up U = 3.0000 eV  F+E_penalty+E_count = -139223.98247693 eV  (n_scf = 15, accepted)
ramp step   8: up U = 3.7400 eV  F+E_penalty+E_count = -139221.48734082 eV  (n_scf = 15, accepted)

The routes to the ground state at that U, polymorph F2. Each is named for its start, which the run is free to leave. The fillings tried have the nominal charge's count of electrons, or one within an electron of it. Where none of them beat the state that the search began with, an element's lowest filling is that state's
route                          E (eV)         gap (eV)  moments (μB)
lowest of all                  -139222.229    4.655     V |m| 2.49 to 2.50
each element's lowest filling  -139221.48734  4.132     V |m| 2.51 to 2.52
Our code's search              -139222.229    4.655     V |m| 2.49 to 2.50
U-ramping                      -139221.48734  4.131     V |m| 2.51 to 2.52

Unlike fillings after relaxation of the cell and atoms in r²SCAN+U+D4, polymorph F2. The spin orders are calculated on filling 1
state      atoms  volume (Å³ an atom)  space group  E (eV)         gap (eV)  moments (μB)
filling 1  60     26.235               P1           -139226.74137  4.344     V |m| 2.55 to 2.55
filling 2  60     25.938               P1           -139213.89612  3.838     V |m| 0.85 to 0.86

The same in HSE06+D4, polymorph F2
state      E (eV)         gap (eV)  moments (μB)
filling 1  -138958.66753  3.355     V |m| 2.52 to 2.53
filling 2  -138948.99129  3.12      V |m| 0.78 to 0.93

The primitive cell to which the supercells and wavevectors below refer, and its spins, polymorph F2
a =  10.1006  -0.0101   0.0824  (Å; length 10.101)
b =   4.0301  12.5054  -0.0592  (Å; length 13.139)
c =   3.7441   3.6795  12.4616  (Å; length 13.522)
element  fractional position   moment (μB)
V        0.4382 0.2450 0.1602  +2.55
V        0.7646 0.7417 0.9903  +2.55
V        0.2644 0.7433 0.4899  +2.55
V        0.0960 0.7432 0.3246  +2.55
V        0.0997 0.2467 0.8305  +2.55
V        0.4319 0.7446 0.6548  +2.55
V        0.9295 0.7422 0.1585  +2.55
V        0.2712 0.2453 0.9939  +2.55
V        0.7631 0.2462 0.5000  +2.55
V        0.6013 0.2445 0.3303  +2.55
V        0.5982 0.7429 0.8227  +2.55
V        0.9288 0.2471 0.6676  +2.55

Collinear spin orders in r²SCAN+U, polymorph F2: the lowest 14 of 24, each against parallel spins in its own supercell (rows of the matrix on the primitive cell)
supercell    spins                     above parallel (meV a primitive cell)  gap (eV)
100/010/001  uuduuudduddd              -545.581                               4.75
100/010/001  udududududud              -544.106                               4.72
100/010/001  uuuuudddudud              -455.511                               4.56
200/010/001  duududddduuuudduduuuuddd  -454.928                               4.62
100/010/001  udduuuddduud              -371.453                               4.62
100/010/001  uudduuuduudd              -369.859                               4.58
100/010/001  uudududduudu              -367.851                               4.55
100/010/001  uuuudududddu              -364.003                               4.53
100/010/001  uuuuudduudud              -362.825                               4.47
100/010/001  udddduududud              -360.761                               4.51
100/010/001  uddudddduuuu              -278.168                               4.54
100/010/001  uuuuduuudddu              -274.169                               4.45
200/010/001  duuduuududdduddddddudduu  -273.429                               4.52
100/010/001  uuduudududdu              -273.308                               4.53

The order that is called the lowest from here on, polymorph F2
uuduuudduddd in 100/010/001

Heisenberg fit, E = −Σ J s·s′ over pairs of unit spins within 7.0 Å, polymorph F2: 24 orders, rms energy 327.760 meV, rms miss of an order that is left out 1.628 meV
pair  distance (Å)  pairs a cell  J (meV)  error (meV)
V–V   3.16–3.18     8             -23.096  0.054
V–V   3.18–3.18     4             -21.840  0.082
V–V   6.32–6.34     6             -0.089   0.088
V–V   6.35–6.37     6             -0.100   0.080
V–V   6.85–6.85     1             -0.120   0.246
V–V   6.90–6.92     5             0.047    0.088
V–V   6.92–6.93     2             -0.260   0.166
V–V   6.94–6.96     10            -0.059   0.049
V–V   6.97–6.98     7             -0.070   0.076
V–V   6.99–7.00     3             0.069    0.125

Our DFT code, HSE06, polymorph F2, the lowest order, run in supercell 100/010/001
Crystal: 60 atoms, lattice volume = 1574.125 Å³
Magnetization: 0.0000 μB (266.0000 up, 266.0000 down)
Absolute magnetization: 36.9571 μB (∫|ρ↑−ρ↓|, with the PAW one-centre terms)
E sigma→0 (E₀):  -138948.390645 eV

Our DFT code, HSE06, polymorph F2, a rival (udududududud in 100/010/001), run in supercell 100/010/001
Crystal: 60 atoms, lattice volume = 1574.125 Å³
Magnetization: 0.0000 μB (266.0000 up, 266.0000 down)
Absolute magnetization: 36.9648 μB (∫|ρ↑−ρ↓|, with the PAW one-centre terms)
E sigma→0 (E₀):  -138948.388229 eV

That rival above the lowest order, polymorph F2. It is the closest among the orders that fit one supercell with the lowest, kept their moments before the hybrid and differ from it in the fitted pairs' alignments. The hybrid's difference is rounded to a hundredth of a meV
functional  meV a primitive cell
r²SCAN+U    1.475
HSE06       2.420

Classical Monte Carlo on the fitted couplings, without anisotropy, polymorph F2. The order parameter m is the root of the spins' share in their strongest wavevector, and the other columns are the largest cell's. χ is from the net moment's mean square with nothing subtracted, so in a cell with a net moment it grows with the cell
T (K)  m, 768 spins  m, 1152 spins  m, 3456 spins  C (k_B a spin)  χ (μB/T a spin)  net moment / saturation  wavevector
4.82   0.618         0.722          0.827          1.05            0.00289          0.002                    0.5 0 0.5
5.95   0.603         0.646          0.674          1.05            0.00259          0.002                    0.5 0 0.5
7.9    0.523         0.660          0.683          1.03            0.00263          0.002                    0.5 0.167 0.5
10     0.509         0.570          0.582          0.79            0.00292          0.002                    0.5 0.167 0.5
13     0.422         0.528          0.434          0.87            0.00296          0.003                    0.5 0.167 0.5
17.2   0.400         0.497          0.284          1.20            0.00295          0.003                    0.5 0.333 0.5
21.3   0.408         0.376          0.252          0.96            0.0026           0.003                    0.5 0.167 0.5
28.2   0.379         0.296          0.204          1.17            0.00323          0.004                    0.5 0.333 0.5
37.5   0.321         0.261          0.166          0.99            0.00312          0.004                    0.5 0.167 0.5

Peaks in that Monte Carlo, polymorph F2
spins  peak of m's variance (K)  maximum of smoothed C (K)  its height (k_B a spin)
768    5.55                      17.2                       1.07
1152   7.91                      21.3                       1.10
3456   15.02                     2 (the coldest run)        1.12
peak of m's variance for 8 sets of couplings drawn from the fit's errors, each cooled through half as many temperatures, 768 spins (K): 12.88, 7.63, 5.61, 7.38, 7.54, 6.56, 23.16, 5.69
their standard deviation (K): 5.95
m at the lowest temperature (2 K), from the smallest cell to the largest: 0.671, 0.923, 0.896
the largest cell's strongest wavevector at the 24 temperatures below the peak: 0.5 0 0.5 at 14; 0.5 0.167 0.5 at 10
its highest m there: 0.896

The lowest order after its own relaxation in r²SCAN+U+D4, polymorph F2
state         atoms  volume (Å³ an atom)  space group  E (eV)         gap (eV)  moments (μB)
lowest order  60     26.003               P1           -139227.33894  4.741     V |m| 2.53 to 2.54



Our DFT code, the lowest of the runs with spin–orbit coupling, polymorph F2. Fully relativistic potentials give this energy a zero of its own.
r²SCAN+U gives a shell that isn't half full too little orbital moment, in an f shell by several times, so its orbital and total moments here are unreliable
Magnetization: |M| = 0.0004 μB,  M = (+0.0003, +0.0000, +0.0003) μB
E sigma→0 (E₀):  -139048.909699 eV
--- Hubbard shell moments (per corrected site; Tr N in electrons; μ in μ_B) ---
  shell 0 (V): Tr N=3.5414  μ_S=(+1.8307, +1.2383, -1.9389)  μ_L=(-0.0170, -0.0108, +0.0172)  μ=(+1.8137, +1.2275, -1.9217)
  shell 1 (V): Tr N=3.5445  μ_S=(+1.8304, +1.2381, -1.9386)  μ_L=(-0.0167, -0.0116, +0.0174)  μ=(+1.8138, +1.2265, -1.9212)
  shell 2 (V): Tr N=3.5438  μ_S=(-1.8299, -1.2378, +1.9381)  μ_L=(+0.0168, +0.0108, -0.0171)  μ=(-1.8131, -1.2270, +1.9210)
  shell 3 (V): Tr N=3.5505  μ_S=(+1.8294, +1.2375, -1.9376)  μ_L=(-0.0166, -0.0116, +0.0172)  μ=(+1.8129, +1.2259, -1.9204)
  shell 4 (V): Tr N=3.5454  μ_S=(+1.8293, +1.2373, -1.9374)  μ_L=(-0.0164, -0.0107, +0.0172)  μ=(+1.8128, +1.2267, -1.9202)
  (the other shells' lines are left out)

Our DFT code, high-frequency dielectric tensor by linear response in HSE06, polymorph F2, and the hybrid's share of exact exchange
  3.053    0.043    0.130
  0.043    2.934    0.064
  0.130    0.064    3.072
3 / trace = 3 / 9.058 = 0.331
Our DFT code warned that the k-mesh looks too coarse for this response.

On the structure relaxed in r2SCAN+EpsX+D4, polymorph F2 (60 atoms, P1, 25.135 Å³ an atom). The gaps are between the points of a coarse k-mesh, and so are upper limits
method and order                E (eV)         gap (eV)  net moment (μB)  moments (μB)
r2SCAN+EpsX+D4, lowest order    -139207.75005  6.129     0.0              V |m| 2.49 to 2.50
r2SCAN+EpsX+D4, parallel spins  -139206.56787  5.257     36.0             V |m| 2.52 to 2.52
HSE06+D4, lowest order          -138960.56975  3.911     0.0              V |m| 2.43 to 2.44

The lowest order's own cell after that relaxation, and its moments over 0.3 μB, polymorph F2
a =   9.6947  -0.0269  -0.1519  (Å; length 9.696)
b =   3.8502  12.5587  -0.0305  (Å; length 13.136)
c =   3.3021   3.8110  12.3332  (Å; length 13.324)
element  fractional position   moment (μB)
V        0.4379 0.2446 0.1603  +2.50
V        0.7644 0.7422 0.9905  +2.50
V        0.2633 0.7437 0.4909  -2.49
V        0.0954 0.7435 0.3252  +2.50
V        0.0998 0.2461 0.8303  +2.49
V        0.4306 0.7446 0.6561  +2.49
V        0.9295 0.7427 0.1586  -2.50
V        0.2704 0.2449 0.9944  -2.49
V        0.7643 0.2462 0.4987  +2.50
V        0.6016 0.2447 0.3294  -2.50
V        0.5978 0.7432 0.8232  -2.50
V        0.9300 0.2467 0.6663  -2.50

### Limits

An order is the lowest only among the collinear ones that were tried, and on the one state of the open shells that they started from. Any temperature is for classical spins with fitted couplings. For an open f shell that isn't half filled, those leave out the shell's large anisotropy, and the temperature is no prediction.

## The Hubbard U of KRbTlV3Cl9, polymorph F2

Semilocal functionals spread the electrons of a partly filled d or f shell too far, because each electron partly repels itself. DFT+U adds a penalty on fractional occupations of that shell, and its strength U has to come from somewhere. Here it is calculated in two ways, in VASP 6.6.1 with r²SCAN.

The structure is a low state of polymorph F2 (P1). These are its lattice vectors in Å, and its atoms with their fractional coordinates:

```
   9.7955    0.0000    0.0000
   3.9207   12.3970    0.0000
   3.5342    3.7409   12.3305
1 Cl 0.5513 0.6598 0.0222
2 Cl 0.5226 0.6613 0.5003
3 Cl 0.6688 0.8245 0.1439
4 Cl 0.9745 0.8234 0.9572
5 Cl 0.1394 0.4095 0.8684
6 Cl 0.4059 0.0808 0.1231
7 Cl 0.3902 0.1635 0.3627
8 Cl 0.8559 0.6586 0.8352
9 Cl 0.0023 0.8238 0.4781
10 Cl 0.3086 0.8224 0.2884
11 Cl 0.9617 0.9067 0.1950
12 Cl 0.2265 0.5798 0.4521
13 Cl 0.2187 0.6619 0.6892
14 Cl 0.1880 0.6600 0.1699
15 Cl 0.3367 0.8256 0.8081
16 Cl 0.1438 0.3273 0.6314
17 Cl 0.2981 0.9079 0.5247
18 Cl 0.5627 0.5801 0.7809
19 Cl 0.0568 0.1668 0.0320
20 Cl 0.0241 0.1641 0.5146
21 Cl 0.1797 0.3277 0.1483
22 Cl 0.4859 0.3243 0.9608
23 Cl 0.6311 0.9057 0.8613
24 Cl 0.8956 0.5784 0.1179
25 Cl 0.8803 0.6637 0.3584
26 Cl 0.3616 0.1641 0.8398
27 Cl 0.5049 0.3275 0.4863
28 Cl 0.8137 0.3260 0.3003
29 Cl 0.4736 0.4076 0.2010
30 Cl 0.7309 0.0817 0.4633
31 Cl 0.7170 0.1673 0.7028
32 Cl 0.6983 0.1629 0.1762
33 Cl 0.8414 0.3299 0.8223
34 Cl 0.6433 0.8239 0.6209
35 Cl 0.7961 0.4101 0.5411
36 Cl 0.0624 0.0823 0.7969
37 K 0.9010 0.5779 0.6259
38 K 0.4590 0.4121 0.6948
39 K 0.7982 0.4103 0.0309
40 K 0.7364 0.0754 0.9656
41 V 0.4392 0.2447 0.1617
42 V 0.7630 0.7415 0.9894
43 V 0.2630 0.7430 0.4888
44 V 0.0944 0.7430 0.3235
45 V 0.1010 0.2465 0.8316
46 V 0.4302 0.7442 0.6539
47 V 0.9280 0.7422 0.1574
48 V 0.2723 0.2451 0.9953
49 V 0.7638 0.2463 0.5015
50 V 0.6020 0.2446 0.3318
51 V 0.5967 0.7424 0.8218
52 V 0.9300 0.2469 0.6685
53 Rb 0.9575 0.9134 0.6902
54 Rb 0.2907 0.9132 0.0209
55 Rb 0.0752 0.0751 0.2997
56 Rb 0.1227 0.4113 0.3609
57 Tl 0.5666 0.5793 0.2911
58 Tl 0.2397 0.5772 0.9583
59 Tl 0.6283 0.9115 0.3569
60 Tl 0.3993 0.0783 0.6283
```

### The U that matches a hybrid functional

A hybrid functional removes part of the same self-interaction error as a U does, with no parameter for each element. So one way to fix U is to ask at which value r²SCAN+U leaves the same moment on the open shell as HSE06 does. That moment measures how far the shell's electrons are shared with its neighbours. All these runs have the cell of 60 atoms, a 2×1×1 k-mesh and a cutoff of 500 eV, so that they can be compared directly. The U has Dudarev's form, in which it stands for U − J. The runs at U = 0, 2, 6, 8, 10 eV start from free atoms, like that at 4, as not every step away from it settled. Any other run, and HSE06, goes on from its orbitals. The inputs shown are excerpts, and the cycles shown are the last start's last. HSE06 has PRECFOCK = Fast. In the tables of moments, ion 41 is V, ion 42 is V, ion 43 is V, ion 44 is V, ion 45 is V, ion 46 is V, ion 47 is V, ion 48 is V, ion 49 is V, ion 50 is V, ion 51 is V, ion 52 is V.

#### r²SCAN+U at U = 0 eV

```
DAV:  20    -0.828675491864E+03   -0.17601E-03   -0.95113E-04  3840   0.138E-01    0.320E-01
DAV:  21    -0.828675515932E+03   -0.24069E-04   -0.51165E-04  3345   0.962E-02
   1 F= -.82867552E+03 E0= -.82867552E+03  d E =-.360755-104  mag=    35.9975

 magnetization (x)
# of ion       s       p       d       f       tot
   41        0.009   0.011   2.374   0.001   2.394
   42        0.009   0.011   2.372   0.001   2.392
   43        0.009   0.011   2.372   0.001   2.392
   44        0.009   0.011   2.369   0.001   2.389
   45        0.009   0.011   2.372   0.001   2.392
   46        0.009   0.011   2.369   0.001   2.389
   47        0.009   0.011   2.373   0.001   2.392
   48        0.009   0.011   2.370   0.001   2.390
   49        0.009   0.011   2.375   0.001   2.395
   50        0.009   0.011   2.373   0.001   2.392
   51        0.009   0.011   2.374   0.001   2.394
   52        0.009   0.011   2.371   0.001   2.391
```

| Spin | Highest filled level (eV) | Lowest empty level (eV) |
| --- | --- | --- |
| 1 | 4.2814 | 5.8383 |
| 2 | 0.7549 | 5.7867 |

The gap is 5.7867 − (4.2814) = 1.5053 eV.

#### r²SCAN+U at U = 2 eV

```
DAV:   4    -0.819190424833E+03    0.10088E-05   -0.35099E-05  2220   0.444E-02    0.126E-01
DAV:   5    -0.819190426301E+03   -0.14675E-05   -0.18915E-05  2055   0.312E-02
   1 F= -.81919043E+03 E0= -.81919043E+03  d E =-.401354E-23  mag=    36.0000

 magnetization (x)
# of ion       s       p       d       f       tot
   41        0.009   0.011   2.413   0.001   2.433
   42        0.009   0.011   2.412   0.001   2.432
   43        0.009   0.011   2.412   0.001   2.431
   44        0.009   0.011   2.409   0.001   2.429
   45        0.009   0.011   2.412   0.001   2.432
   46        0.009   0.011   2.410   0.001   2.430
   47        0.009   0.011   2.413   0.001   2.433
   48        0.009   0.011   2.410   0.001   2.430
   49        0.009   0.011   2.414   0.001   2.434
   50        0.009   0.011   2.413   0.001   2.433
   51        0.009   0.011   2.414   0.001   2.434
   52        0.009   0.011   2.411   0.001   2.431
```

| Spin | Highest filled level (eV) | Lowest empty level (eV) |
| --- | --- | --- |
| 1 | 3.6575 | 6.1719 |
| 2 | 0.7788 | 6.1662 |

The gap is 6.1662 − (3.6575) = 2.5087 eV.

#### r²SCAN+U at U = 4 eV

```
ENCUT = 500
LASPH = True
LMAXMIX = 6
EDIFF = 5.9999999999999995e-05
ISMEAR = 0
SIGMA = 0.03
ISPIN = 2
LDAU = True
LDAUTYPE = 2
LDAUL = -1 -1 2 -1 -1
LDAUU = 0 0 4 0 0
LDAUJ = 0 0 0 0 0
METAGGA = R2SCAN
ISTART = 0
ICHARG = 2
```

```
DAV:  20    -0.810502423509E+03   -0.10704E-03   -0.68396E-04  3180   0.130E-01    0.344E-01
DAV:  21    -0.810502444323E+03   -0.20813E-04   -0.59470E-04  3570   0.122E-01
   1 F= -.81050244E+03 E0= -.81050244E+03  d E =-.109572E-96  mag=    35.9980

 magnetization (x)
# of ion       s       p       d       f       tot
   41        0.009   0.011   2.449   0.001   2.469
   42        0.009   0.011   2.448   0.001   2.468
   43        0.009   0.011   2.448   0.001   2.468
   44        0.009   0.011   2.446   0.001   2.466
   45        0.009   0.011   2.448   0.001   2.468
   46        0.009   0.011   2.446   0.001   2.466
   47        0.009   0.011   2.449   0.001   2.469
   48        0.009   0.011   2.446   0.001   2.466
   49        0.009   0.011   2.450   0.001   2.470
   50        0.009   0.011   2.449   0.001   2.469
   51        0.009   0.011   2.450   0.001   2.469
   52        0.009   0.011   2.447   0.001   2.467
```

| Spin | Highest filled level (eV) | Lowest empty level (eV) |
| --- | --- | --- |
| 1 | 3.0117 | 6.3589 |
| 2 | 0.7991 | 6.3067 |

The gap is 6.3067 − (3.0117) = 3.2950 eV.

#### r²SCAN+U at U = 6 eV

```
DAV:  28    -0.802519549119E+03   -0.72999E-04   -0.29192E-04  2850   0.936E-02    0.697E-02
DAV:  29    -0.802519566511E+03   -0.17392E-04   -0.58837E-05  2370   0.632E-02
   1 F= -.80251957E+03 E0= -.80251957E+03  d E =-.589688E-16  mag=    36.0003

 magnetization (x)
# of ion       s       p       d       f       tot
   41        0.009   0.011   2.482   0.001   2.502
   42        0.009   0.011   2.481   0.001   2.501
   43        0.009   0.011   2.481   0.001   2.500
   44        0.009   0.011   2.479   0.001   2.499
   45        0.008   0.011   2.481   0.001   2.500
   46        0.009   0.011   2.479   0.001   2.499
   47        0.008   0.011   2.482   0.001   2.501
   48        0.009   0.011   2.479   0.001   2.499
   49        0.009   0.011   2.483   0.001   2.502
   50        0.009   0.011   2.482   0.001   2.501
   51        0.009   0.011   2.482   0.001   2.502
   52        0.009   0.011   2.480   0.001   2.500
```

| Spin | Highest filled level (eV) | Lowest empty level (eV) |
| --- | --- | --- |
| 1 | 2.3604 | 6.4092 |
| 2 | 0.8153 | 6.3639 |

The gap is 6.3639 − (2.3604) = 4.0035 eV.

#### r²SCAN+U at U = 8 eV

```
DAV:  32    -0.795158216922E+03   -0.69006E-04   -0.33389E-04  3075   0.727E-02    0.502E-02
DAV:  33    -0.795158235778E+03   -0.18856E-04   -0.62234E-05  2430   0.546E-02
   1 F= -.79515824E+03 E0= -.79515824E+03  d E =-.381559E-16  mag=    35.9994

 magnetization (x)
# of ion       s       p       d       f       tot
   41        0.008   0.011   2.512   0.001   2.531
   42        0.009   0.011   2.511   0.001   2.530
   43        0.008   0.011   2.510   0.001   2.530
   44        0.009   0.011   2.509   0.001   2.529
   45        0.008   0.011   2.511   0.001   2.530
   46        0.009   0.011   2.509   0.001   2.529
   47        0.008   0.011   2.511   0.001   2.531
   48        0.009   0.011   2.509   0.001   2.529
   49        0.008   0.011   2.512   0.001   2.532
   50        0.008   0.011   2.512   0.001   2.531
   51        0.008   0.011   2.512   0.001   2.532
   52        0.008   0.011   2.510   0.001   2.529
```

| Spin | Highest filled level (eV) | Lowest empty level (eV) |
| --- | --- | --- |
| 1 | 1.7116 | 6.4331 |
| 2 | 0.8291 | 6.3983 |

The gap is 6.3983 − (1.7116) = 4.6867 eV.

#### r²SCAN+U at U = 10 eV

```
DAV:  34    -0.788344720840E+03   -0.10212E-03   -0.15791E-03  3525   0.187E-01    0.243E-02
DAV:  35    -0.788344761020E+03   -0.40181E-04   -0.26244E-04  2745   0.980E-02
   1 F= -.78834476E+03 E0= -.78834476E+03  d E =-.750057E-23  mag=    36.0008

 magnetization (x)
# of ion       s       p       d       f       tot
   41        0.008   0.011   2.539   0.001   2.558
   42        0.008   0.011   2.538   0.001   2.558
   43        0.008   0.011   2.538   0.001   2.558
   44        0.008   0.011   2.537   0.001   2.556
   45        0.008   0.011   2.538   0.001   2.558
   46        0.008   0.011   2.537   0.001   2.557
   47        0.008   0.011   2.539   0.001   2.558
   48        0.008   0.011   2.537   0.001   2.557
   49        0.008   0.011   2.539   0.001   2.559
   50        0.008   0.011   2.539   0.001   2.558
   51        0.008   0.011   2.539   0.001   2.559
   52        0.008   0.011   2.537   0.001   2.557
```

| Spin | Highest filled level (eV) | Lowest empty level (eV) |
| --- | --- | --- |
| 1 | 1.3204 | 6.4480 |
| 2 | 0.8404 | 6.4214 |

The gap is 6.4214 − (1.3204) = 5.1010 eV.

#### HSE06

```
ENCUT = 500
LASPH = True
LMAXMIX = 6
EDIFF = 0.00023999999999999998
ISMEAR = 0
SIGMA = 0.03
ISPIN = 2
GGA = PE
LHFCALC = True
HFSCREEN = 0.20787
PRECFOCK = Fast
ISTART = 1
ICHARG = 0
```

```
DAV:   4    -0.392346343523E+03    0.38896E-04   -0.15878E-04  2184   0.108E-01    0.409E-02
DAV:   5    -0.392346325438E+03    0.18085E-04   -0.13424E-04  2148   0.840E-02
   1 F= -.39234633E+03 E0= -.39234633E+03  d E =-.783720E-32  mag=    36.0000

 magnetization (x)
# of ion       s       p       d       f       tot
   41        0.007   0.010   2.394   0.000   2.411
   42        0.007   0.010   2.393   0.000   2.410
   43        0.007   0.010   2.392   0.000   2.409
   44        0.007   0.010   2.390   0.000   2.407
   45        0.007   0.010   2.392   0.000   2.410
   46        0.007   0.010   2.390   0.000   2.408
   47        0.007   0.010   2.393   0.000   2.411
   48        0.007   0.010   2.391   0.000   2.408
   49        0.007   0.010   2.395   0.000   2.412
   50        0.007   0.010   2.394   0.000   2.411
   51        0.007   0.010   2.395   0.000   2.412
   52        0.007   0.010   2.391   0.000   2.409
```

| Spin | Highest filled level (eV) | Lowest empty level (eV) |
| --- | --- | --- |
| 1 | 3.2265 | 6.3395 |
| 2 | 0.2706 | 6.2715 |

The gap is 6.2715 − (3.2265) = 3.0450 eV.

#### Matching

The gap matches HSE06's at U = 2 + 2 × (3.0450 − 2.5087) / (3.2950 − 2.5087) = 3.36 eV. Between those runs, 0.1 eV of gap is worth 0.25 eV of U.

The gap reaches half of HSE06's at U = 0 + 2 × (1.5225 − 1.5053) / (2.5087 − 1.5053) = 0.03 eV. No shell that gets a U is given a lower one, so that the crystal stays clearly an insulator, as it is in HSE06.

V's mean moment is 2.3925 μB in HSE06, and 2.3720 and 2.4119 at U = 0 and 2 eV. So U = 0 + 2 × (2.3925 − 2.3720) / (2.4119 − 2.3720) = 1.03 eV. Atom by atom the same working gives 1.03, 1.05, 1.00, 1.05, 1.00, 1.02, 1.00, 1.05, 1.03, 1.05, 1.05, 1.00, and those that match have a standard deviation of 0.02 eV. The moment changes by 0.0199 μB per eV there, so its last printed digit is worth 0.05 eV. In quadrature these give ± 0.05 eV, which is numerical only.

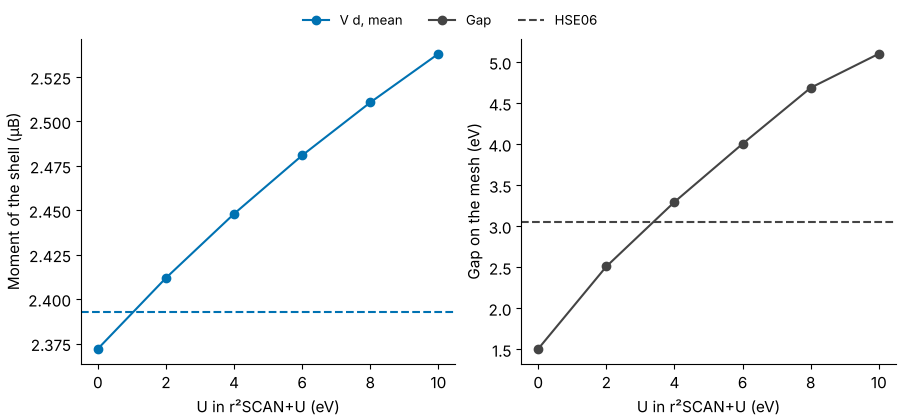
The open shell's moment (left) and the gap (right) in r²SCAN+U against U. The dashed lines are HSE06's values on the same cell and k-mesh.

### Linear response

The exact energy is straight between whole numbers of electrons, and a semilocal functional's is curved. DFT+U assumes that the same should hold for one shell. Linear response measures that curvature. The levels of one atom's shell are lowered by a small amount α, and the shell's electrons N are counted. With the density held the answer is χ₀ = dN/dα, which comes from the orbitals mixing anew, and in a metal also from their refilling. Once the density is self-consistent it is χ, which the electrons' repulsion has made smaller. Then U = 1/χ − 1/χ₀. In VASP the shift is LDAUTYPE = 3, whose LDAUU and LDAUJ lower the two spins' levels. It can't be joined with a U, so the state that answers is plain r²SCAN's. A meta-GGA's potential depends on the kinetic-energy density too, so that is held along with the density. The occupation matrices are held with them, which is why the bare count is read from the table of charges. Only the shifted atom's own answer is inverted, and not the matrix over all sites.

#### V (atom 49), in a cell of 60 atoms

The cell is the primitive one, which puts the shifted atom's nearest image 9.8 Å away, and the k-mesh is 2×2×2. The shifted atom is made a species of its own, so these outputs number the ions anew, with it as ion 1. Of the other V, ion 50 lies 6.2 Å from it, ion 51 lies 7.48 Å from it, ion 52 lies 6.81 Å from it, ion 53 lies 7.27 Å from it, ion 54 lies 6.17 Å from it, ion 55 lies 7.04 Å from it, ion 56 lies 6.86 Å from it, ion 57 lies 7.06 Å from it, ion 58 lies 3.1 Å from it, ion 59 lies 6.87 Å from it, ion 60 lies 3.1 Å from it.

The main lines of the ground state's input and its cycles, both from its last start if it needed several, the shell's occupation matrix for each spin, and the charges and moments:

```
ENCUT = 500
LASPH = True
LMAXMIX = 6
EDIFF = 1.2e-06
ISMEAR = 0
SIGMA = 0.03
ISPIN = 2
METAGGA = R2SCAN
LDAU = True
LDAUTYPE = 3
LDAUL = 2 -1 -1 -1 -1 2
LDAUU = 0 0 0 0 0 0
LDAUJ = 0 0 0 0 0 0
ISTART = 0
ICHARG = 2
```

```
       N       E                     dE             d eps       ncg     rms          rms(c)
DAV:   1     0.100047371119E+05    0.10005E+05   -0.21571E+05 12045   0.154E+03
DAV:   2     0.174245581611E+04   -0.82623E+04   -0.78408E+04 16845   0.938E+02
DAV:   3    -0.564122015465E+03   -0.23066E+04   -0.22016E+04 22020   0.565E+02
DAV:   4    -0.951063032230E+03   -0.38694E+03   -0.37666E+03 22080   0.227E+02
DAV:   5    -0.100869033850E+04   -0.57627E+02   -0.55808E+02 22080   0.120E+02
DAV:   6    -0.102209097726E+04   -0.13401E+02   -0.12772E+02 22080   0.462E+01    0.649E+02
DAV:   7    -0.816221504981E+03    0.20587E+03   -0.22566E+02 18990   0.680E+01    0.267E+01
DAV:   8    -0.821465864518E+03   -0.52444E+01   -0.71402E+01 20895   0.300E+01    0.235E+01
DAV:   9    -0.825502569076E+03   -0.40367E+01   -0.26268E+01 22005   0.156E+01    0.101E+02
DAV:  10    -0.827666995006E+03   -0.21644E+01   -0.99965E+00 21480   0.126E+01    0.751E+01
DAV:  11    -0.828177377914E+03   -0.51038E+00   -0.41933E+00 21195   0.677E+00    0.564E+01
DAV:  12    -0.828567722751E+03   -0.39034E+00   -0.20821E+00 21000   0.597E+00    0.177E+01
DAV:  13    -0.828644405701E+03   -0.76683E-01   -0.69885E-01 21315   0.330E+00    0.432E+00
DAV:  14    -0.828655597129E+03   -0.11191E-01   -0.17700E-01 21960   0.153E+00    0.142E+00
DAV:  15    -0.828658094516E+03   -0.24974E-02   -0.57703E-02 21960   0.812E-01    0.319E+00
DAV:  16    -0.828658781649E+03   -0.68713E-03   -0.42402E-02 20520   0.764E-01    0.215E+00
DAV:  17    -0.828660612466E+03   -0.18308E-02   -0.12397E-02 21450   0.423E-01    0.490E-01
DAV:  18    -0.828661284993E+03   -0.67253E-03   -0.36926E-03 21735   0.315E-01    0.505E-01
DAV:  19    -0.828661727258E+03   -0.44227E-03   -0.22728E-03 21315   0.248E-01    0.308E-01
DAV:  20    -0.828661811223E+03   -0.83965E-04   -0.80081E-04 21585   0.128E-01    0.145E-01
DAV:  21    -0.828661920545E+03   -0.10932E-03   -0.45916E-04 21570   0.962E-02    0.204E-01
DAV:  22    -0.828661927201E+03   -0.66560E-05   -0.24368E-04 21675   0.673E-02    0.127E-01
DAV:  23    -0.828661929166E+03   -0.19647E-05   -0.11784E-04 22005   0.453E-02    0.477E-02
DAV:  24    -0.828661932479E+03   -0.33139E-05   -0.39456E-05 20805   0.276E-02    0.850E-02
DAV:  25    -0.828661932663E+03   -0.18351E-06   -0.11538E-05 13095   0.177E-02
   1 F= -.82866193E+03 E0= -.82866193E+03  d E =-.653944E-12  mag=    35.9998
```

```
spin component  1
  0.3987 -0.0802 -0.0150 -0.0166  0.3358
 -0.0802  0.7458  0.1355 -0.0216  0.0691
 -0.0150  0.1355  0.1328  0.0940  0.0188
 -0.0166 -0.0216  0.0940  0.7786  0.0128
  0.3358  0.0691  0.0188  0.0128  0.5046
spin component  2
  0.0432  0.0082  0.0017  0.0014 -0.0272
  0.0082  0.0148 -0.0098  0.0019 -0.0062
  0.0017 -0.0098  0.0635 -0.0063 -0.0036
  0.0014  0.0019 -0.0063  0.0132  0.0002
 -0.0272 -0.0062 -0.0036  0.0002  0.0347
```

```
 total charge
# of ion       s       p       d       f       tot
    1        2.035   5.959   2.707   0.007  10.708
   50        2.035   5.959   2.708   0.007  10.710
   51        2.035   5.960   2.708   0.007  10.710
   52        2.035   5.960   2.709   0.007  10.712
   53        2.036   5.961   2.710   0.007  10.713
   54        2.036   5.960   2.710   0.007  10.713
   55        2.036   5.961   2.709   0.007  10.713
   56        2.035   5.959   2.708   0.007  10.709
   57        2.036   5.961   2.710   0.007  10.714
   58        2.035   5.959   2.707   0.007  10.708
   59        2.035   5.959   2.708   0.007  10.709
   60        2.036   5.960   2.710   0.007  10.713

 magnetization (x)
# of ion       s       p       d       f       tot
    1        0.009   0.011   2.375   0.001   2.394
   50        0.009   0.011   2.373   0.001   2.393
   51        0.009   0.011   2.372   0.001   2.392
   52        0.009   0.011   2.371   0.001   2.391
   53        0.009   0.011   2.369   0.001   2.389
   54        0.009   0.011   2.372   0.001   2.392
   55        0.009   0.011   2.369   0.001   2.389
   56        0.009   0.011   2.372   0.001   2.392
   57        0.009   0.011   2.370   0.001   2.390
   58        0.009   0.011   2.373   0.001   2.392
   59        0.009   0.011   2.374   0.001   2.394
   60        0.009   0.011   2.371   0.001   2.391
```

The two traces add to 2.5605 + 0.1694 = 2.7299 d electrons. The table of charges is a slightly different projection, and has 2.707. A run with the density held has this input, and a self-consistent one ICHARG = 1 in place of 11:

```
ENCUT = 500
LASPH = True
LMAXMIX = 6
EDIFF = 1.2e-06
ISMEAR = 0
SIGMA = 0.03
ISPIN = 2
METAGGA = R2SCAN
LDAU = True
LDAUTYPE = 3
LDAUL = 2 -1 -1 -1 -1 2
LDAUU = 0.4 0.0 0.0 0.0 0.0 0.0
LDAUJ = 0.4 0.0 0.0 0.0 0.0 0.0
ISTART = 1
ICHARG = 11
```

With the density held, and LDAUU = 0 and LDAUJ = 0, which should give back the ground state:

```
DAV:   5    -0.828661931895E+03   -0.13728E-06   -0.13674E-06  9120   0.734E-03
DAV:   6    -0.828661932001E+03   -0.10635E-06   -0.10689E-06  8535   0.106E-02
   1 F= -.82866193E+03 E0= -.82866193E+03  d E =-.363494-109  mag=    35.9998

 total charge
# of ion       s       p       d       f       tot
    1        2.035   5.959   2.707   0.007  10.708
   50        2.035   5.959   2.709   0.007  10.710
   51        2.035   5.960   2.708   0.007  10.710
   52        2.035   5.960   2.709   0.007  10.712
   53        2.036   5.961   2.710   0.007  10.713
   54        2.036   5.960   2.710   0.007  10.713
   55        2.036   5.961   2.709   0.007  10.713
   56        2.035   5.959   2.708   0.007  10.709
   57        2.036   5.961   2.710   0.007  10.714
   58        2.035   5.959   2.707   0.007  10.708
   59        2.035   5.959   2.708   0.007  10.709
   60        2.036   5.960   2.710   0.007  10.713

 magnetization (x)
# of ion       s       p       d       f       tot
    1        0.009   0.011   2.375   0.001   2.394
   50        0.009   0.011   2.373   0.001   2.393
   51        0.009   0.011   2.372   0.001   2.392
   52        0.009   0.011   2.371   0.001   2.391
   53        0.009   0.011   2.369   0.001   2.389
   54        0.009   0.011   2.372   0.001   2.392
   55        0.009   0.011   2.369   0.001   2.389
   56        0.009   0.011   2.372   0.001   2.392
   57        0.009   0.011   2.370   0.001   2.390
   58        0.009   0.011   2.373   0.001   2.392
   59        0.009   0.011   2.374   0.001   2.394
   60        0.009   0.011   2.371   0.001   2.391
```

With the density held, and LDAUU = 0.4 and LDAUJ = 0.4:

```
DAV:   5    -0.829764944107E+03   -0.72611E-06   -0.72621E-06 10335   0.113E-02
DAV:   6    -0.829764944349E+03   -0.24195E-06   -0.24137E-06  9855   0.936E-03
   1 F= -.82976494E+03 E0= -.82976494E+03  d E =-.351666-112  mag=    35.9998

 total charge
# of ion       s       p       d       f       tot
    1        2.035   5.959   2.763   0.007  10.763
   50        2.035   5.959   2.708   0.007  10.710
   51        2.035   5.960   2.708   0.007  10.710
   52        2.035   5.960   2.709   0.007  10.712
   53        2.036   5.961   2.710   0.007  10.713
   54        2.036   5.960   2.710   0.007  10.713
   55        2.036   5.961   2.709   0.007  10.713
   56        2.035   5.959   2.708   0.007  10.709
   57        2.036   5.961   2.710   0.007  10.714
   58        2.035   5.959   2.706   0.007  10.707
   59        2.035   5.959   2.708   0.007  10.709
   60        2.036   5.960   2.709   0.007  10.712

 magnetization (x)
# of ion       s       p       d       f       tot
    1        0.009   0.011   2.404   0.001   2.424
   50        0.009   0.011   2.373   0.001   2.393
   51        0.009   0.011   2.372   0.001   2.392
   52        0.009   0.011   2.371   0.001   2.391
   53        0.009   0.011   2.369   0.001   2.389
   54        0.009   0.011   2.372   0.001   2.392
   55        0.009   0.011   2.369   0.001   2.389
   56        0.009   0.011   2.372   0.001   2.392
   57        0.009   0.011   2.370   0.001   2.390
   58        0.009   0.011   2.372   0.001   2.391
   59        0.009   0.011   2.374   0.001   2.394
   60        0.009   0.011   2.370   0.001   2.390
```

With the density held, and LDAUU = -0.4 and LDAUJ = -0.4:

```
DAV:   5    -0.827580925175E+03   -0.99333E-06   -0.99343E-06  9840   0.113E-02
DAV:   6    -0.827580925537E+03   -0.36175E-06   -0.36174E-06  9645   0.932E-03
   1 F= -.82758093E+03 E0= -.82758093E+03  d E =-.138606E-81  mag=    35.9998

 total charge
# of ion       s       p       d       f       tot
    1        2.035   5.959   2.653   0.007  10.654
   50        2.035   5.959   2.709   0.007  10.710
   51        2.035   5.960   2.708   0.007  10.710
   52        2.035   5.960   2.709   0.007  10.712
   53        2.036   5.961   2.710   0.007  10.713
   54        2.036   5.960   2.710   0.007  10.713
   55        2.036   5.961   2.709   0.007  10.713
   56        2.035   5.959   2.708   0.007  10.709
   57        2.036   5.961   2.710   0.007  10.714
   58        2.035   5.959   2.708   0.007  10.709
   59        2.035   5.959   2.708   0.007  10.709
   60        2.036   5.961   2.711   0.007  10.714

 magnetization (x)
# of ion       s       p       d       f       tot
    1        0.009   0.011   2.343   0.001   2.363
   50        0.009   0.011   2.373   0.001   2.393
   51        0.009   0.011   2.372   0.001   2.392
   52        0.009   0.011   2.371   0.001   2.391
   53        0.009   0.011   2.369   0.001   2.389
   54        0.009   0.011   2.372   0.001   2.392
   55        0.009   0.011   2.369   0.001   2.389
   56        0.009   0.011   2.372   0.001   2.392
   57        0.009   0.011   2.370   0.001   2.390
   58        0.009   0.011   2.374   0.001   2.393
   59        0.009   0.011   2.374   0.001   2.394
   60        0.009   0.011   2.372   0.001   2.392
```

Self-consistent, with LDAUU = 0.4 and LDAUJ = 0.4:

```
DAV:   9    -0.829758753132E+03    0.22803E-07   -0.77134E-07 10230   0.587E-03    0.118E-02
DAV:  10    -0.829758752718E+03    0.41365E-06   -0.68558E-07 10230   0.655E-03
   1 F= -.82975875E+03 E0= -.82975875E+03  d E =-.124995-104  mag=    36.0000

spin component  1
  0.4026 -0.0804 -0.0149 -0.0166  0.3361
 -0.0804  0.7499  0.1355 -0.0217  0.0692
 -0.0149  0.1355  0.1363  0.0939  0.0189
 -0.0166 -0.0217  0.0939  0.7828  0.0127
  0.3361  0.0692  0.0189  0.0127  0.5086
spin component  2
  0.0445  0.0084  0.0017  0.0014 -0.0280
  0.0084  0.0152 -0.0101  0.0019 -0.0064
  0.0017 -0.0101  0.0654 -0.0065 -0.0037
  0.0014  0.0019 -0.0065  0.0135  0.0002
 -0.0280 -0.0064 -0.0037  0.0002  0.0357
```

The traces are 2.5802 + 0.1743 = 2.7545.

Self-consistent, with LDAUU = -0.4 and LDAUJ = -0.4:

```
DAV:   9    -0.827574951944E+03    0.11582E-05   -0.12305E-06 10620   0.962E-03    0.827E-03
DAV:  10    -0.827574951970E+03   -0.26048E-07   -0.30597E-06 11295   0.969E-03
   1 F= -.82757495E+03 E0= -.82757495E+03  d E =-.227823E-91  mag=    36.0000

spin component  1
  0.3948 -0.0799 -0.0150 -0.0166  0.3354
 -0.0799  0.7415  0.1354 -0.0215  0.0690
 -0.0150  0.1354  0.1295  0.0939  0.0187
 -0.0166 -0.0215  0.0939  0.7744  0.0128
  0.3354  0.0690  0.0187  0.0128  0.5007
spin component  2
  0.0420  0.0080  0.0016  0.0014 -0.0264
  0.0080  0.0143 -0.0095  0.0018 -0.0060
  0.0016 -0.0095  0.0617 -0.0061 -0.0035
  0.0014  0.0018 -0.0061  0.0128  0.0002
 -0.0264 -0.0060 -0.0035  0.0002  0.0337
```

The traces are 2.5409 + 0.1645 = 2.7054.

With the density held, and LDAUU = 0.2 and LDAUJ = 0.2:

```
DAV:   5    -0.829210656170E+03   -0.21331E-06   -0.21318E-06  9345   0.999E-03
DAV:   6    -0.829210656309E+03   -0.13886E-06   -0.13902E-06  9150   0.896E-03
   1 F= -.82921066E+03 E0= -.82921066E+03  d E =-.140662-112  mag=    35.9998

 total charge
# of ion       s       p       d       f       tot
    1        2.035   5.959   2.735   0.007  10.735
   50        2.035   5.959   2.708   0.007  10.710
   51        2.035   5.960   2.708   0.007  10.710
   52        2.035   5.960   2.709   0.007  10.712
   53        2.036   5.961   2.710   0.007  10.713
   54        2.036   5.960   2.710   0.007  10.713
   55        2.036   5.961   2.709   0.007  10.713
   56        2.035   5.959   2.708   0.007  10.709
   57        2.036   5.961   2.710   0.007  10.714
   58        2.035   5.959   2.706   0.007  10.707
   59        2.035   5.959   2.708   0.007  10.709
   60        2.036   5.960   2.709   0.007  10.712

 magnetization (x)
# of ion       s       p       d       f       tot
    1        0.009   0.011   2.390   0.001   2.410
   50        0.009   0.011   2.373   0.001   2.393
   51        0.009   0.011   2.372   0.001   2.392
   52        0.009   0.011   2.371   0.001   2.391
   53        0.009   0.011   2.369   0.001   2.389
   54        0.009   0.011   2.372   0.001   2.392
   55        0.009   0.011   2.369   0.001   2.389
   56        0.009   0.011   2.372   0.001   2.392
   57        0.009   0.011   2.370   0.001   2.390
   58        0.009   0.011   2.372   0.001   2.392
   59        0.009   0.011   2.374   0.001   2.394
   60        0.009   0.011   2.370   0.001   2.390
```

With the density held, and LDAUU = -0.2 and LDAUJ = -0.2:

```
DAV:   5    -0.828118702889E+03   -0.26584E-06   -0.26538E-06  9165   0.103E-02
DAV:   6    -0.828118703044E+03   -0.15517E-06   -0.15478E-06  9120   0.912E-03
   1 F= -.82811870E+03 E0= -.82811870E+03  d E =-.209254E-97  mag=    35.9998

 total charge
# of ion       s       p       d       f       tot
    1        2.035   5.959   2.680   0.007  10.681
   50        2.035   5.959   2.709   0.007  10.710
   51        2.035   5.960   2.708   0.007  10.710
   52        2.035   5.960   2.709   0.007  10.712
   53        2.036   5.961   2.710   0.007  10.713
   54        2.036   5.960   2.710   0.007  10.713
   55        2.036   5.961   2.709   0.007  10.713
   56        2.035   5.959   2.708   0.007  10.709
   57        2.036   5.961   2.710   0.007  10.714
   58        2.035   5.959   2.708   0.007  10.709
   59        2.035   5.959   2.708   0.007  10.709
   60        2.036   5.961   2.710   0.007  10.713

 magnetization (x)
# of ion       s       p       d       f       tot
    1        0.009   0.011   2.359   0.001   2.379
   50        0.009   0.011   2.373   0.001   2.393
   51        0.009   0.011   2.372   0.001   2.392
   52        0.009   0.011   2.371   0.001   2.391
   53        0.009   0.011   2.369   0.001   2.389
   54        0.009   0.011   2.372   0.001   2.392
   55        0.009   0.011   2.369   0.001   2.389
   56        0.009   0.011   2.372   0.001   2.392
   57        0.009   0.011   2.370   0.001   2.390
   58        0.009   0.011   2.373   0.001   2.393
   59        0.009   0.011   2.374   0.001   2.394
   60        0.009   0.011   2.371   0.001   2.391
```

Self-consistent, with LDAUU = 0.2 and LDAUJ = 0.2:

```
DAV:   9    -0.829209112595E+03   -0.57284E-07   -0.70597E-07 10170   0.815E-03    0.261E-03
DAV:  10    -0.829209112550E+03    0.44827E-07   -0.45336E-07  9045   0.447E-03
   1 F= -.82920911E+03 E0= -.82920911E+03  d E =-.608469-104  mag=    36.0000

spin component  1
  0.4006 -0.0803 -0.0149 -0.0166  0.3360
 -0.0803  0.7479  0.1355 -0.0217  0.0692
 -0.0149  0.1355  0.1345  0.0939  0.0188
 -0.0166 -0.0217  0.0939  0.7807  0.0127
  0.3360  0.0692  0.0188  0.0127  0.5066
spin component  2
  0.0439  0.0083  0.0017  0.0014 -0.0276
  0.0083  0.0150 -0.0099  0.0019 -0.0063
  0.0017 -0.0099  0.0644 -0.0064 -0.0037
  0.0014  0.0019 -0.0064  0.0133  0.0002
 -0.0276 -0.0063 -0.0037  0.0002  0.0352
```

The traces are 2.5703 + 0.1718 = 2.7421.

Self-consistent, with LDAUU = -0.2 and LDAUJ = -0.2:

```
DAV:   9    -0.828117213725E+03    0.11412E-06   -0.68676E-07  9435   0.649E-03    0.261E-03
DAV:  10    -0.828117213692E+03    0.32589E-07   -0.42174E-07  8625   0.609E-03
   1 F= -.82811721E+03 E0= -.82811721E+03  d E =-.223359E-96  mag=    36.0000

spin component  1
  0.3967 -0.0800 -0.0150 -0.0166  0.3356
 -0.0800  0.7437  0.1354 -0.0216  0.0691
 -0.0150  0.1354  0.1311  0.0939  0.0188
 -0.0166 -0.0216  0.0939  0.7765  0.0128
  0.3356  0.0691  0.0188  0.0128  0.5027
spin component  2
  0.0426  0.0081  0.0017  0.0014 -0.0268
  0.0081  0.0146 -0.0096  0.0018 -0.0061
  0.0017 -0.0096  0.0626 -0.0062 -0.0036
  0.0014  0.0018 -0.0062  0.0130  0.0002
 -0.0268 -0.0061 -0.0036  0.0002  0.0342
```

The traces are 2.5507 + 0.1670 = 2.7177.

With the density held, and LDAUU = 0.4 and LDAUJ = -0.4:

```
DAV:   5    -0.829629315321E+03   -0.72145E-06   -0.72121E-06 10335   0.110E-02
DAV:   6    -0.829629315558E+03   -0.23642E-06   -0.23598E-06  9720   0.928E-03
   1 F= -.82962932E+03 E0= -.82962932E+03  d E =-.633134-115  mag=    35.9998

 total charge
# of ion       s       p       d       f       tot
    1        2.035   5.959   2.739   0.007  10.739
   50        2.035   5.959   2.708   0.007  10.710
   51        2.035   5.960   2.708   0.007  10.710
   52        2.035   5.960   2.709   0.007  10.712
   53        2.036   5.961   2.710   0.007  10.713
   54        2.036   5.960   2.710   0.007  10.713
   55        2.036   5.961   2.709   0.007  10.713
   56        2.035   5.959   2.708   0.007  10.709
   57        2.036   5.961   2.710   0.007  10.714
   58        2.035   5.959   2.706   0.007  10.707
   59        2.035   5.959   2.708   0.007  10.709
   60        2.036   5.960   2.709   0.007  10.712

 magnetization (x)
# of ion       s       p       d       f       tot
    1        0.009   0.011   2.429   0.001   2.449
   50        0.009   0.011   2.373   0.001   2.393
   51        0.009   0.011   2.372   0.001   2.392
   52        0.009   0.011   2.371   0.001   2.391
   53        0.009   0.011   2.369   0.001   2.389
   54        0.009   0.011   2.372   0.001   2.392
   55        0.009   0.011   2.369   0.001   2.389
   56        0.009   0.011   2.372   0.001   2.392
   57        0.009   0.011   2.370   0.001   2.390
   58        0.009   0.011   2.371   0.000   2.391
   59        0.009   0.011   2.374   0.001   2.394
   60        0.009   0.011   2.370   0.001   2.390
```

With the density held, and LDAUU = -0.4 and LDAUJ = 0.4:

```
DAV:   5    -0.827716553962E+03   -0.99860E-06   -0.99842E-06  9840   0.116E-02
DAV:   6    -0.827716554328E+03   -0.36665E-06   -0.36713E-06  9780   0.941E-03
   1 F= -.82771655E+03 E0= -.82771655E+03  d E =-.276396E-79  mag=    35.9998

 total charge
# of ion       s       p       d       f       tot
    1        2.035   5.959   2.678   0.007  10.678
   50        2.035   5.959   2.709   0.007  10.710
   51        2.035   5.960   2.708   0.007  10.710
   52        2.035   5.960   2.709   0.007  10.712
   53        2.036   5.961   2.710   0.007  10.713
   54        2.036   5.960   2.710   0.007  10.713
   55        2.036   5.961   2.709   0.007  10.713
   56        2.035   5.959   2.708   0.007  10.709
   57        2.036   5.961   2.710   0.007  10.714
   58        2.035   5.959   2.708   0.007  10.709
   59        2.035   5.959   2.708   0.007  10.709
   60        2.036   5.961   2.711   0.007  10.714

 magnetization (x)
# of ion       s       p       d       f       tot
    1        0.009   0.011   2.319   0.001   2.339
   50        0.009   0.011   2.373   0.001   2.393
   51        0.009   0.011   2.372   0.001   2.392
   52        0.009   0.011   2.371   0.001   2.391
   53        0.009   0.011   2.369   0.001   2.389
   54        0.009   0.011   2.372   0.001   2.392
   55        0.009   0.011   2.369   0.001   2.389
   56        0.009   0.011   2.372   0.001   2.392
   57        0.009   0.011   2.370   0.001   2.390
   58        0.009   0.011   2.374   0.001   2.394
   59        0.009   0.011   2.374   0.001   2.394
   60        0.009   0.011   2.372   0.001   2.392
```

Self-consistent, with LDAUU = 0.4 and LDAUJ = -0.4:

```
DAV:   9    -0.829628461872E+03    0.72470E-06   -0.69098E-07  9630   0.550E-03    0.285E-03
DAV:  10    -0.829628461720E+03    0.15117E-06   -0.54259E-07  9225   0.550E-03
   1 F= -.82962846E+03 E0= -.82962846E+03  d E =-.973538-107  mag=    36.0000

spin component  1
  0.4054 -0.0804 -0.0148 -0.0165  0.3355
 -0.0804  0.7521  0.1353 -0.0217  0.0691
 -0.0148  0.1353  0.1395  0.0937  0.0189
 -0.0165 -0.0217  0.0937  0.7849  0.0127
  0.3355  0.0691  0.0189  0.0127  0.5113
spin component  2
  0.0388  0.0074  0.0015  0.0013 -0.0243
  0.0074  0.0133 -0.0087  0.0017 -0.0056
  0.0015 -0.0087  0.0570 -0.0056 -0.0033
  0.0013  0.0017 -0.0056  0.0119  0.0002
 -0.0243 -0.0056 -0.0033  0.0002  0.0312
```

The traces are 2.5932 + 0.1522 = 2.7454.

Self-consistent, with LDAUU = -0.4 and LDAUJ = 0.4:

```
DAV:   9    -0.827716108516E+03   -0.65441E-06   -0.73924E-07  9675   0.660E-03    0.182E-03
DAV:  10    -0.827716108530E+03   -0.13722E-07   -0.57493E-07  9390   0.565E-03
   1 F= -.82771611E+03 E0= -.82771611E+03  d E =-.553330E-80  mag=    36.0000

spin component  1
  0.3918 -0.0798 -0.0151 -0.0167  0.3356
 -0.0798  0.7388  0.1355 -0.0215  0.0690
 -0.0151  0.1355  0.1265  0.0941  0.0187
 -0.0167 -0.0215  0.0941  0.7716  0.0128
  0.3356  0.0690  0.0187  0.0128  0.4977
spin component  2
  0.0484  0.0091  0.0019  0.0016 -0.0305
  0.0091  0.0164 -0.0110  0.0021 -0.0069
  0.0019 -0.0110  0.0710 -0.0071 -0.0040
  0.0016  0.0021 -0.0071  0.0146  0.0002
 -0.0305 -0.0069 -0.0040  0.0002  0.0388
```

The traces are 2.5264 + 0.1892 = 2.7156.

For shifts of ±0.4 eV, χ₀ = (2.763 − 2.653) / 0.8 = 0.13750 and χ = (2.7545 − 2.7054) / 0.8 = 0.06138 electrons per eV. So U = 1/χ − 1/χ₀ = 16.29 − 7.27 = 9.02 eV, which the rounding of the printed numbers leaves uncertain by 0.05.

The energy falls by Nα + χα²/2, so the last cycles' energies give the same quantities by another road: χ₀ = (2 × (-828.6619320) − (-829.7649443) − (-827.5809255)) / 0.4² = 0.13754, and χ = (2 × (-828.6619327) − (-829.7587527) − (-827.5749520)) / 0.4² = 0.06150. From these U = 8.99 eV.

For shifts of ±0.2 eV, χ₀ = (2.735 − 2.680) / 0.4 = 0.13750 and χ = (2.7421 − 2.7177) / 0.4 = 0.06100 electrons per eV. So U = 1/χ − 1/χ₀ = 16.39 − 7.27 = 9.12 eV, which the rounding of the printed numbers leaves uncertain by 0.10.

The energy falls by Nα + χα²/2, so the last cycles' energies give the same quantities by another road: χ₀ = (2 × (-828.6619320) − (-829.2106563) − (-828.1187030)) / 0.2² = 0.13738, and χ = (2 × (-828.6619327) − (-829.2091125) − (-828.1172137)) / 0.2² = 0.06152. From these U = 8.98 eV.

For Hund's J the two spins are counted apart. With the density held they are half the sum and half the difference of the charge and the moment.

| Run | Lowering of ↑ (eV) | Of ↓ (eV) | ↑ electrons | ↓ electrons |
| --- | --- | --- | --- | --- |
| bare | 0.4 | 0.4 | 2.5835 | 0.1795 |
| bare | -0.4 | -0.4 | 2.4980 | 0.1550 |
| bare | 0.4 | -0.4 | 2.5840 | 0.1550 |
| bare | -0.4 | 0.4 | 2.4985 | 0.1795 |
| screened | 0.4 | 0.4 | 2.5802 | 0.1743 |
| screened | -0.4 | -0.4 | 2.5409 | 0.1645 |
| screened | 0.4 | -0.4 | 2.5932 | 0.1522 |
| screened | -0.4 | 0.4 | 2.5264 | 0.1892 |

Half the sum of the two kinds of shift's slopes is the answer to ↑ alone, and half their difference that to ↓ alone. With a row for each spin that answers and a column for each that is shifted, χ₀ = [[0.1069, 0.0000], [0.0000, 0.0306]] and χ = [[0.0663, -0.0172], [-0.0170, 0.0293]]. Then f = χ⁻¹ − χ₀⁻¹ = [[8.40, 10.43], [10.32, 7.60]] eV, and J = (f↑↓ + f↓↑ − f↑↑ − f↓↓) / 4 = 1.19 eV. With no numerical error f↑↓ and f↓↑ would be equal. That formula weighs the two spins equally. Under opposite shifts they really change by a = 0.0835 and b = -0.0463 per eV, and with those weights J = −((f↑↑ − f↓↑)a + (f↑↓ − f↓↓)b) / (2(a − b)) = 1.12 eV. The latter is the one quoted, and moving the printed numbers at random by their rounding moves it by 0.058 eV.

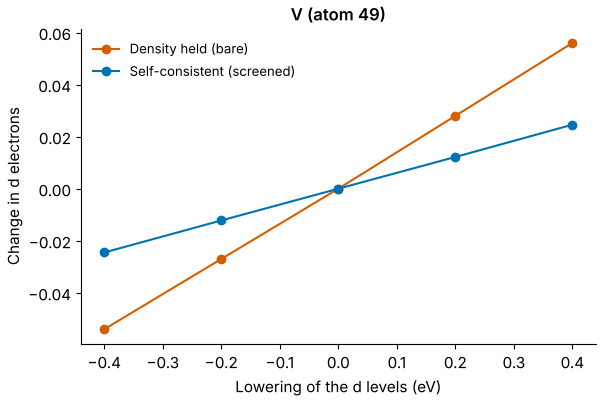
The electrons that one atom's shell gains as its levels are lowered, in the cell of 60 atoms. U is the inverse slope of the screened line less that of the bare one.

#### Results of the linear response

V (atom 49) has U = 9.02 eV in the cell of 60 atoms, from the counts. Its errors are 0.05 eV from the printed digits, 0.03 eV from the difference between counts and energies, 0.02 eV from halving the shift (by the energies), or 0.06 eV in quadrature. Its J is 1.12 ± 0.09 eV, with 0.06 from the printed digits, 0.07 from the weighting of the spins.

### The U that is adopted

All of this crystal's polymorphs share one U for each element, so that their results can be compared. It was fixed on polymorph F2, and is rounded to 0.1 eV. V takes the U that matches HSE06's moment, since a d shell's sharing of electrons with its neighbours sets bond lengths and magnetic couplings.

| Element | U (eV) | Fixed by |
| --- | --- | --- |
| V | 1.0 | HSE06's moment |

### Wall times of this state's scan and responses

```
VASP, r²SCAN+U at U = 4 eV, begun from free atoms: 60 atoms, 2×1×1 k-mesh, 1309 s with any restarts, on 60 CPU cores (Intel(R) Xeon(R) Processor)
VASP, r²SCAN+U at U = 2 eV, begun from free atoms: 60 atoms, 2×1×1 k-mesh, 1920 s with any restarts, on 60 CPU cores (Intel(R) Xeon(R) Processor)
VASP, r²SCAN+U at U = 0 eV, begun from free atoms: 60 atoms, 2×1×1 k-mesh, 479 s with any restarts, on 60 CPU cores (Intel(R) Xeon(R) Processor)
VASP, r²SCAN+U at U = 6 eV, begun from free atoms: 60 atoms, 2×1×1 k-mesh, 938 s with any restarts, on 60 CPU cores (Intel(R) Xeon(R) Processor)
VASP, r²SCAN+U at U = 8 eV, begun from free atoms: 60 atoms, 2×1×1 k-mesh, 1611 s with any restarts, on 60 CPU cores (AMD EPYC)
VASP, r²SCAN+U at U = 10 eV, begun from free atoms: 60 atoms, 2×1×1 k-mesh, 873 s with any restarts, on 60 CPU cores (Intel(R) Xeon(R) Processor)
VASP, HSE06, begun from r²SCAN+U's orbitals: 60 atoms, 2×1×1 k-mesh, 4309 s with any restarts, on 24 CPU cores (Intel(R) Xeon(R) Processor)
VASP, r²SCAN's ground state, from free atoms: 60 atoms, 2×2×2 k-mesh, 3342 s with any restarts, on 60 CPU cores (Intel(R) Xeon(R) Processor)
VASP, r²SCAN, with the density held, after a shift of 0 eV on atom 49: 60 atoms, 2×2×2 k-mesh, 377 s with any restarts, on 60 CPU cores (Intel(R) Xeon(R) Processor)
VASP, r²SCAN, with the density held, after a shift of 0.4 eV on atom 49: 60 atoms, 2×2×2 k-mesh, 442 s with any restarts, on 60 CPU cores (Intel(R) Xeon(R) Processor)
VASP, r²SCAN, with the density held, after a shift of -0.4 eV on atom 49: 60 atoms, 2×2×2 k-mesh, 465 s with any restarts, on 60 CPU cores (Intel(R) Xeon(R) Processor)
VASP, r²SCAN, self-consistent, after a shift of 0.4 eV on atom 49: 60 atoms, 2×2×2 k-mesh, 924 s with any restarts, on 60 CPU cores (Intel(R) Xeon(R) Processor)
VASP, r²SCAN, self-consistent, after a shift of -0.4 eV on atom 49: 60 atoms, 2×2×2 k-mesh, 940 s with any restarts, on 60 CPU cores (Intel(R) Xeon(R) Processor)
VASP, r²SCAN, with the density held, after a shift of 0.2 eV on atom 49: 60 atoms, 2×2×2 k-mesh, 461 s with any restarts, on 60 CPU cores (Intel(R) Xeon(R) Processor)
VASP, r²SCAN, with the density held, after a shift of -0.2 eV on atom 49: 60 atoms, 2×2×2 k-mesh, 433 s with any restarts, on 60 CPU cores (Intel(R) Xeon(R) Processor)
VASP, r²SCAN, self-consistent, after a shift of 0.2 eV on atom 49: 60 atoms, 2×2×2 k-mesh, 917 s with any restarts, on 60 CPU cores (Intel(R) Xeon(R) Processor)
VASP, r²SCAN, self-consistent, after a shift of -0.2 eV on atom 49: 60 atoms, 2×2×2 k-mesh, 916 s with any restarts, on 60 CPU cores (Intel(R) Xeon(R) Processor)
VASP, r²SCAN, with the density held, after opposite shifts of 0.4 eV on atom 49: 60 atoms, 2×2×2 k-mesh, 469 s with any restarts, on 60 CPU cores (Intel(R) Xeon(R) Processor)
VASP, r²SCAN, with the density held, after opposite shifts of -0.4 eV on atom 49: 60 atoms, 2×2×2 k-mesh, 466 s with any restarts, on 60 CPU cores (Intel(R) Xeon(R) Processor)
VASP, r²SCAN, self-consistent, after opposite shifts of 0.4 eV on atom 49: 60 atoms, 2×2×2 k-mesh, 938 s with any restarts, on 60 CPU cores (Intel(R) Xeon(R) Processor)
VASP, r²SCAN, self-consistent, after opposite shifts of -0.4 eV on atom 49: 60 atoms, 2×2×2 k-mesh, 828 s with any restarts, on 60 CPU cores (Intel(R) Xeon(R) Processor)
```

### Limits

The open shells' moments start parallel. That need not be the lowest spin order, so gaps in another order or on another k-mesh will differ. There is no spin–orbit coupling, and the atoms are held where r²SCAN+rVV10 put them. The runs leave out rVV10. A U belongs to the projectors on which it acts, here those of VASP's V_sv_GW, and doesn't carry over to another code or another PAW file. Only the atoms named were shifted. Any other kind of site may answer differently, which the errors leave out. A matched U is a fit to HSE06, and the linear response's is a curvature of r²SCAN's energy, so the two need not agree, and neither's error covers their difference. The response is from one cell only, whose size is untested, for V (atom 49).

## Charges and bonding of KRbTlV3Cl9 in polymorph F2

Values are weighted means over 3 orderings of this polymorph, ordering F2-648 (Pm) (54%), ordering F2-1593 (P1) (24%) and ordering F2-169 (P1) (19%), which together stand for 97% of its weight at 300 K. Each one's share includes the orderings that it stands for, which have no DFT of their own.

Bader's analysis divides space at the surfaces across which the electron density has no gradient, so that each nucleus has a basin. The basins were found in the density of all electrons, rebuilt from the projector-augmented waves, with the weights of Yu and Trinkle in critic2. The smooth valence density was then added up in them, since a grid can't resolve the cusps at the nuclei.

### Ordering F2-648 (Pm)

The cell has 60 atoms, and these vectors in Å, which fix the axes x, y and z and all fractional coordinates: a₁ = (6.1856, 0.0000, 0.0000); a₂ = (0.0076, 6.8970, 0.0000); a₃ = (2.6353, 0.0054, 35.1222). The density is that of r²SCAN+rVV10 in VASP at 600 eV, on a 3×3×1 mesh of k-points, and is tabulated on a grid of 90×100×512 points. A Hubbard U − J of 1 eV on the d shell of V is added, as calculated in VASP for this composition, chosen within the range tried to match HSE06's moment, and the structure is kept as it was relaxed, without a U and with the relaxation's own spins. The spins are parallel, as in the relaxation, which need not be the lowest order.

```
       N       E                     dE             d eps       ncg     rms          rms(c)
DAV:   1     0.108717054965E+05    0.10872E+05   -0.23605E+05  7380   0.177E+03
DAV:   2     0.207308274459E+04   -0.87986E+04   -0.83716E+04 11010   0.103E+03
DAV:   3    -0.468054582721E+03   -0.25411E+04   -0.24201E+04 13785   0.635E+02
DAV:   4    -0.916033032100E+03   -0.44798E+03   -0.43495E+03 13800   0.251E+02
DAV:   5    -0.987169040383E+03   -0.71136E+02   -0.69094E+02 13800   0.129E+02
DAV:   6    -0.100467057122E+04   -0.17502E+02   -0.16847E+02 13800   0.543E+01    0.742E+02
DAV:   7    -0.841595118232E+03    0.16308E+03   -0.47488E+02 11985   0.820E+01    0.658E+01
DAV:   8    -0.900669062576E+03   -0.59074E+02   -0.52769E+02 13005   0.105E+02    0.723E+01
DAV:   9    -0.798417612935E+03    0.10225E+03   -0.28865E+02 13110   0.912E+01    0.106E+02
DAV:  10    -0.787483091896E+03    0.10935E+02   -0.91589E+01 13035   0.241E+01    0.117E+02
DAV:  11    -0.795087027233E+03   -0.76039E+01   -0.17405E+01 12990   0.145E+01    0.127E+02
DAV:  12    -0.796634367920E+03   -0.15473E+01   -0.82294E+00 13365   0.875E+00    0.127E+02
DAV:  13    -0.800122352941E+03   -0.34880E+01   -0.63700E+00 13365   0.571E+00    0.121E+02
DAV:  14    -0.803940258613E+03   -0.38179E+01   -0.28164E+00 12750   0.581E+00    0.103E+02
DAV:  15    -0.807069772155E+03   -0.31295E+01   -0.60849E+00 11745   0.108E+01    0.449E+01
DAV:  16    -0.805974397448E+03    0.10954E+01   -0.38895E+00 13305   0.809E+00    0.145E+01
DAV:  17    -0.805374268139E+03    0.60013E+00   -0.23434E+00 13290   0.782E+00    0.758E+01
DAV:  18    -0.805022663354E+03    0.35160E+00   -0.90363E-01 13440   0.316E+00    0.866E+01
DAV:  19    -0.804924647486E+03    0.98016E-01   -0.19490E-01 13770   0.158E+00    0.927E+01
DAV:  20    -0.805062702259E+03   -0.13805E+00   -0.89694E-02 13245   0.119E+00    0.827E+01
DAV:  21    -0.805765182127E+03   -0.70248E+00   -0.24730E-01 12390   0.192E+00    0.486E+01
DAV:  22    -0.806303613683E+03   -0.53843E+00   -0.26417E-01 13395   0.141E+00    0.249E+01
DAV:  23    -0.807203678529E+03   -0.90006E+00   -0.27003E-01 12840   0.183E+00    0.986E+00
DAV:  24    -0.808254493155E+03   -0.10508E+01   -0.64474E-01 12435   0.425E+00    0.271E+01
DAV:  25    -0.808492524438E+03   -0.23803E+00   -0.58904E-01 13095   0.271E+00    0.272E+01
DAV:  26    -0.808478670044E+03    0.13854E-01   -0.12232E-01 13335   0.121E+00    0.268E+01
DAV:  27    -0.808419199651E+03    0.59470E-01   -0.28319E-02 13125   0.113E+00    0.194E+01
DAV:  28    -0.808213260608E+03    0.20594E+00   -0.40606E-01 12240   0.413E+00    0.284E+01
DAV:  29    -0.808281022954E+03   -0.67762E-01   -0.16034E-01 12705   0.141E+00    0.240E+01
DAV:  30    -0.808306690644E+03   -0.25668E-01   -0.36746E-02 13065   0.106E+00    0.224E+01
DAV:  31    -0.808293264967E+03    0.13426E-01   -0.63915E-02 12975   0.123E+00    0.135E+01
DAV:  32    -0.808237052820E+03    0.56212E-01   -0.63419E-02 12885   0.152E+00    0.942E+00
DAV:  33    -0.808194386392E+03    0.42666E-01   -0.42377E-02 13275   0.113E+00    0.115E+01
DAV:  34    -0.808159215633E+03    0.35171E-01   -0.28602E-02 13080   0.103E+00    0.730E+00
DAV:  35    -0.808139667978E+03    0.19548E-01   -0.38188E-02 12930   0.122E+00    0.226E+00
DAV:  36    -0.808145377818E+03   -0.57098E-02   -0.34998E-02 12795   0.600E-01    0.189E+00
DAV:  37    -0.808145902009E+03   -0.52419E-03   -0.56007E-03 13020   0.337E-01    0.191E+00
DAV:  38    -0.808141547606E+03    0.43544E-02   -0.26950E-03 12720   0.273E-01    0.279E+00
DAV:  39    -0.808127365113E+03    0.14182E-01   -0.69278E-03 12555   0.588E-01    0.561E+00
DAV:  40    -0.808117482836E+03    0.98823E-02   -0.77386E-03 12720   0.578E-01    0.381E+00
DAV:  41    -0.808115380638E+03    0.21022E-02   -0.85134E-03 12465   0.242E-01    0.254E+00
DAV:  42    -0.808114579994E+03    0.80064E-03   -0.17536E-03 11340   0.131E-01    0.248E+00
DAV:  43    -0.808111395346E+03    0.31846E-02   -0.45556E-04 11115   0.203E-01    0.258E+00
DAV:  44    -0.808106733634E+03    0.46617E-02   -0.17814E-03 12135   0.321E-01    0.202E+00
DAV:  45    -0.808104448895E+03    0.22847E-02   -0.20809E-03 12420   0.258E-01    0.719E-01
DAV:  46    -0.808102603879E+03    0.18450E-02   -0.16912E-03 11850   0.220E-01    0.965E-01
DAV:  47    -0.808101172101E+03    0.14318E-02   -0.15690E-03 12315   0.195E-01    0.137E+00
DAV:  48    -0.808100304567E+03    0.86753E-03   -0.13540E-03 11505   0.156E-01    0.137E+00
DAV:  49    -0.808099248190E+03    0.10564E-02   -0.30295E-04 11070   0.171E-01    0.110E+00
DAV:  50    -0.808097641659E+03    0.16065E-02   -0.64950E-04 11775   0.319E-01    0.194E-01
DAV:  51    -0.808097314198E+03    0.32746E-03   -0.20775E-03 11640   0.172E-01    0.134E-01
DAV:  52    -0.808096776488E+03    0.53771E-03   -0.40194E-04 11850   0.220E-01    0.344E-01
DAV:  53    -0.808096870087E+03   -0.93599E-04   -0.98071E-04 10365   0.723E-02    0.430E-01
DAV:  54    -0.808096872373E+03   -0.22860E-05   -0.46325E-05  7170   0.382E-02
   1 F= -.80809687E+03 E0= -.80809687E+03  d E =-.325068E-67  mag=    35.9954
```

This is critic2's table, with the atoms in order of atomic number. Volumes are in bohr³, each of 0.14818 Å³. The last column has the valence electrons in each basin, and the columns cp, ncp and mult, which label the sites, aren't used. Nor are Pop and Lap, the sums of the whole density and its Laplacian, which the cusps spoil.

```
* Integrated atomic properties
# Integrable properties 1 to 4
# Id   cp   ncp   Name  Z   mult     Volume            Pop             Lap          electrons
  1    1    1      Cl   17  --   1.95674141E+02  1.73172847E+01  3.06284742E-01  7.75708008E+00
  2    2    2      Cl   17  --   1.98013431E+02  1.82028666E+01 -7.16573996E-02  7.75598839E+00
  3    3    3      Cl   17  --   1.95567349E+02  1.70727724E+01  1.75862544E-01  7.75692626E+00
  4    4    4      Cl   17  --   1.98138758E+02  1.78448484E+01 -8.20510444E-02  7.75598350E+00
  5    5    5      Cl   17  --   1.91884266E+02  1.71238834E+01  8.15308306E-03  7.75309302E+00
  6    6    6      Cl   17  --   1.99827911E+02  1.75969245E+01  5.96121445E-02  7.76232358E+00
  7    7    7      Cl   17  --   1.96747093E+02  1.74379684E+01  4.07803428E-02  7.75521068E+00
  8    8    8      Cl   17  --   1.88066519E+02  1.75732538E+01 -7.73302909E-02  7.74502051E+00
  9    9    9      Cl   17  --   1.96768064E+02  1.71661846E+01  7.48751769E-02  7.75511430E+00
  10   10   10     Cl   17  --   1.88079160E+02  1.72542474E+01 -7.91579724E-02  7.74484579E+00
  11   11   11     Cl   17  --   1.99132807E+02  1.78657565E+01 -7.03651672E-03  7.76144181E+00
  12   12   12     Cl   17  --   1.84470144E+02  1.76569388E+01  1.87322394E-02  7.73432979E+00
  13   13   13     Cl   17  --   1.85175944E+02  1.87215117E+01  6.64335535E-02  7.73727507E+00
  14   14   14     Cl   17  --   1.89390889E+02  1.95266894E+01 -4.80935072E-02  7.74446135E+00
  15   15   15     Cl   17  --   1.85186562E+02  1.76743240E+01  5.69572320E-02  7.73725956E+00
  16   16   16     Cl   17  --   1.89423133E+02  1.79477193E+01  1.01071688E-01  7.74450993E+00
  17   17   17     Cl   17  --   1.84141408E+02  1.77035585E+01 -2.20888442E-01  7.73571153E+00
  18   18   18     Cl   17  --   1.90557444E+02  1.78222019E+01 -6.21454678E-01  7.74520033E+00
  19   19   19     Cl   17  --   1.95246162E+02  1.77607521E+01 -9.53907338E-02  7.75516839E+00
  20   20   20     Cl   17  --   1.99725154E+02  1.75717919E+01  3.01311267E-02  7.76614345E+00
  21   21   21     Cl   17  --   1.95168622E+02  1.74113387E+01 -8.54277423E-02  7.75498068E+00
  22   22   22     Cl   17  --   1.99797936E+02  1.72370575E+01 -9.67521926E-02  7.76609954E+00
  23   23   23     Cl   17  --   1.92200915E+02  1.74491179E+01 -5.60916659E-01  7.74794913E+00
  24   24   24     Cl   17  --   1.98734907E+02  1.73320988E+01 -4.14011586E-01  7.76529167E+00
  25   25   25     Cl   17  --   2.02162732E+02  1.76519740E+01  8.72224178E-02  7.76480839E+00
  26   26   26     Cl   17  --   2.00099672E+02  1.73532372E+01 -1.91426552E-02  7.76294894E+00
  27   27   27     Cl   17  --   2.02017608E+02  1.76337937E+01 -1.59820829E-02  7.76471596E+00
  28   28   28     Cl   17  --   2.00112905E+02  1.70889842E+01 -1.08281808E-01  7.76292275E+00
  29   29   29     Cl   17  --   1.98752832E+02  1.73424302E+01  1.10742467E-01  7.76347071E+00
  30   30   30     Cl   17  --   1.99842928E+02  1.72184044E+01  1.97382834E-01  7.76012090E+00
  31   31   31     Cl   17  --   2.02723617E+02  2.01480955E+01  5.77983319E-02  7.76389073E+00
  32   32   32     Cl   17  --   1.98773093E+02  1.83836676E+01  1.69990240E-01  7.75672711E+00
  33   33   33     Cl   17  --   2.02566098E+02  1.77699357E+01 -5.14689107E-03  7.76374808E+00
  34   34   34     Cl   17  --   1.98911583E+02  1.83000183E+01 -3.14141428E-02  7.75679123E+00
  35   35   35     Cl   17  --   2.00111466E+02  1.79110205E+01  1.90359301E-01  7.76048394E+00
  36   36   36     Cl   17  --   1.93249066E+02  1.78650273E+01  1.77636412E-01  7.75032162E+00
  37   37   37     K    19  --   1.52225070E+02  1.73013170E+01  1.28858578E-01  8.10874195E+00
  38   38   38     K    19  --   1.48117783E+02  1.77163266E+01  1.56331330E-02  8.11449953E+00
  39   39   39     K    19  --   1.50695622E+02  1.87656963E+01  3.50883657E-01  8.11069719E+00
  40   40   40     K    19  --   1.47868035E+02  1.76868009E+01 -3.59925418E-02  8.11518828E+00
  41   41   41     V    23  --   7.46813779E+01  2.19928407E+01  1.68713454E-01  1.15967329E+01
  42   42   42     V    23  --   7.47089511E+01  2.18924752E+01  4.25762288E-01  1.15942910E+01
  43   43   43     V    23  --   7.46194018E+01  2.17247502E+01 -2.60305056E-01  1.15917261E+01
  44   44   44     V    23  --   7.41861830E+01  2.12917459E+01  1.23188153E-01  1.15921198E+01
  45   45   45     V    23  --   7.41730549E+01  2.11200691E+01  8.24854066E-02  1.15912488E+01
  46   46   46     V    23  --   7.44182828E+01  2.10086858E+01  1.82549045E-01  1.15924061E+01
  47   47   47     V    23  --   7.42313907E+01  2.04260836E+01 -3.54674716E-02  1.15936420E+01
  48   48   48     V    23  --   7.48096021E+01  2.05606303E+01 -1.20843280E-01  1.15924402E+01
  49   49   49     V    23  --   7.45020594E+01  2.19298380E+01  2.77352685E-02  1.15945354E+01
  50   50   50     V    23  --   7.48719031E+01  2.18844106E+01 -1.84282337E-01  1.15923040E+01
  51   51   51     V    23  --   7.42164048E+01  2.08445347E+01 -6.05576518E-02  1.15959925E+01
  52   52   52     V    23  --   7.48707971E+01  2.08442057E+01 -1.11091955E-01  1.15906801E+01
  53   53   53     Rb   37  --   1.83662314E+02  3.46392419E+01 -2.60564991E-02  8.12076080E+00
  54   54   54     Rb   37  --   1.84467400E+02  3.45878349E+01  5.21049242E-02  8.12117400E+00
  55   55   55     Rb   37  --   1.89312190E+02  3.52952253E+01 -1.80814014E-01  8.11591918E+00
  56   56   56     Rb   37  --   1.88804880E+02  3.45222798E+01 -1.36024518E-01  8.11543847E+00
  57   57   57     Tl   81  --   2.08932533E+02  7.36291090E+01 -7.02525088E-02  1.41970496E+01
  58   58   58     Tl   81  --   2.07789171E+02  7.72664477E+01  5.51629771E-01  1.41963756E+01
  59   59   59     Tl   81  --   2.07759049E+02  7.88721781E+01 -1.65833991E-02  1.42013525E+01
  60   60   60     Tl   81  --   2.11172986E+02  7.83760219E+01 -1.61161976E-01  1.41963273E+01
------------------------------------------------------------------------------------------------
  Sum                            1.01115388E+04  1.41311643E+03 -3.76842724E-11  5.40000002E+02
```

critic2 took 10.1 s, reading the grids included, with 16 threads (AMD EPYC).

The basins hold 540.000 of the cell's 540 valence electrons, and fill 1498.38 of its 1498.38 Å³. An atom's charge is the valence count that the calculation gives it, less the electrons N in its basin. Its radius is that of a sphere of the basin's volume.

The moments are sums of VASP's spin density in soft-edged spheres round the atoms, as large as can be without overlapping (radii V 1.12 Å). They miss the spin between the spheres, so they can lie below VASP's projected moments.

| Site | Atoms | Fractional position | Valence | N | Charge (e) | Volume (Å³) | Radius (Å) | Moment in a sphere (μB) |
| --- | --- | --- | --- | --- | --- | --- | --- | --- |
| K1 | 1 | 0.572 0.833 0.554 | 9 | 8.109 | +0.891 | 22.56 | 1.75 | 0.00 |
| Rb1 | 1 | 0.023 0.334 0.612 | 9 | 8.121 | +0.879 | 27.22 | 1.87 | 0.00 |
| K2 | 1 | 0.023 0.833 0.224 | 9 | 8.114 | +0.886 | 21.95 | 1.74 | 0.00 |
| K3 | 1 | 0.788 0.333 0.389 | 9 | 8.111 | +0.889 | 22.33 | 1.75 | 0.00 |
| K4 | 1 | 0.479 0.333 0.281 | 9 | 8.115 | +0.885 | 21.91 | 1.74 | 0.00 |
| Rb2 | 1 | 0.874 0.334 0.945 | 9 | 8.121 | +0.879 | 27.34 | 1.87 | 0.00 |
| Rb3 | 1 | 0.236 0.333 0.056 | 9 | 8.116 | +0.884 | 28.05 | 1.88 | 0.00 |
| Rb4 | 1 | 0.682 0.833 0.114 | 9 | 8.115 | +0.885 | 27.98 | 1.88 | 0.00 |
| Tl1 | 1 | 0.482 0.334 0.721 | 15 | 14.197 | +0.803 | 30.96 | 1.95 | 0.00 |
| Tl2 | 1 | 0.969 0.833 0.778 | 15 | 14.196 | +0.804 | 30.79 | 1.94 | 0.00 |
| Tl3 | 1 | 0.244 0.834 0.445 | 15 | 14.201 | +0.799 | 30.79 | 1.94 | 0.00 |
| Tl4 | 1 | 0.419 0.833 0.887 | 15 | 14.196 | +0.804 | 31.29 | 1.95 | 0.00 |
| V1 | 1 | 0.045 0.833 0.000 | 13 | 11.597 | +1.403 | 11.07 | 1.38 | +2.48 |
| V2 | 1 | 0.545 0.833 0.000 | 13 | 11.594 | +1.406 | 11.07 | 1.38 | +2.48 |
| V3 | 1 | 0.187 0.833 0.666 | 13 | 11.592 | +1.408 | 11.06 | 1.38 | +2.48 |
| V4 | 1 | 0.687 0.834 0.666 | 13 | 11.592 | +1.408 | 10.99 | 1.38 | +2.47 |
| V5 | 1 | 0.259 0.333 0.832 | 13 | 11.591 | +1.409 | 10.99 | 1.38 | +2.47 |
| V6 | 1 | 0.760 0.333 0.832 | 13 | 11.592 | +1.408 | 11.03 | 1.38 | +2.47 |
| V7 | 1 | 0.406 0.333 0.499 | 13 | 11.594 | +1.406 | 11.00 | 1.38 | +2.47 |
| V8 | 1 | 0.906 0.333 0.499 | 13 | 11.592 | +1.408 | 11.09 | 1.38 | +2.48 |
| V9 | 1 | 0.878 0.333 0.170 | 13 | 11.595 | +1.405 | 11.04 | 1.38 | +2.47 |
| V10 | 1 | 0.378 0.333 0.170 | 13 | 11.592 | +1.408 | 11.09 | 1.38 | +2.48 |
| V11 | 1 | 0.628 0.833 0.334 | 13 | 11.596 | +1.404 | 11.00 | 1.38 | +2.47 |
| V12 | 1 | 0.128 0.833 0.334 | 13 | 11.591 | +1.409 | 11.09 | 1.38 | +2.48 |
| Cl1 | 1 | 0.307 0.591 0.972 | 7 | 7.757 | -0.757 | 29.00 | 1.91 | +0.01 |
| Cl2 | 1 | 0.147 0.089 0.527 | 7 | 7.756 | -0.756 | 29.34 | 1.91 | +0.01 |
| Cl3 | 1 | 0.306 0.076 0.972 | 7 | 7.757 | -0.757 | 28.98 | 1.91 | +0.01 |
| Cl4 | 1 | 0.147 0.578 0.527 | 7 | 7.756 | -0.756 | 29.36 | 1.91 | +0.01 |
| Cl5 | 1 | 0.817 0.833 0.945 | 7 | 7.753 | -0.753 | 28.43 | 1.89 | +0.01 |
| Cl6 | 1 | 0.632 0.334 0.554 | 7 | 7.762 | -0.762 | 29.61 | 1.92 | +0.01 |
| Cl7 | 1 | 0.449 0.591 0.638 | 7 | 7.755 | -0.755 | 29.15 | 1.91 | +0.01 |
| Cl8 | 1 | 0.924 0.591 0.694 | 7 | 7.745 | -0.745 | 27.87 | 1.88 | +0.01 |
| Cl9 | 1 | 0.449 0.075 0.638 | 7 | 7.755 | -0.755 | 29.16 | 1.91 | +0.01 |
| Cl10 | 1 | 0.924 0.076 0.694 | 7 | 7.745 | -0.745 | 27.87 | 1.88 | +0.01 |
| Cl11 | 1 | 0.957 0.834 0.611 | 7 | 7.761 | -0.761 | 29.51 | 1.92 | +0.01 |
| Cl12 | 1 | 0.411 0.834 0.721 | 7 | 7.734 | -0.734 | 27.34 | 1.87 | +0.01 |
| Cl13 | 1 | 0.523 0.090 0.804 | 7 | 7.737 | -0.737 | 27.44 | 1.87 | +0.01 |
| Cl14 | 1 | 0.999 0.089 0.860 | 7 | 7.745 | -0.745 | 28.06 | 1.89 | +0.01 |
| Cl15 | 1 | 0.523 0.576 0.804 | 7 | 7.737 | -0.737 | 27.44 | 1.87 | +0.01 |
| Cl16 | 1 | 0.999 0.577 0.860 | 7 | 7.745 | -0.745 | 28.07 | 1.89 | +0.01 |
| Cl17 | 1 | 0.035 0.333 0.777 | 7 | 7.736 | -0.736 | 27.29 | 1.87 | +0.01 |
| Cl18 | 1 | 0.486 0.333 0.887 | 7 | 7.745 | -0.745 | 28.24 | 1.89 | +0.01 |
| Cl19 | 1 | 0.667 0.090 0.472 | 7 | 7.755 | -0.755 | 28.93 | 1.90 | +0.01 |
| Cl20 | 1 | 0.784 0.590 0.028 | 7 | 7.766 | -0.766 | 29.60 | 1.92 | +0.01 |
| Cl21 | 1 | 0.667 0.576 0.472 | 7 | 7.755 | -0.755 | 28.92 | 1.90 | +0.01 |
| Cl22 | 1 | 0.784 0.076 0.028 | 7 | 7.766 | -0.766 | 29.61 | 1.92 | +0.01 |
| Cl23 | 1 | 0.175 0.333 0.444 | 7 | 7.748 | -0.748 | 28.48 | 1.89 | +0.01 |
| Cl24 | 1 | 0.273 0.833 0.055 | 7 | 7.765 | -0.765 | 29.45 | 1.92 | +0.01 |
| Cl25 | 1 | 0.139 0.088 0.143 | 7 | 7.765 | -0.765 | 29.96 | 1.93 | +0.01 |
| Cl26 | 1 | 0.618 0.091 0.198 | 7 | 7.763 | -0.763 | 29.65 | 1.92 | +0.01 |
| Cl27 | 1 | 0.138 0.578 0.143 | 7 | 7.765 | -0.765 | 29.94 | 1.93 | +0.01 |
| Cl28 | 1 | 0.618 0.576 0.198 | 7 | 7.763 | -0.763 | 29.65 | 1.92 | +0.01 |
| Cl29 | 1 | 0.650 0.333 0.115 | 7 | 7.763 | -0.763 | 29.45 | 1.92 | +0.01 |
| Cl30 | 1 | 0.107 0.333 0.225 | 7 | 7.760 | -0.760 | 29.61 | 1.92 | +0.01 |
| Cl31 | 1 | 0.888 0.589 0.306 | 7 | 7.764 | -0.764 | 30.04 | 1.93 | +0.01 |
| Cl32 | 1 | 0.369 0.589 0.362 | 7 | 7.757 | -0.757 | 29.46 | 1.92 | +0.01 |
| Cl33 | 1 | 0.887 0.076 0.306 | 7 | 7.764 | -0.764 | 30.02 | 1.93 | +0.01 |
| Cl34 | 1 | 0.369 0.078 0.361 | 7 | 7.757 | -0.757 | 29.48 | 1.92 | +0.01 |
| Cl35 | 1 | 0.398 0.833 0.279 | 7 | 7.761 | -0.761 | 29.65 | 1.92 | +0.01 |
| Cl36 | 1 | 0.856 0.834 0.389 | 7 | 7.750 | -0.750 | 28.64 | 1.90 | +0.01 |

For an error bar the charges were found again in r²SCAN+U with lighter settings: 500 eV, a 1×1×1 mesh, a grid of 80×90×432 points and no rVV10.

```
* Integrated atomic properties
# Integrable properties 1 to 4
# Id   cp   ncp   Name  Z   mult     Volume            Pop             Lap          electrons
  1    1    1      Cl   17  --   1.95644979E+02  1.72765270E+01  2.11270086E-01  7.76529428E+00
  2    2    2      Cl   17  --   1.98002355E+02  1.76269962E+01  7.96543998E-02  7.76657653E+00
  3    3    3      Cl   17  --   1.95549742E+02  1.72417988E+01  2.23155208E-01  7.76524602E+00
  4    4    4      Cl   17  --   1.98144905E+02  1.73977896E+01  9.97842633E-02  7.76671247E+00
  5    5    5      Cl   17  --   1.91551925E+02  1.84885105E+01  7.45710430E-01  7.76086411E+00
  6    6    6      Cl   17  --   1.99421625E+02  1.72358783E+01 -8.47661183E-01  7.76797492E+00
  7    7    7      Cl   17  --   1.96723659E+02  1.77326433E+01  9.49081838E-03  7.76576356E+00
  8    8    8      Cl   17  --   1.88078565E+02  1.96242779E+01 -1.10503503E-01  7.75617502E+00
  9    9    9      Cl   17  --   1.96754872E+02  1.76263245E+01 -1.08822750E-03  7.76571373E+00
  10   10   10     Cl   17  --   1.88104344E+02  1.96897710E+01 -1.75152109E-02  7.75614143E+00
  11   11   11     Cl   17  --   1.98852573E+02  1.78114354E+01  2.57847807E-01  7.76969966E+00
  12   12   12     Cl   17  --   1.83898514E+02  1.74850083E+01 -1.26799907E-01  7.72024126E+00
  13   13   13     Cl   17  --   1.84999525E+02  1.76079456E+01 -4.59499760E-02  7.74962175E+00
  14   14   14     Cl   17  --   1.89344460E+02  1.78249223E+01 -1.72469947E-02  7.75525013E+00
  15   15   15     Cl   17  --   1.85020250E+02  1.75003811E+01 -8.81668588E-02  7.74970226E+00
  16   16   16     Cl   17  --   1.89386940E+02  1.77261474E+01 -4.59583983E-02  7.75537734E+00
  17   17   17     Cl   17  --   1.83439205E+02  1.76481921E+01  5.42095550E-01  7.71849598E+00
  18   18   18     Cl   17  --   1.89947687E+02  2.07524518E+01 -7.25115536E-01  7.72896258E+00
  19   19   19     Cl   17  --   1.95335676E+02  1.75874389E+01 -4.77504977E-01  7.76295354E+00
  20   20   20     Cl   17  --   1.99792999E+02  1.88173048E+01  7.07599577E-02  7.77168958E+00
  21   21   21     Cl   17  --   1.95265341E+02  1.74989111E+01 -5.45144588E-01  7.76287432E+00
  22   22   22     Cl   17  --   1.99880000E+02  1.84193118E+01  1.10530823E-01  7.77171543E+00
  23   23   23     Cl   17  --   1.91592986E+02  2.03511256E+01 -3.82663642E-01  7.73173408E+00
  24   24   24     Cl   17  --   1.98386638E+02  1.84671291E+01  4.01467029E-01  7.77327716E+00
  25   25   25     Cl   17  --   2.02392312E+02  1.80808313E+01 -6.16695964E-02  7.77361847E+00
  26   26   26     Cl   17  --   2.00141178E+02  1.72108322E+01 -3.79088538E-02  7.77116210E+00
  27   27   27     Cl   17  --   2.02257336E+02  1.79882680E+01 -8.45965311E-02  7.77360666E+00
  28   28   28     Cl   17  --   2.00170427E+02  1.72394981E+01 -5.61038311E-02  7.77123175E+00
  29   29   29     Cl   17  --   1.98572217E+02  1.81431221E+01  1.42233382E-01  7.77505335E+00
  30   30   30     Cl   17  --   1.99575040E+02  1.73092216E+01 -2.60399214E-02  7.76636852E+00
  31   31   31     Cl   17  --   2.02830546E+02  1.78544371E+01  3.39451389E-01  7.77322989E+00
  32   32   32     Cl   17  --   1.98827344E+02  1.75387239E+01 -3.63293503E-02  7.76789085E+00
  33   33   33     Cl   17  --   2.02680584E+02  1.81974994E+01  1.47304398E-01  7.77312920E+00
  34   34   34     Cl   17  --   1.98991141E+02  1.76257639E+01 -3.17363974E-02  7.76809739E+00
  35   35   35     Cl   17  --   1.99876131E+02  1.74797469E+01 -6.01035149E-01  7.76801877E+00
  36   36   36     Cl   17  --   1.92906066E+02  1.78378909E+01 -4.86664943E-01  7.75747453E+00
  37   37   37     K    19  --   1.52131940E+02  1.93703666E+01  6.22233879E-01  8.10284691E+00
  38   38   38     K    19  --   1.48092572E+02  1.82956556E+01  2.51461090E-01  8.10984978E+00
  39   39   39     K    19  --   1.50667997E+02  2.68544547E+01  1.25709047E+00  8.10471594E+00
  40   40   40     K    19  --   1.47853722E+02  1.80802859E+01  1.45509573E-01  8.11072017E+00
  41   41   41     V    23  --   7.48285025E+01  2.14616339E+01  5.87690156E-02  1.15727018E+01
  42   42   42     V    23  --   7.46748414E+01  2.15525883E+01 -2.14168829E-02  1.15771810E+01
  43   43   43     V    23  --   7.47440008E+01  2.40439103E+01 -1.16312229E+00  1.15697555E+01
  44   44   44     V    23  --   7.41579165E+01  3.00274034E+01  1.38457216E+00  1.15762440E+01
  45   45   45     V    23  --   7.42333425E+01  2.09611117E+01 -1.22717787E-01  1.15658395E+01
  46   46   46     V    23  --   7.43819247E+01  2.11527662E+01 -2.76531463E-01  1.15759516E+01
  47   47   47     V    23  --   7.42634715E+01  2.04360814E+01  9.44259386E-02  1.15776568E+01
  48   48   48     V    23  --   7.49073951E+01  2.07664129E+01  6.91850768E-01  1.15702461E+01
  49   49   49     V    23  --   7.46814898E+01  2.08232560E+01 -2.03577268E-03  1.15728640E+01
  50   50   50     V    23  --   7.48868279E+01  2.08803247E+01 -4.59024105E-04  1.15785014E+01
  51   51   51     V    23  --   7.42491033E+01  2.25090039E+01  1.91098282E-02  1.15794741E+01
  52   52   52     V    23  --   7.49865131E+01  2.12689086E+01  1.16353655E-02  1.15692040E+01
  53   53   53     Rb   37  --   1.83512749E+02  3.46876664E+01 -6.39434419E-01  8.11473663E+00
  54   54   54     Rb   37  --   1.84327857E+02  4.70780190E+01 -4.57296103E-01  8.11281729E+00
  55   55   55     Rb   37  --   1.89121032E+02  3.56766068E+01 -1.16040165E-01  8.10751599E+00
  56   56   56     Rb   37  --   1.88617935E+02  3.48274546E+01 -4.56211433E-02  8.10766424E+00
  57   57   57     Tl   81  --   2.10043578E+02  7.33585650E+01  5.28121861E-02  1.42115448E+01
  58   58   58     Tl   81  --   2.08833266E+02  7.75840825E+01 -1.54764654E-01  1.42097260E+01
  59   59   59     Tl   81  --   2.08798944E+02  7.62973157E+01  3.09139791E-01  1.42147389E+01
  60   60   60     Tl   81  --   2.12201752E+02  7.71019764E+01 -4.26522332E-01  1.42105636E+01
------------------------------------------------------------------------------------------------
  Sum                            1.01115388E+04  1.45303991E+03 -2.66416333E-11  5.39999999E+02
```

critic2 took 6.6 s, reading the grids included, with 16 threads (AMD EPYC).

Then they were found with those settings in the hybrid HSE06, with no U.

```
       N       E                     dE             d eps       ncg     rms          rms(c)
DAV:   1    -0.391886356611E+03   -0.39189E+03   -0.85889E+00  1860   0.147E+01    0.675E+00
DAV:   2    -0.391999890839E+03   -0.11353E+00   -0.66789E-01  2580   0.393E+00    0.109E+01
DAV:   3    -0.392009877365E+03   -0.99865E-02   -0.84436E-02  2610   0.149E+00    0.841E+00
DAV:   4    -0.392012268732E+03   -0.23914E-02   -0.18908E-02  1500   0.672E-01    0.693E+00
DAV:   5    -0.392012105449E+03    0.16328E-03   -0.10403E-02  1650   0.451E-01    0.526E+00
DAV:   6    -0.392011376165E+03    0.72928E-03   -0.45174E-03  1410   0.326E-01    0.411E+00
DAV:   7    -0.392010787478E+03    0.58869E-03   -0.27460E-03  1350   0.280E-01    0.311E+00
DAV:   8    -0.392010455570E+03    0.33191E-03   -0.21122E-03  1260   0.261E-01    0.237E+00
DAV:   9    -0.392010284136E+03    0.17143E-03   -0.99628E-04  1200   0.241E-01    0.179E+00
DAV:  10    -0.392010231208E+03    0.52928E-04   -0.81895E-04  1110   0.227E-01    0.134E+00
DAV:  11    -0.392010252676E+03   -0.21468E-04   -0.72828E-04   930   0.224E-01    0.100E+00
DAV:  12    -0.392010304587E+03   -0.51910E-04   -0.63828E-04   930   0.204E-01    0.748E-01
DAV:  13    -0.392010361106E+03   -0.56519E-04   -0.52620E-04   930   0.199E-01    0.560E-01
DAV:  14    -0.392010412587E+03   -0.51481E-04   -0.44384E-04   840   0.171E-01
   1 F= -.39201041E+03 E0= -.39201041E+03  d E =-.387714E-45  mag=    24.0000
```

```
* Integrated atomic properties
# Integrable properties 1 to 4
# Id   cp   ncp   Name  Z   mult     Volume            Pop             Lap          electrons
  1    1    1      Cl   17  --   1.95439471E+02  1.72773718E+01  1.56371257E-01  7.76601465E+00
  2    2    2      Cl   17  --   1.97804477E+02  1.76279898E+01  7.74207032E-02  7.76755037E+00
  3    3    3      Cl   17  --   1.95345849E+02  1.72426383E+01  1.74812845E-01  7.76596084E+00
  4    4    4      Cl   17  --   1.97949789E+02  1.73988068E+01  9.89021979E-02  7.76771490E+00
  5    5    5      Cl   17  --   1.91366930E+02  1.84894585E+01  8.18337024E-01  7.76174638E+00
  6    6    6      Cl   17  --   1.99106573E+02  1.72344824E+01 -8.78857829E-01  7.76647932E+00
  7    7    7      Cl   17  --   1.96521449E+02  1.77337388E+01  1.09130566E-02  7.76677803E+00
  8    8    8      Cl   17  --   1.87980361E+02  1.96272765E+01 -1.64787929E-01  7.75913449E+00
  9    9    9      Cl   17  --   1.96553720E+02  1.76274093E+01 -1.49965576E-04  7.76673382E+00
  10   10   10     Cl   17  --   1.88007228E+02  1.96927607E+01 -6.67930921E-02  7.75911216E+00
  11   11   11     Cl   17  --   1.98553949E+02  1.78103255E+01  2.44398385E-01  7.76841295E+00
  12   12   12     Cl   17  --   1.83928233E+02  1.74893309E+01 -7.53407841E-02  7.72452110E+00
  13   13   13     Cl   17  --   1.85013053E+02  1.76131382E+01 -5.07658664E-02  7.75503435E+00
  14   14   14     Cl   17  --   1.89270854E+02  1.78284519E+01  1.12870279E-02  7.75885546E+00
  15   15   15     Cl   17  --   1.85034498E+02  1.75055768E+01 -9.31947997E-02  7.75511708E+00
  16   16   16     Cl   17  --   1.89313918E+02  1.77296701E+01 -1.52947030E-02  7.75899017E+00
  17   17   17     Cl   17  --   1.83475467E+02  1.76524860E+01  5.88736097E-01  7.72288833E+00
  18   18   18     Cl   17  --   1.89873942E+02  2.07542425E+01 -5.40842554E-01  7.73082986E+00
  19   19   19     Cl   17  --   1.95104063E+02  1.75884280E+01 -4.69773442E-01  7.76382945E+00
  20   20   20     Cl   17  --   1.99485634E+02  1.88162146E+01  5.01175407E-02  7.77044781E+00
  21   21   21     Cl   17  --   1.95035315E+02  1.74998951E+01 -5.34806866E-01  7.76375440E+00
  22   22   22     Cl   17  --   1.99574831E+02  1.84182395E+01  9.28399752E-02  7.77049544E+00
  23   23   23     Cl   17  --   1.91498857E+02  2.03529359E+01 -2.32375674E-01  7.73349912E+00
  24   24   24     Cl   17  --   1.98091068E+02  1.84658592E+01  3.89992745E-01  7.77186308E+00
  25   25   25     Cl   17  --   2.02054770E+02  1.80795908E+01 -5.93090724E-02  7.77221777E+00
  26   26   26     Cl   17  --   1.99837963E+02  1.72095723E+01 -3.96507811E-02  7.76974378E+00
  27   27   27     Cl   17  --   2.01921588E+02  1.79870237E+01 -7.91261206E-02  7.77220156E+00
  28   28   28     Cl   17  --   1.99869520E+02  1.72382474E+01 -5.62438611E-02  7.76982543E+00
  29   29   29     Cl   17  --   1.98259109E+02  1.81415198E+01  1.26209274E-01  7.77331894E+00
  30   30   30     Cl   17  --   1.99253073E+02  1.73077876E+01 -5.09755417E-02  7.76475729E+00
  31   31   31     Cl   17  --   2.02503824E+02  1.78531562E+01  3.52712490E-01  7.77183582E+00
  32   32   32     Cl   17  --   1.98598869E+02  1.75394021E+01 -7.72743223E-02  7.76857012E+00
  33   33   33     Cl   17  --   2.02355976E+02  1.81962158E+01  1.67334017E-01  7.77173720E+00
  34   34   34     Cl   17  --   1.98764798E+02  1.76264420E+01 -7.90879982E-02  7.76876219E+00
  35   35   35     Cl   17  --   1.99566376E+02  1.74784203E+01 -6.44113076E-01  7.76654402E+00
  36   36   36     Cl   17  --   1.92713214E+02  1.78389274E+01 -5.96523969E-01  7.75848807E+00
  37   37   37     K    19  --   1.52649807E+02  1.93700061E+01  6.50000604E-01  8.10265894E+00
  38   38   38     K    19  --   1.48565159E+02  1.82950855E+01  2.82159103E-01  8.10953203E+00
  39   39   39     K    19  --   1.51169952E+02  2.68546904E+01  1.31756724E+00  8.10450758E+00
  40   40   40     K    19  --   1.48308628E+02  1.80796647E+01  1.69283259E-01  8.11037370E+00
  41   41   41     V    23  --   7.53132624E+01  2.14657568E+01  6.90143592E-02  1.15761307E+01
  42   42   42     V    23  --   7.51882611E+01  2.15586336E+01 -1.68371492E-02  1.15834313E+01
  43   43   43     V    23  --   7.52304775E+01  2.40479922E+01 -7.49863074E-01  1.15738533E+01
  44   44   44     V    23  --   7.46714920E+01  3.00351992E+01  1.06227766E+00  1.15832645E+01
  45   45   45     V    23  --   7.47035549E+01  2.09658979E+01 -6.34256698E-02  1.15705474E+01
  46   46   46     V    23  --   7.48877777E+01  2.11604480E+01 -2.64210809E-01  1.15831782E+01
  47   47   47     V    23  --   7.47713890E+01  2.04427435E+01  1.08800942E-01  1.15842060E+01
  48   48   48     V    23  --   7.53951373E+01  2.07702894E+01  6.86484439E-01  1.15738058E+01
  49   49   49     V    23  --   7.51682228E+01  2.08271052E+01  5.08451188E-02  1.15760491E+01
  50   50   50     V    23  --   7.54017973E+01  2.08859272E+01 -4.70752843E-02  1.15843890E+01
  51   51   51     V    23  --   7.47846530E+01  2.25166390E+01 -6.65890158E-02  1.15865850E+01
  52   52   52     V    23  --   7.54698208E+01  2.12722128E+01  1.16453302E-01  1.15724949E+01
  53   53   53     Rb   37  --   1.83864366E+02  3.46870934E+01 -6.73347495E-01  8.11420052E+00
  54   54   54     Rb   37  --   1.84688293E+02  4.70775928E+01 -6.00029428E-01  8.11230761E+00
  55   55   55     Rb   37  --   1.89540995E+02  3.56758540E+01 -9.78133681E-02  8.10691996E+00
  56   56   56     Rb   37  --   1.89029584E+02  3.48267260E+01 -5.58868923E-02  8.10707974E+00
  57   57   57     Tl   81  --   2.09491579E+02  7.33361521E+01  1.12450814E-02  1.41900241E+01
  58   58   58     Tl   81  --   2.08296755E+02  7.75619566E+01 -2.14655970E-01  1.41886379E+01
  59   59   59     Tl   81  --   2.08239443E+02  7.62746992E+01  2.35665397E-01  1.41928946E+01
  60   60   60     Tl   81  --   2.11679747E+02  7.70796073E+01 -4.65158733E-01  1.41891615E+01
------------------------------------------------------------------------------------------------
  Sum                            1.01115388E+04  1.45304101E+03 -2.70794498E-11  5.39999999E+02
```

The error bar is the root of the sum of the squares of the two changes in each element's mean. It covers the settings and the choice between these two functionals, and not the choice of how to divide space.

| Element | First run (e) | Lighter settings (e) | HSE06 (e) | ± |
| --- | --- | --- | --- | --- |
| Rb | +0.882 | +0.889 | +0.890 | 0.008 |
| K | +0.888 | +0.893 | +0.893 | 0.005 |
| Tl | +0.802 | +0.788 | +0.810 | 0.026 |
| V | +1.407 | +1.426 | +1.421 | 0.020 |
| Cl | -0.755 | -0.761 | -0.762 | 0.006 |

Hirshfeld's rule divides space otherwise. It shares the density at each point among the atoms in proportion to their free, neutral densities, and usually gives smaller charges. Here it was applied to the smooth valence density of the first run.

```
* Integrated atomic properties
# Integrable properties 1 to 4
# Id   cp   ncp   Name  Z   mult     Volume            Pop             Lap          electrons
  1    1    1      Cl   17  --   1.48491675E+02  1.66759958E+01 -1.29204930E+00  7.12259495E+00
  2    2    2      Cl   17  --   1.49247581E+02  1.75602976E+01 -1.30879060E+00  7.12074177E+00
  3    3    3      Cl   17  --   1.48441319E+02  1.64315832E+01 -1.28592876E+00  7.12254877E+00
  4    4    4      Cl   17  --   1.49290040E+02  1.72021928E+01 -1.30245795E+00  7.12064635E+00
  5    5    5      Cl   17  --   1.47673304E+02  1.64946630E+01 -1.25471616E+00  7.13052132E+00
  6    6    6      Cl   17  --   1.49870365E+02  1.69457144E+01 -1.31623579E+00  7.11903086E+00
  7    7    7      Cl   17  --   1.48721080E+02  1.67962408E+01 -1.29185766E+00  7.12116773E+00
  8    8    8      Cl   17  --   1.45739642E+02  1.69554274E+01 -1.23265026E+00  7.13427516E+00
  9    9    9      Cl   17  --   1.48746975E+02  1.65246561E+01 -1.28557224E+00  7.12127526E+00
  10   10   10     Cl   17  --   1.45747610E+02  1.66364978E+01 -1.22707168E+00  7.13417841E+00
  11   11   11     Cl   17  --   1.49864107E+02  1.72167620E+01 -1.31826574E+00  7.12050352E+00
  12   12   12     Cl   17  --   1.44537605E+02  1.70514306E+01 -1.20009025E+00  7.13561065E+00
  13   13   13     Cl   17  --   1.44772288E+02  1.81156437E+01 -1.21974423E+00  7.13772012E+00
  14   14   14     Cl   17  --   1.46603971E+02  1.89099980E+01 -1.26222512E+00  7.13440706E+00
  15   15   15     Cl   17  --   1.44779091E+02  1.70684553E+01 -1.20414221E+00  7.13770895E+00
  16   16   16     Cl   17  --   1.46629768E+02  1.73310688E+01 -1.23783082E+00  7.13450440E+00
  17   17   17     Cl   17  --   1.44311797E+02  1.70988490E+01 -1.19909802E+00  7.13743366E+00
  18   18   18     Cl   17  --   1.46695135E+02  1.71975221E+01 -1.25456382E+00  7.12749182E+00
  19   19   19     Cl   17  --   1.48645299E+02  1.71270410E+01 -1.27387911E+00  7.12867061E+00
  20   20   20     Cl   17  --   1.49892971E+02  1.69184502E+01 -1.33183186E+00  7.11996984E+00
  21   21   21     Cl   17  --   1.48624476E+02  1.67776962E+01 -1.26600685E+00  7.12855527E+00
  22   22   22     Cl   17  --   1.49921902E+02  1.65837209E+01 -1.32468119E+00  7.11992999E+00
  23   23   23     Cl   17  --   1.47025135E+02  1.68197209E+01 -1.25525722E+00  7.12573566E+00
  24   24   24     Cl   17  --   1.49480497E+02  1.66796153E+01 -1.32557808E+00  7.12013115E+00
  25   25   25     Cl   17  --   1.50717480E+02  1.69949572E+01 -1.33995820E+00  7.11562895E+00
  26   26   26     Cl   17  --   1.49506914E+02  1.66970035E+01 -1.32216085E+00  7.11475779E+00
  27   27   27     Cl   17  --   1.50654715E+02  1.69768266E+01 -1.33887265E+00  7.11559314E+00
  28   28   28     Cl   17  --   1.49490549E+02  1.64327110E+01 -1.31609416E+00  7.11469156E+00
  29   29   29     Cl   17  --   1.49464858E+02  1.66890644E+01 -1.32751381E+00  7.11786788E+00
  30   30   30     Cl   17  --   1.49434546E+02  1.65636033E+01 -1.30886408E+00  7.11342802E+00
  31   31   31     Cl   17  --   1.50610763E+02  1.94907879E+01 -1.37097596E+00  7.11463497E+00
  32   32   32     Cl   17  --   1.49322598E+02  1.77392765E+01 -1.31197016E+00  7.11978597E+00
  33   33   33     Cl   17  --   1.50559393E+02  1.71127594E+01 -1.33017563E+00  7.11463126E+00
  34   34   34     Cl   17  --   1.49362277E+02  1.76555125E+01 -1.30983903E+00  7.11973476E+00
  35   35   35     Cl   17  --   1.49522142E+02  1.72563560E+01 -1.32380901E+00  7.11400756E+00
  36   36   36     Cl   17  --   1.47432541E+02  1.72317326E+01 -1.27287288E+00  7.12411708E+00
  37   37   37     K    19  --   2.33828132E+02  1.79593035E+01  1.70012416E+00  8.75948113E+00
  38   38   38     K    19  --   2.27321666E+02  1.83679469E+01  1.66819486E+00  8.75930351E+00
  39   39   39     K    19  --   2.31600456E+02  1.94307936E+01  1.72831549E+00  8.76849670E+00
  40   40   40     K    19  --   2.27519023E+02  1.83393068E+01  1.68012403E+00  8.76103835E+00
  41   41   41     V    23  --   1.47905038E+02  2.33243912E+01  2.31388430E+00  1.29111085E+01
  42   42   42     V    23  --   1.48914123E+02  2.32238509E+01  2.31930763E+00  1.29084464E+01
  43   43   43     V    23  --   1.47772809E+02  2.30689420E+01  2.37206682E+00  1.29169654E+01
  44   44   44     V    23  --   1.46794942E+02  2.26396373E+01  2.37727606E+00  1.29208728E+01
  45   45   45     V    23  --   1.45728227E+02  2.24804182E+01  2.45033949E+00  1.29325389E+01
  46   46   46     V    23  --   1.46235608E+02  2.23666469E+01  2.44811626E+00  1.29315099E+01
  47   47   47     V    23  --   1.47049440E+02  2.17680885E+01  2.36845941E+00  1.29173548E+01
  48   48   48     V    23  --   1.50316501E+02  2.18968186E+01  2.36843477E+00  1.29107828E+01
  49   49   49     V    23  --   1.48476105E+02  2.32562910E+01  2.30092843E+00  1.29033074E+01
  50   50   50     V    23  --   1.50572913E+02  2.32076119E+01  2.30415939E+00  1.28979543E+01
  51   51   51     V    23  --   1.48076638E+02  2.21787508E+01  2.36969865E+00  1.29123340E+01
  52   52   52     V    23  --   1.51122371E+02  2.21736127E+01  2.37891668E+00  1.29022696E+01
  53   53   53     Rb   37  --   2.58727036E+02  3.52942422E+01  1.75059576E+00  8.76939492E+00
  54   54   54     Rb   37  --   2.58922659E+02  3.52489048E+01  1.76707601E+00  8.77592441E+00
  55   55   55     Rb   37  --   2.64128808E+02  3.59297018E+01  1.68406123E+00  8.74517044E+00
  56   56   56     Rb   37  --   2.63915753E+02  3.51564209E+01  1.68739868E+00  8.74430588E+00
  57   57   57     Tl   81  --   2.56708143E+02  7.40582816E+01  1.08664620E+00  1.46271468E+01
  58   58   58     Tl   81  --   2.56701846E+02  7.77099694E+01  1.13632521E+00  1.46403279E+01
  59   59   59     Tl   81  --   2.54327689E+02  7.92833402E+01  1.02750437E+00  1.46146344E+01
  60   60   60     Tl   81  --   2.59040425E+02  7.87933233E+01  1.05567745E+00  1.46151004E+01
------------------------------------------------------------------------------------------------
  Sum                            1.01115388E+04  1.41311643E+03 -1.02122621E-09  5.40000002E+02
```

critic2 took 18.3 s, reading the grids included, with 16 threads (AMD EPYC).

| Element | Valence | Mean N | Hirshfeld charge (e) | Bader charge (e) |
| --- | --- | --- | --- | --- |
| Rb | 9 | 8.759 | +0.241 | +0.882 |
| K | 9 | 8.762 | +0.238 | +0.888 |
| Tl | 15 | 14.624 | +0.376 | +0.802 |
| V | 13 | 12.914 | +0.086 | +1.407 |
| Cl | 7 | 7.124 | -0.124 | -0.755 |

The nominal charges are oxidation states that were assumed with the composition, and not calculated, so they need not be this structure's. Against them the mean Bader charges are Rb +0.88 for +1 (88%), K +0.89 for +1 (89%), Tl +0.80 for +1 (80%), V +1.41 for +2 (70%) and Cl -0.75 for -1 (75%).

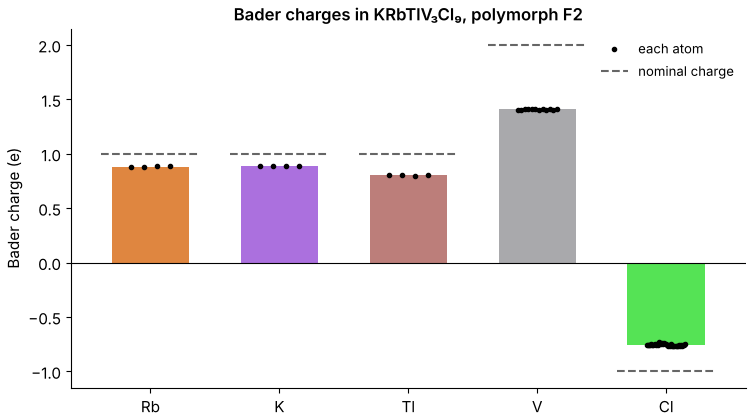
Ordering F2-648 (Pm). The Bader charge of each atom (dots) and each element's mean (bars), with the assumed nominal charges (dashed).

Neighbours are pairs with no third atom in the sphere that they span, and within 1.2 times either atom's nearest distance, with each distance scaled by the two covalent radii. A contact with under a fifth of the density of the densest one between the same elements is left out, as is one whose line dips twice. Along each pair's straight line the density of all electrons was interpolated, and its least value found. That lies close to the bond critical point of an unbent bond. It is low where closed shells touch, and higher where electrons are shared. Its place divides the distance into two radii.

| Pair | Distance (Å) | In the cell | Least density (e/Å³) | First radius (Å) | Second radius (Å) |
| --- | --- | --- | --- | --- | --- |
| V5–Cl17 | 2.466 | 1 | 0.301 | 1.09 | 1.38 |
| V10–Cl30 | 2.466 | 1 | 0.302 | 1.09 | 1.38 |
| V12–Cl35 | 2.466 | 1 | 0.302 | 1.09 | 1.38 |
| V3–Cl12 | 2.467 | 1 | 0.301 | 1.09 | 1.38 |
| V8–Cl23 | 2.467 | 1 | 0.300 | 1.09 | 1.38 |
| V12–Cl36 | 2.468 | 1 | 0.300 | 1.09 | 1.38 |
| V8–Cl6 | 2.470 | 1 | 0.298 | 1.09 | 1.38 |
| V2–Cl5 | 2.471 | 1 | 0.297 | 1.09 | 1.38 |
| V4–Cl11 | 2.471 | 1 | 0.297 | 1.09 | 1.38 |
| V11–Cl31 | 2.472 | 1 | 0.296 | 1.09 | 1.38 |
| V11–Cl33 | 2.472 | 1 | 0.297 | 1.09 | 1.38 |
| V11–Cl32 | 2.473 | 1 | 0.295 | 1.09 | 1.38 |
| V5–Cl18 | 2.474 | 1 | 0.291 | 1.09 | 1.39 |
| V6–Cl18 | 2.474 | 1 | 0.295 | 1.09 | 1.39 |
| V9–Cl28 | 2.474 | 1 | 0.295 | 1.09 | 1.39 |
| V9–Cl26 | 2.474 | 1 | 0.295 | 1.09 | 1.39 |
| V11–Cl34 | 2.474 | 1 | 0.295 | 1.09 | 1.39 |
| V7–Cl21 | 2.475 | 1 | 0.294 | 1.09 | 1.39 |
| V4–Cl10 | 2.476 | 1 | 0.293 | 1.09 | 1.39 |
| V7–Cl2 | 2.476 | 1 | 0.293 | 1.09 | 1.39 |
| V7–Cl19 | 2.476 | 1 | 0.294 | 1.09 | 1.39 |
| V7–Cl4 | 2.476 | 1 | 0.293 | 1.09 | 1.39 |
| V4–Cl8 | 2.477 | 1 | 0.293 | 1.09 | 1.39 |
| V6–Cl13 | 2.477 | 1 | 0.293 | 1.09 | 1.39 |
| V6–Cl15 | 2.477 | 1 | 0.293 | 1.09 | 1.39 |
| V10–Cl29 | 2.477 | 1 | 0.292 | 1.09 | 1.39 |
| V7–Cl6 | 2.478 | 1 | 0.288 | 1.09 | 1.39 |
| V1–Cl3 | 2.479 | 1 | 0.291 | 1.09 | 1.39 |
| V2–Cl24 | 2.479 | 1 | 0.290 | 1.09 | 1.39 |
| V4–Cl12 | 2.479 | 1 | 0.288 | 1.09 | 1.39 |
| V5–Cl14 | 2.479 | 1 | 0.291 | 1.09 | 1.39 |
| V5–Cl16 | 2.479 | 1 | 0.291 | 1.09 | 1.39 |
| V1–Cl1 | 2.480 | 1 | 0.290 | 1.09 | 1.39 |
| V3–Cl9 | 2.480 | 1 | 0.291 | 1.09 | 1.39 |
| V3–Cl7 | 2.480 | 1 | 0.291 | 1.09 | 1.39 |
| V4–Cl9 | 2.481 | 1 | 0.287 | 1.09 | 1.39 |
| V9–Cl25 | 2.481 | 1 | 0.289 | 1.09 | 1.39 |
| V9–Cl27 | 2.481 | 1 | 0.290 | 1.09 | 1.39 |
| V1–Cl22 | 2.482 | 1 | 0.288 | 1.09 | 1.39 |
| V1–Cl20 | 2.482 | 1 | 0.289 | 1.09 | 1.39 |
| V4–Cl7 | 2.482 | 1 | 0.287 | 1.09 | 1.39 |
| V9–Cl30 | 2.482 | 1 | 0.284 | 1.09 | 1.39 |
| V6–Cl17 | 2.483 | 1 | 0.285 | 1.09 | 1.39 |
| V11–Cl35 | 2.483 | 1 | 0.284 | 1.09 | 1.39 |
| V2–Cl3 | 2.484 | 1 | 0.285 | 1.09 | 1.39 |
| V11–Cl36 | 2.484 | 1 | 0.284 | 1.09 | 1.39 |
| V2–Cl1 | 2.485 | 1 | 0.284 | 1.09 | 1.39 |
| V1–Cl5 | 2.487 | 1 | 0.282 | 1.09 | 1.39 |
| V1–Cl24 | 2.487 | 1 | 0.282 | 1.09 | 1.39 |
| V3–Cl10 | 2.487 | 1 | 0.283 | 1.09 | 1.39 |
| V3–Cl8 | 2.487 | 1 | 0.283 | 1.09 | 1.39 |
| V5–Cl15 | 2.487 | 1 | 0.283 | 1.09 | 1.39 |
| V6–Cl16 | 2.487 | 1 | 0.283 | 1.09 | 1.39 |
| V6–Cl14 | 2.487 | 1 | 0.283 | 1.09 | 1.39 |
| V8–Cl19 | 2.487 | 1 | 0.283 | 1.09 | 1.39 |
| V8–Cl21 | 2.487 | 1 | 0.283 | 1.09 | 1.39 |
| V5–Cl13 | 2.488 | 1 | 0.282 | 1.09 | 1.39 |
| V7–Cl23 | 2.488 | 1 | 0.280 | 1.09 | 1.39 |
| V2–Cl22 | 2.489 | 1 | 0.282 | 1.10 | 1.39 |
| V2–Cl20 | 2.489 | 1 | 0.282 | 1.10 | 1.39 |
| V10–Cl28 | 2.489 | 1 | 0.281 | 1.10 | 1.39 |
| V10–Cl26 | 2.489 | 1 | 0.281 | 1.10 | 1.39 |
| V9–Cl29 | 2.490 | 1 | 0.281 | 1.10 | 1.39 |
| V10–Cl25 | 2.490 | 1 | 0.282 | 1.10 | 1.39 |
| V10–Cl27 | 2.490 | 1 | 0.282 | 1.10 | 1.39 |
| V12–Cl31 | 2.490 | 1 | 0.280 | 1.10 | 1.39 |
| V12–Cl33 | 2.490 | 1 | 0.280 | 1.10 | 1.39 |
| V3–Cl11 | 2.491 | 1 | 0.279 | 1.10 | 1.39 |
| V8–Cl2 | 2.491 | 1 | 0.280 | 1.10 | 1.39 |
| V8–Cl4 | 2.491 | 1 | 0.280 | 1.10 | 1.39 |
| V12–Cl32 | 2.493 | 1 | 0.279 | 1.10 | 1.40 |
| V12–Cl34 | 2.493 | 1 | 0.279 | 1.10 | 1.40 |
| V7–V8 | 3.088 | 1 | 0.127 | 1.54 | 1.54 |
| V1–V2 | 3.091 | 1 | 0.126 | 1.55 | 1.55 |
| V5–V6 | 3.091 | 1 | 0.127 | 1.55 | 1.55 |
| V3–V4 | 3.092 | 1 | 0.127 | 1.55 | 1.55 |
| V10–V9 | 3.092 | 1 | 0.126 | 1.55 | 1.55 |
| V11–V12 | 3.092 | 1 | 0.127 | 1.55 | 1.55 |
| V3–V4 | 3.093 | 1 | 0.127 | 1.55 | 1.55 |
| V1–V2 | 3.094 | 1 | 0.126 | 1.55 | 1.55 |
| V10–V9 | 3.094 | 1 | 0.126 | 1.55 | 1.55 |
| V11–V12 | 3.094 | 1 | 0.127 | 1.55 | 1.55 |
| V5–V6 | 3.095 | 1 | 0.127 | 1.55 | 1.55 |
| V7–V8 | 3.098 | 1 | 0.126 | 1.55 | 1.55 |
| Tl3–Cl36 | 3.219 | 1 | 0.107 | 1.61 | 1.61 |
| Tl2–Cl12 | 3.263 | 1 | 0.098 | 1.63 | 1.63 |
| Tl1–Cl17 | 3.264 | 1 | 0.098 | 1.63 | 1.63 |
| Tl4–Cl5 | 3.305 | 1 | 0.091 | 1.65 | 1.65 |
| Tl4–Cl14 | 3.337 | 1 | 0.085 | 1.67 | 1.67 |
| Tl1–Cl10 | 3.338 | 1 | 0.085 | 1.67 | 1.67 |
| Tl1–Cl8 | 3.342 | 1 | 0.084 | 1.67 | 1.67 |
| Tl4–Cl16 | 3.344 | 1 | 0.084 | 1.67 | 1.67 |
| Tl2–Cl13 | 3.345 | 1 | 0.083 | 1.67 | 1.67 |
| Tl3–Cl21 | 3.348 | 1 | 0.083 | 1.67 | 1.67 |
| Tl2–Cl15 | 3.352 | 1 | 0.082 | 1.68 | 1.68 |
| Tl3–Cl19 | 3.352 | 1 | 0.083 | 1.68 | 1.68 |
| Tl1–Cl15 | 3.391 | 1 | 0.081 | 1.70 | 1.70 |
| Tl1–Cl13 | 3.394 | 1 | 0.081 | 1.70 | 1.70 |
| Tl2–Cl16 | 3.398 | 1 | 0.080 | 1.70 | 1.70 |
| Tl2–Cl14 | 3.399 | 1 | 0.080 | 1.70 | 1.70 |
| Tl3–Cl4 | 3.399 | 1 | 0.081 | 1.70 | 1.70 |
| Tl3–Cl2 | 3.400 | 1 | 0.080 | 1.70 | 1.70 |
| Tl2–Cl8 | 3.408 | 1 | 0.078 | 1.70 | 1.70 |
| Tl2–Cl10 | 3.409 | 1 | 0.078 | 1.70 | 1.70 |
| Tl3–Cl32 | 3.421 | 1 | 0.076 | 1.71 | 1.71 |
| Tl3–Cl34 | 3.423 | 1 | 0.076 | 1.71 | 1.71 |
| Tl4–Cl13 | 3.426 | 1 | 0.076 | 1.71 | 1.71 |
| Tl4–Cl15 | 3.426 | 1 | 0.076 | 1.71 | 1.71 |
| Tl1–Cl7 | 3.446 | 1 | 0.074 | 1.72 | 1.72 |
| Tl4–Cl3 | 3.447 | 1 | 0.073 | 1.72 | 1.72 |
| Tl4–Cl1 | 3.447 | 1 | 0.073 | 1.72 | 1.72 |
| Tl1–Cl9 | 3.451 | 1 | 0.073 | 1.73 | 1.73 |
| Tl3–Cl23 | 3.471 | 1 | 0.070 | 1.74 | 1.74 |
| Tl2–Cl17 | 3.473 | 2 | 0.070 | 1.74 | 1.74 |
| Tl4–Cl18 | 3.474 | 2 | 0.070 | 1.74 | 1.74 |
| Tl1–Cl12 | 3.475 | 1 | 0.069 | 1.74 | 1.74 |
| Tl1–Cl12 | 3.478 | 1 | 0.069 | 1.74 | 1.74 |
| Tl3–Cl23 | 3.479 | 1 | 0.069 | 1.74 | 1.74 |
| Rb2–Cl18 | 3.261 | 1 | 0.077 | 1.60 | 1.66 |
| Rb1–Cl6 | 3.276 | 1 | 0.075 | 1.61 | 1.67 |
| Rb1–Cl9 | 3.363 | 1 | 0.062 | 1.65 | 1.72 |
| Rb1–Cl7 | 3.368 | 1 | 0.061 | 1.65 | 1.72 |
| Rb4–Cl24 | 3.393 | 1 | 0.059 | 1.66 | 1.73 |
| Rb2–Cl3 | 3.402 | 1 | 0.058 | 1.67 | 1.74 |
| Rb2–Cl1 | 3.407 | 1 | 0.057 | 1.67 | 1.74 |
| Rb3–Cl29 | 3.407 | 1 | 0.057 | 1.67 | 1.74 |
| Rb1–Cl8 | 3.416 | 1 | 0.060 | 1.67 | 1.74 |
| Rb1–Cl10 | 3.417 | 1 | 0.060 | 1.67 | 1.74 |
| Rb2–Cl22 | 3.429 | 1 | 0.058 | 1.68 | 1.75 |
| Rb2–Cl20 | 3.429 | 1 | 0.058 | 1.68 | 1.75 |
| Rb4–Cl29 | 3.454 | 1 | 0.055 | 1.69 | 1.76 |
| Rb3–Cl24 | 3.455 | 1 | 0.055 | 1.69 | 1.76 |
| Rb4–Cl29 | 3.455 | 1 | 0.055 | 1.69 | 1.76 |
| Rb3–Cl24 | 3.457 | 1 | 0.055 | 1.69 | 1.76 |
| Rb4–Cl28 | 3.462 | 1 | 0.055 | 1.70 | 1.77 |
| Rb4–Cl26 | 3.463 | 1 | 0.055 | 1.70 | 1.77 |
| Rb2–Cl5 | 3.466 | 1 | 0.054 | 1.70 | 1.77 |
| Rb2–Cl5 | 3.467 | 1 | 0.054 | 1.70 | 1.77 |
| Rb1–Cl11 | 3.472 | 1 | 0.053 | 1.70 | 1.77 |
| Rb2–Cl16 | 3.472 | 1 | 0.053 | 1.70 | 1.77 |
| Rb3–Cl1 | 3.472 | 1 | 0.053 | 1.70 | 1.77 |
| Rb1–Cl11 | 3.474 | 1 | 0.053 | 1.70 | 1.77 |
| Rb3–Cl3 | 3.474 | 1 | 0.053 | 1.70 | 1.77 |
| Rb2–Cl14 | 3.475 | 1 | 0.053 | 1.70 | 1.77 |
| Rb1–Cl4 | 3.478 | 1 | 0.053 | 1.70 | 1.77 |
| Rb1–Cl2 | 3.478 | 1 | 0.053 | 1.70 | 1.77 |
| Rb4–Cl22 | 3.480 | 1 | 0.052 | 1.71 | 1.77 |
| Rb4–Cl20 | 3.480 | 1 | 0.052 | 1.71 | 1.77 |
| Rb3–Cl27 | 3.490 | 1 | 0.051 | 1.71 | 1.78 |
| Rb3–Cl25 | 3.492 | 1 | 0.051 | 1.71 | 1.78 |
| Rb3–Cl20 | 3.515 | 1 | 0.046 | 1.72 | 1.79 |
| Rb3–Cl22 | 3.522 | 1 | 0.045 | 1.73 | 1.80 |
| Rb4–Cl27 | 3.535 | 1 | 0.044 | 1.73 | 1.80 |
| Rb4–Cl25 | 3.541 | 1 | 0.043 | 1.74 | 1.81 |
| Rb4–Cl25 | 3.860 | 1 | 0.023 | 1.89 | 1.97 |
| Rb4–Cl27 | 3.868 | 1 | 0.022 | 1.90 | 1.97 |
| Rb3–Cl22 | 3.887 | 1 | 0.021 | 1.87 | 2.02 |
| Rb3–Cl20 | 3.893 | 1 | 0.021 | 1.87 | 2.02 |
| Rb3–Cl29 | 4.035 | 1 | 0.016 | 1.94 | 2.10 |
| Rb4–Cl24 | 4.063 | 1 | 0.015 | 1.95 | 2.11 |
| K4–Cl30 | 3.128 | 1 | 0.077 | 1.47 | 1.66 |
| K2–Cl35 | 3.135 | 1 | 0.076 | 1.47 | 1.66 |
| K3–Cl23 | 3.194 | 1 | 0.067 | 1.50 | 1.69 |
| K1–Cl11 | 3.230 | 1 | 0.062 | 1.52 | 1.71 |
| K2–Cl26 | 3.252 | 1 | 0.059 | 1.53 | 1.72 |
| K2–Cl28 | 3.255 | 1 | 0.059 | 1.53 | 1.73 |
| K4–Cl33 | 3.265 | 1 | 0.057 | 1.53 | 1.73 |
| K4–Cl31 | 3.269 | 1 | 0.057 | 1.54 | 1.73 |
| K3–Cl32 | 3.335 | 1 | 0.049 | 1.57 | 1.77 |
| K3–Cl34 | 3.339 | 1 | 0.049 | 1.57 | 1.77 |
| K1–Cl2 | 3.359 | 1 | 0.047 | 1.58 | 1.78 |
| K1–Cl4 | 3.364 | 1 | 0.046 | 1.58 | 1.78 |
| K4–Cl34 | 3.379 | 1 | 0.049 | 1.55 | 1.82 |
| K4–Cl32 | 3.382 | 1 | 0.048 | 1.56 | 1.83 |
| K2–Cl27 | 3.384 | 1 | 0.048 | 1.56 | 1.83 |
| K2–Cl25 | 3.385 | 1 | 0.048 | 1.56 | 1.83 |
| K3–Cl21 | 3.394 | 1 | 0.046 | 1.56 | 1.83 |
| K3–Cl19 | 3.396 | 1 | 0.046 | 1.56 | 1.83 |
| K4–Cl28 | 3.396 | 1 | 0.046 | 1.56 | 1.83 |
| K4–Cl26 | 3.396 | 1 | 0.046 | 1.56 | 1.83 |
| K1–Cl19 | 3.403 | 1 | 0.046 | 1.57 | 1.84 |
| K1–Cl21 | 3.407 | 1 | 0.046 | 1.57 | 1.84 |
| K2–Cl33 | 3.408 | 1 | 0.045 | 1.57 | 1.84 |
| K2–Cl31 | 3.412 | 1 | 0.045 | 1.57 | 1.84 |
| K3–Cl31 | 3.417 | 1 | 0.045 | 1.57 | 1.85 |
| K3–Cl33 | 3.422 | 1 | 0.044 | 1.57 | 1.85 |
| K1–Cl7 | 3.443 | 1 | 0.042 | 1.58 | 1.86 |
| K1–Cl9 | 3.444 | 1 | 0.042 | 1.58 | 1.86 |
| K1–Cl6 | 3.465 | 1 | 0.040 | 1.59 | 1.87 |
| K3–Cl36 | 3.469 | 1 | 0.040 | 1.60 | 1.87 |
| K1–Cl6 | 3.472 | 1 | 0.040 | 1.60 | 1.87 |
| K3–Cl36 | 3.479 | 1 | 0.039 | 1.60 | 1.88 |
| K4–Cl35 | 3.482 | 1 | 0.039 | 1.60 | 1.88 |
| K2–Cl30 | 3.484 | 1 | 0.039 | 1.60 | 1.88 |
| K4–Cl35 | 3.491 | 1 | 0.038 | 1.61 | 1.89 |
| K2–Cl30 | 3.492 | 1 | 0.038 | 1.61 | 1.89 |
| Tl3–V12 | 4.020 | 1 | 0.041 | 1.97 | 2.05 |
| Tl1–V5 | 4.034 | 1 | 0.041 | 1.98 | 2.06 |
| Tl2–V3 | 4.065 | 1 | 0.040 | 1.99 | 2.07 |
| Tl3–V7 | 4.099 | 1 | 0.037 | 2.01 | 2.09 |
| Tl2–V6 | 4.100 | 1 | 0.037 | 2.01 | 2.09 |
| Tl3–V7 | 4.101 | 1 | 0.037 | 2.01 | 2.09 |
| Tl2–V6 | 4.102 | 1 | 0.037 | 2.01 | 2.09 |
| Tl1–V4 | 4.107 | 1 | 0.037 | 2.01 | 2.09 |
| Tl1–V4 | 4.108 | 1 | 0.037 | 2.01 | 2.10 |
| Tl4–V5 | 4.108 | 1 | 0.037 | 2.01 | 2.10 |
| Tl4–V2 | 4.108 | 1 | 0.037 | 2.01 | 2.10 |
| Tl4–V5 | 4.111 | 1 | 0.037 | 2.01 | 2.10 |
| Rb1–V8 | 4.088 | 1 | 0.030 | 1.88 | 2.21 |
| Rb2–V6 | 4.090 | 1 | 0.031 | 1.88 | 2.21 |
| Rb1–V3 | 4.102 | 2 | 0.029 | 1.89 | 2.22 |
| Rb2–V1 | 4.130 | 1 | 0.029 | 1.90 | 2.23 |
| Rb2–V1 | 4.131 | 1 | 0.028 | 1.90 | 2.23 |
| Rb3–V10 | 4.171 | 1 | 0.027 | 1.92 | 2.25 |
| Rb4–V2 | 4.173 | 1 | 0.028 | 1.92 | 2.25 |
| Rb3–V1 | 4.196 | 1 | 0.026 | 1.93 | 2.27 |
| Rb3–V1 | 4.198 | 1 | 0.026 | 1.93 | 2.27 |
| Rb4–V9 | 4.201 | 1 | 0.026 | 1.93 | 2.27 |
| Rb4–V9 | 4.202 | 1 | 0.026 | 1.93 | 2.27 |
| K4–V10 | 3.981 | 1 | 0.030 | 1.75 | 2.23 |
| K2–V12 | 3.988 | 1 | 0.029 | 1.75 | 2.23 |
| K3–V8 | 4.012 | 1 | 0.028 | 1.77 | 2.25 |
| K2–V9 | 4.061 | 1 | 0.026 | 1.79 | 2.27 |
| K2–V9 | 4.064 | 1 | 0.026 | 1.79 | 2.28 |
| K4–V11 | 4.064 | 2 | 0.026 | 1.77 | 2.30 |
| K3–V11 | 4.114 | 1 | 0.025 | 1.77 | 2.34 |
| K3–V11 | 4.115 | 1 | 0.025 | 1.77 | 2.35 |
| K1–V7 | 4.119 | 2 | 0.024 | 1.77 | 2.35 |
| K1–Tl3 | 4.470 | 1 | 0.012 | 2.01 | 2.46 |
| K3–K4 | 4.394 | 1 | 0.010 | 2.20 | 2.20 |
| K2–Rb4 | 4.543 | 1 | 0.010 | 2.18 | 2.36 |

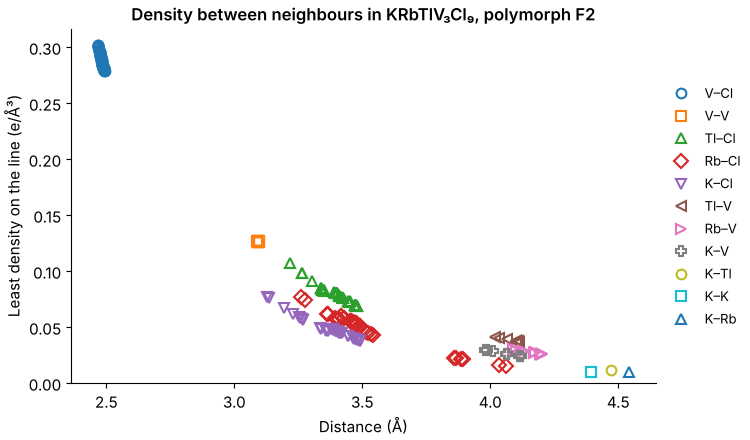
Ordering F2-648 (Pm). The least electron density on the straight line between each pair of neighbours, against their distance.

This is the density in e/Å³ along the densest contact of each pair of elements, against the share of the way from the first atom to the second.

| Share | V–Cl, 2.47 Å | V–V, 3.09 Å | Tl–Cl, 3.22 Å | Rb–Cl, 3.26 Å | K–Cl, 3.13 Å | Tl–V, 4.02 Å | Rb–V, 4.09 Å | K–V, 3.98 Å | K–Tl, 4.47 Å | K–K, 4.39 Å | K–Rb, 4.54 Å |
| --- | --- | --- | --- | --- | --- | --- | --- | --- | --- | --- | --- |
| 0.15 | 10.4 | 9 | 15 | 5.28 | 4.1 | 7.27 | 2.74 | 2.86 | 2.15 | 2.26 | 2.06 |
| 0.20 | 5.94 | 3.67 | 5.64 | 2.38 | 2.57 | 2.13 | 1.31 | 1.21 | 0.738 | 0.8 | 0.686 |
| 0.25 | 2.7 | 1.39 | 2.12 | 1.33 | 1.29 | 0.722 | 0.555 | 0.433 | 0.225 | 0.25 | 0.205 |
| 0.30 | 1.16 | 0.562 | 0.879 | 0.675 | 0.587 | 0.288 | 0.216 | 0.151 | 0.0692 | 0.0782 | 0.0625 |
| 0.35 | 0.537 | 0.277 | 0.41 | 0.324 | 0.26 | 0.13 | 0.0865 | 0.0596 | 0.0249 | 0.0278 | 0.0229 |
| 0.40 | 0.332 | 0.175 | 0.214 | 0.159 | 0.126 | 0.0682 | 0.042 | 0.0336 | 0.0136 | 0.0141 | 0.0127 |
| 0.45 | 0.305 | 0.138 | 0.131 | 0.0911 | 0.0806 | 0.0455 | 0.0309 | 0.0302 | 0.0117 | 0.0106 | 0.0102 |
| 0.50 | 0.366 | 0.127 | 0.107 | 0.0773 | 0.0835 | 0.041 | 0.0328 | 0.0356 | 0.0135 | 0.0101 | 0.01 |
| 0.55 | 0.494 | 0.137 | 0.126 | 0.103 | 0.124 | 0.0467 | 0.0418 | 0.0465 | 0.0192 | 0.0108 | 0.0116 |
| 0.60 | 0.699 | 0.174 | 0.193 | 0.172 | 0.211 | 0.0607 | 0.0572 | 0.0633 | 0.0336 | 0.0144 | 0.0181 |
| 0.65 | 0.998 | 0.276 | 0.336 | 0.313 | 0.377 | 0.0897 | 0.085 | 0.0942 | 0.0705 | 0.0282 | 0.0406 |
| 0.70 | 1.4 | 0.562 | 0.603 | 0.577 | 0.67 | 0.159 | 0.148 | 0.166 | 0.165 | 0.0785 | 0.114 |
| 0.75 | 1.83 | 1.39 | 1.05 | 1.02 | 1.13 | 0.365 | 0.335 | 0.382 | 0.428 | 0.25 | 0.33 |
| 0.80 | 2.33 | 3.67 | 1.64 | 1.62 | 1.71 | 1.13 | 1.04 | 1.19 | 1.29 | 0.8 | 0.913 |
| 0.85 | 5.65 | 9 | 2.34 | 2.3 | 2.48 | 4.01 | 3.76 | 4.15 | 4.78 | 2.26 | 2.16 |

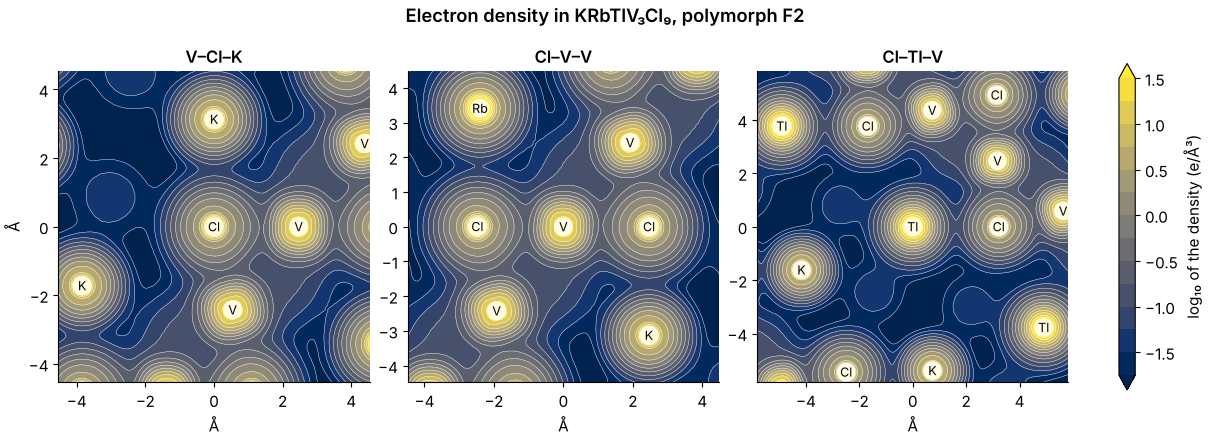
Ordering F2-648 (Pm). The density of all electrons in planes through V–Cl–K, Cl–V–V and Cl–Tl–V, with contours a quarter of a decade apart. Atoms within 0.35 Å of a plane are labelled.

The electron localisation function, ELF, is near 1 where electrons pair, 0.5 in a uniform gas, and near 0 between closed shells. It was found from the smooth valence orbitals, as the mean of the two spins', on a grid of 40×42×216 points, so it is only qualitative near a nucleus, and means nothing inside the cores. These are its values along the same lines.

| Share | V–Cl | V–V | Tl–Cl | Rb–Cl | K–Cl | Tl–V | Rb–V | K–V | K–Tl | K–K | K–Rb |
| --- | --- | --- | --- | --- | --- | --- | --- | --- | --- | --- | --- |
| 0.25 | 0.59 | 0.61 | 0.28 | 0.89 | 0.86 | 0.41 | 0.83 | 0.74 | 0.62 | 0.65 | 0.59 |
| 0.30 | 0.37 | 0.34 | 0.39 | 0.84 | 0.78 | 0.36 | 0.60 | 0.36 | 0.19 | 0.23 | 0.15 |
| 0.35 | 0.13 | 0.19 | 0.37 | 0.68 | 0.48 | 0.23 | 0.18 | 0.05 | 0.02 | 0.02 | 0.01 |
| 0.40 | 0.06 | 0.12 | 0.25 | 0.28 | 0.11 | 0.09 | 0.02 | 0.01 | 0.01 | 0.01 | 0.01 |
| 0.45 | 0.13 | 0.09 | 0.12 | 0.05 | 0.03 | 0.03 | 0.01 | 0.01 | 0.01 | 0.00 | 0.00 |
| 0.50 | 0.40 | 0.08 | 0.07 | 0.04 | 0.05 | 0.03 | 0.02 | 0.03 | 0.01 | 0.00 | 0.00 |
| 0.55 | 0.71 | 0.09 | 0.15 | 0.15 | 0.28 | 0.04 | 0.04 | 0.04 | 0.02 | 0.00 | 0.01 |
| 0.60 | 0.84 | 0.11 | 0.45 | 0.51 | 0.64 | 0.06 | 0.06 | 0.07 | 0.07 | 0.01 | 0.01 |
| 0.65 | 0.87 | 0.19 | 0.72 | 0.76 | 0.80 | 0.10 | 0.10 | 0.10 | 0.22 | 0.02 | 0.09 |
| 0.70 | 0.87 | 0.34 | 0.83 | 0.84 | 0.85 | 0.16 | 0.15 | 0.16 | 0.35 | 0.22 | 0.46 |
| 0.75 | 0.84 | 0.62 | 0.87 | 0.87 | 0.87 | 0.28 | 0.27 | 0.29 | 0.41 | 0.65 | 0.77 |

| Pair | Mean ELF where the density is least |
| --- | --- |
| V–Cl | 0.09 |
| V–V | 0.08 |
| Tl–Cl | 0.05 |
| Rb–Cl | 0.02 |
| K–Cl | 0.02 |
| Tl–V | 0.02 |
| Rb–V | 0.01 |
| K–V | 0.01 |
| K–Tl | 0.01 |
| K–K | 0.00 |
| K–Rb | 0.00 |

Its maxima above 0.6 that lie over 0.45 Å from every nucleus mark bonding pairs, lone pairs, or the closed outer shell of an anion or a cation. One this close to a heavy atom can lie inside its core. In a void with almost no density the function is unreliable. Those over 0.5 Å beyond the nearest atom's covalent radius aren't listed. This is the highest beside each site.

| Nearest site | ELF | Fractional position | Distance (Å) | Next nearest | Its distance (Å) |
| --- | --- | --- | --- | --- | --- |
| Cl21 | 0.90 | 0.675 0.571 0.449 | 0.79 | K3 | 2.73 |
| Cl19 | 0.90 | 0.675 0.095 0.449 | 0.79 | K3 | 2.73 |
| Cl27 | 0.90 | 0.150 0.571 0.120 | 0.78 | Rb3 | 2.81 |
| Cl25 | 0.90 | 0.150 0.095 0.120 | 0.79 | Rb3 | 2.81 |
| Cl20 | 0.90 | 0.775 0.595 0.051 | 0.81 | Rb4 | 2.79 |
| Cl22 | 0.90 | 0.775 0.071 0.051 | 0.81 | Rb4 | 2.79 |
| Cl9 | 0.90 | 0.450 0.071 0.616 | 0.79 | K1 | 2.79 |
| Cl29 | 0.90 | 0.650 0.429 0.102 | 0.80 | Rb4 | 2.83 |
| Cl7 | 0.90 | 0.450 0.595 0.616 | 0.79 | K1 | 2.79 |
| Cl6 | 0.90 | 0.625 0.238 0.565 | 0.76 | K1 | 2.84 |
| Cl36 | 0.90 | 0.850 0.738 0.403 | 0.82 | Cl21 | 2.82 |
| Cl30 | 0.90 | 0.100 0.238 0.236 | 0.76 | V10 | 2.86 |
| Cl5 | 0.90 | 0.825 0.929 0.931 | 0.82 | Rb2 | 2.86 |
| Cl28 | 0.90 | 0.625 0.667 0.185 | 0.78 | Rb4 | 2.76 |
| Cl26 | 0.90 | 0.625 0.000 0.185 | 0.78 | Rb4 | 2.76 |
| Cl35 | 0.90 | 0.400 0.929 0.269 | 0.76 | V12 | 2.83 |
| Cl10 | 0.90 | 0.925 0.167 0.681 | 0.80 | Rb1 | 2.70 |
| Cl8 | 0.90 | 0.925 0.595 0.718 | 0.82 | Tl2 | 2.71 |
| Cl31 | 0.90 | 0.900 0.500 0.319 | 0.77 | K3 | 2.75 |
| Cl33 | 0.90 | 0.875 0.167 0.319 | 0.78 | K3 | 2.72 |
| Cl3 | 0.90 | 0.325 0.071 0.949 | 0.79 | Tl4 | 2.77 |
| Cl1 | 0.90 | 0.325 0.595 0.949 | 0.79 | Tl4 | 2.77 |
| Cl24 | 0.90 | 0.275 0.738 0.065 | 0.74 | V2 | 2.81 |
| Cl16 | 0.90 | 0.000 0.667 0.847 | 0.76 | Tl2 | 2.72 |
| Cl13 | 0.90 | 0.525 0.095 0.782 | 0.77 | Tl1 | 2.74 |
| Cl15 | 0.90 | 0.525 0.571 0.782 | 0.77 | Tl1 | 2.73 |
| Cl11 | 0.90 | 0.975 0.929 0.597 | 0.82 | Cl2 | 2.85 |
| Cl14 | 0.90 | 0.000 0.000 0.847 | 0.76 | Tl2 | 2.72 |
| Cl12 | 0.90 | 0.425 0.738 0.731 | 0.76 | V4 | 2.78 |
| Cl32 | 0.90 | 0.350 0.595 0.384 | 0.80 | Tl3 | 2.74 |
| Cl17 | 0.90 | 0.025 0.429 0.764 | 0.81 | Cl8 | 2.80 |
| Cl18 | 0.90 | 0.475 0.238 0.898 | 0.77 | Tl4 | 2.85 |
| Cl34 | 0.90 | 0.350 0.071 0.384 | 0.80 | Tl3 | 2.73 |
| Cl4 | 0.90 | 0.150 0.667 0.514 | 0.76 | Tl3 | 2.71 |
| Cl2 | 0.90 | 0.150 0.000 0.514 | 0.77 | Tl3 | 2.71 |
| Cl23 | 0.90 | 0.175 0.429 0.431 | 0.81 | Cl32 | 2.85 |
| Rb2 | 0.90 | 0.925 0.357 0.963 | 0.75 | Cl20 | 2.88 |
| Rb3 | 0.90 | 0.150 0.333 0.042 | 0.77 | Cl20 | 2.94 |
| Rb1 | 0.90 | 0.075 0.310 0.630 | 0.74 | Cl9 | 2.85 |
| Rb4 | 0.90 | 0.625 0.738 0.111 | 0.76 | Cl29 | 2.80 |
| K1 | 0.88 | 0.525 0.833 0.537 | 0.68 | Cl2 | 2.97 |
| K2 | 0.88 | 0.100 0.905 0.222 | 0.69 | Cl35 | 2.86 |
| K4 | 0.88 | 0.375 0.357 0.287 | 0.69 | Cl30 | 2.84 |
| K3 | 0.88 | 0.900 0.333 0.384 | 0.70 | Cl23 | 2.81 |
| V3 | 0.83 | 0.100 0.833 0.667 | 0.54 | Cl8 | 2.18 |
| V4 | 0.83 | 0.600 0.833 0.667 | 0.54 | Cl12 | 2.17 |
| V7 | 0.83 | 0.375 0.333 0.514 | 0.54 | Cl6 | 2.21 |
| V8 | 0.83 | 0.925 0.333 0.514 | 0.53 | Cl6 | 2.21 |
| V9 | 0.83 | 0.850 0.333 0.185 | 0.54 | Cl30 | 2.20 |
| V5 | 0.83 | 0.175 0.333 0.833 | 0.52 | Cl16 | 2.17 |
| V10 | 0.83 | 0.400 0.333 0.185 | 0.55 | Cl30 | 2.21 |
| V6 | 0.83 | 0.675 0.333 0.833 | 0.52 | Cl18 | 2.14 |
| V2 | 0.83 | 0.525 0.833 0.986 | 0.50 | Cl3 | 2.23 |
| V1 | 0.83 | 0.075 0.833 0.986 | 0.50 | Cl3 | 2.23 |
| V12 | 0.83 | 0.100 0.833 0.319 | 0.56 | Cl33 | 2.20 |
| V11 | 0.83 | 0.650 0.833 0.319 | 0.52 | Cl35 | 2.19 |

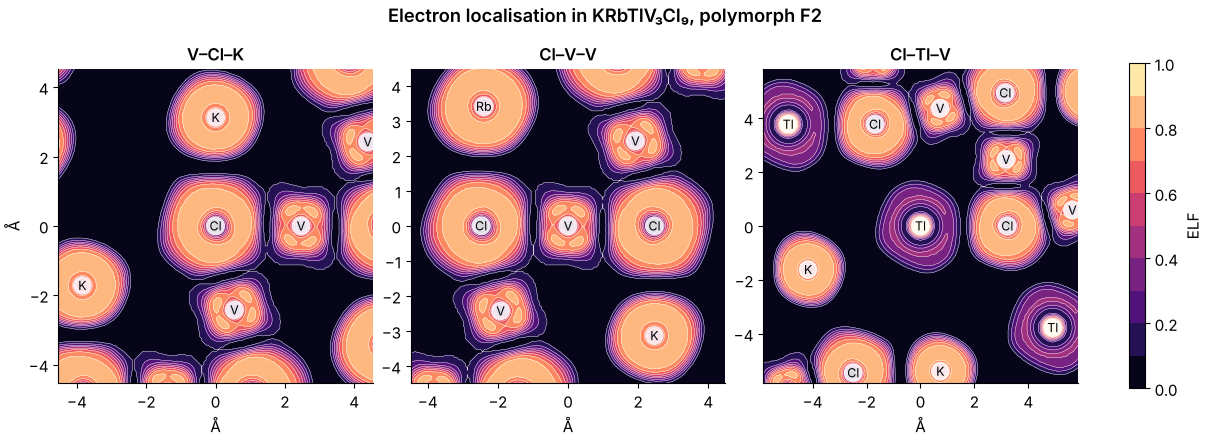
Ordering F2-648 (Pm). The electron localisation function of the valence electrons in planes through V–Cl–K, Cl–V–V and Cl–Tl–V. Atoms within 0.35 Å of a plane are labelled, and values inside their cores mean nothing. Any specks or ragged edges where the density is low are numerical noise.

VASP averages an electron's electrostatic energy in the smooth density over a small sphere round each nucleus. Between atoms of one element, a lower energy tends to bind the core electrons more tightly. It isn't a core level, which also feels exchange and correlation, and the true shape of the atom's own shells inside its sphere. So calculated core levels can split by more or less. These are VASP's values in eV, with the atoms in order of atomic number.

```
 average (electrostatic) potential at core
       1-150.5654       2-150.5764       3-150.5659       4-150.5768       5-150.5632
       6-150.5668       7-150.6052       8-150.6382       9-150.6034      10-150.6381
      11-150.5882      12-150.6437      13-150.6732      14-150.6332      15-150.6733
      16-150.6324      17-150.6510      18-150.6360      19-150.5812      20-150.5385
      21-150.5814      22-150.5380      23-150.6023      24-150.5652      25-150.5796
      26-150.5765      27-150.5808      28-150.5763      29-150.5921      30-150.5694
      31-150.5777      32-150.6018      33-150.5782      34-150.6022      35-150.5716
      36-150.5973      37 -83.3021      38 -83.1924      39 -83.2682      40 -83.1905
      41-101.1764      42-101.1744      43-101.2745      44-101.2468      45-101.2574
      46-101.2676      47-101.1945      48-101.2213      49-101.2185      50-101.2382
      51-101.1918      52-101.2392      53 -57.6862      54 -57.6674      55 -57.7976
      56 -57.7999      57 -55.7752      58 -55.7442      59 -55.7215      60 -55.7828
```

| Site | Energy at the core (eV) | Below the element's mean (eV) | Madelung potential of the Bader charges (V) | Of the nominal charges (V) |
| --- | --- | --- | --- | --- |
| K1 | -83.302 | +0.06 | -6.91 | -8.33 |
| Rb1 | -57.686 | -0.05 | -6.75 | -8.21 |
| K2 | -83.192 | -0.05 | -7.04 | -8.45 |
| K3 | -83.268 | +0.03 | -6.98 | -8.37 |
| K4 | -83.191 | -0.05 | -7.03 | -8.50 |
| Rb2 | -57.667 | -0.07 | -6.90 | -8.06 |
| Rb3 | -57.798 | +0.06 | -6.79 | -7.93 |
| Rb4 | -57.800 | +0.06 | -6.78 | -8.00 |
| Tl1 | -55.775 | +0.02 | -6.48 | -8.19 |
| Tl2 | -55.744 | -0.01 | -6.57 | -8.22 |
| Tl3 | -55.721 | -0.03 | -6.51 | -8.32 |
| Tl4 | -55.783 | +0.03 | -6.59 | -8.15 |
| V1 | -101.176 | -0.05 | -11.37 | -15.40 |
| V2 | -101.174 | -0.05 | -11.44 | -15.46 |
| V3 | -101.275 | +0.05 | -11.24 | -15.56 |
| V4 | -101.247 | +0.02 | -11.26 | -15.59 |
| V5 | -101.257 | +0.03 | -11.34 | -15.51 |
| V6 | -101.268 | +0.04 | -11.31 | -15.49 |
| V7 | -101.195 | -0.03 | -11.29 | -15.64 |
| V8 | -101.221 | 0.00 | -11.34 | -15.69 |
| V9 | -101.219 | -0.01 | -11.32 | -15.55 |
| V10 | -101.238 | +0.01 | -11.37 | -15.59 |
| V11 | -101.192 | -0.03 | -11.32 | -15.71 |
| V12 | -101.239 | +0.01 | -11.41 | -15.75 |
| Cl1 | -150.565 | -0.03 | +7.01 | +9.70 |
| Cl2 | -150.576 | -0.02 | +7.12 | +9.50 |
| Cl3 | -150.566 | -0.03 | +7.01 | +9.71 |
| Cl4 | -150.577 | -0.02 | +7.12 | +9.50 |
| Cl5 | -150.563 | -0.03 | +6.96 | +9.73 |
| Cl6 | -150.567 | -0.03 | +7.27 | +9.55 |
| Cl7 | -150.605 | +0.01 | +7.20 | +9.59 |
| Cl8 | -150.638 | +0.04 | +7.05 | +9.65 |
| Cl9 | -150.603 | +0.01 | +7.19 | +9.59 |
| Cl10 | -150.638 | +0.04 | +7.04 | +9.65 |
| Cl11 | -150.588 | -0.01 | +7.30 | +9.58 |
| Cl12 | -150.644 | +0.05 | +6.89 | +9.65 |
| Cl13 | -150.673 | +0.08 | +6.88 | +9.68 |
| Cl14 | -150.633 | +0.04 | +6.93 | +9.69 |
| Cl15 | -150.673 | +0.08 | +6.88 | +9.68 |
| Cl16 | -150.632 | +0.04 | +6.93 | +9.69 |
| Cl17 | -150.651 | +0.06 | +6.88 | +9.68 |
| Cl18 | -150.636 | +0.04 | +6.99 | +9.74 |
| Cl19 | -150.581 | -0.01 | +7.09 | +9.53 |
| Cl20 | -150.538 | -0.06 | +7.12 | +9.69 |
| Cl21 | -150.581 | -0.01 | +7.09 | +9.53 |
| Cl22 | -150.538 | -0.06 | +7.12 | +9.69 |
| Cl23 | -150.602 | +0.01 | +7.03 | +9.54 |
| Cl24 | -150.565 | -0.03 | +7.17 | +9.73 |
| Cl25 | -150.580 | -0.02 | +7.17 | +9.60 |
| Cl26 | -150.577 | -0.02 | +7.19 | +9.56 |
| Cl27 | -150.581 | -0.01 | +7.17 | +9.61 |
| Cl28 | -150.576 | -0.02 | +7.19 | +9.56 |
| Cl29 | -150.592 | 0.00 | +7.20 | +9.70 |
| Cl30 | -150.569 | -0.03 | +7.16 | +9.53 |
| Cl31 | -150.578 | -0.02 | +7.18 | +9.46 |
| Cl32 | -150.602 | +0.01 | +7.09 | +9.47 |
| Cl33 | -150.578 | -0.02 | +7.19 | +9.46 |
| Cl34 | -150.602 | +0.01 | +7.09 | +9.47 |
| Cl35 | -150.572 | -0.02 | +7.17 | +9.49 |
| Cl36 | -150.597 | 0.00 | +7.02 | +9.50 |

The Madelung potentials are Ewald sums over point charges at the other nuclei. A higher one binds electrons more tightly, but it leaves out the atom's own charge and the shapes of its neighbours, so it need not follow small shifts. Their energy, E = ½ Σ qV, is -3.78 eV per atom with the Bader charges and -6.82 with the nominal ones.

### Ordering F2-1593 (P1)

The cell has 60 atoms, and these vectors in Å, which fix the axes x, y and z and all fractional coordinates: a₁ = (6.1792, -0.0043, -0.0029); a₂ = (0.0024, 6.8927, -0.0018); a₃ = (3.0306, -0.0046, 35.1385). The density is that of r²SCAN+rVV10 in VASP at 600 eV, on a 3×3×1 mesh of k-points, and is tabulated on a grid of 90×100×512 points. A Hubbard U − J of 1 eV on the d shell of V is added, as calculated in VASP for this composition, chosen within the range tried to match HSE06's moment, and the structure is kept as it was relaxed, without a U and with the relaxation's own spins. The spins are parallel, as in the relaxation, which need not be the lowest order.

```
       N       E                     dE             d eps       ncg     rms          rms(c)
DAV:   1    -0.808064860233E+03   -0.80806E+03   -0.28000E-03  9870   0.191E-01    0.618E-01
DAV:   2    -0.808064887348E+03   -0.27115E-04   -0.38072E-04  7650   0.126E-01    0.557E-01
DAV:   3    -0.808064879560E+03    0.77879E-05   -0.11365E-04  6075   0.653E-02    0.307E-01
DAV:   4    -0.808064876737E+03    0.28231E-05   -0.50429E-05  5610   0.647E-02    0.236E-01
DAV:   5    -0.808064888226E+03   -0.11489E-04   -0.23966E-04  5895   0.759E-02
   1 F= -.80806489E+03 E0= -.80806489E+03  d E =-.168301E-51  mag=    36.0000
```

This is critic2's table, with the atoms in order of atomic number. Volumes are in bohr³, each of 0.14818 Å³. The last column has the valence electrons in each basin, and the columns cp, ncp and mult, which label the sites, aren't used. Nor are Pop and Lap, the sums of the whole density and its Laplacian, which the cusps spoil.

```
* Integrated atomic properties
# Integrable properties 1 to 4
# Id   cp   ncp   Name  Z   mult     Volume            Pop             Lap          electrons
  1    1    1      Cl   17  --   2.03580837E+02  1.71269322E+01  6.56343721E-02  7.76541497E+00
  2    2    2      Cl   17  --   1.99438689E+02  1.78719506E+01 -6.49629709E-02  7.76310220E+00
  3    3    3      Cl   17  --   2.03192860E+02  1.75720030E+01 -1.23296140E-02  7.76527740E+00
  4    4    4      Cl   17  --   1.99247221E+02  1.72756145E+01 -1.96053675E-02  7.76308041E+00
  5    5    5      Cl   17  --   2.00303250E+02  2.06752347E+01 -8.16491440E-01  7.76325257E+00
  6    6    6      Cl   17  --   1.99114283E+02  1.82135510E+01 -9.47429968E-02  7.76120610E+00
  7    7    7      Cl   17  --   1.97419170E+02  1.79028090E+01  1.66850859E-01  7.75601667E+00
  8    8    8      Cl   17  --   1.94621520E+02  1.76507791E+01 -7.66193173E-02  7.75470981E+00
  9    9    9      Cl   17  --   1.97169759E+02  1.74046354E+01  9.22304683E-02  7.75584820E+00
  10   10   10     Cl   17  --   1.94344639E+02  1.82737614E+01 -4.50184993E-02  7.75457072E+00
  11   11   11     Cl   17  --   1.98812301E+02  1.91031091E+01 -1.12953501E-01  7.76078492E+00
  12   12   12     Cl   17  --   1.92218906E+02  1.72059120E+01 -1.51584184E-02  7.74777462E+00
  13   13   13     Cl   17  --   1.95771435E+02  1.76248370E+01 -8.69016051E-04  7.75580621E+00
  14   14   14     Cl   17  --   2.01942079E+02  1.96076577E+01 -7.78739435E-02  7.76438278E+00
  15   15   15     Cl   17  --   1.95702348E+02  1.74329218E+01  1.27398163E-02  7.75519451E+00
  16   16   16     Cl   17  --   2.02102957E+02  1.76914906E+01 -6.16983302E-02  7.76446315E+00
  17   17   17     Cl   17  --   1.92984234E+02  1.76425506E+01 -4.05551853E-02  7.74865288E+00
  18   18   18     Cl   17  --   1.99655379E+02  1.77020059E+01  1.66169781E-01  7.76260482E+00
  19   19   19     Cl   17  --   1.94772920E+02  2.00664828E+01  2.08751767E-01  7.75544869E+00
  20   20   20     Cl   17  --   1.98164768E+02  1.72942780E+01  4.00603771E-01  7.75599756E+00
  21   21   21     Cl   17  --   1.94642873E+02  1.76982699E+01  7.41692904E-02  7.75540800E+00
  22   22   22     Cl   17  --   1.98516722E+02  1.77307680E+01  1.39169406E-01  7.75693754E+00
  23   23   23     Cl   17  --   1.90907451E+02  1.73024184E+01  3.79985286E-01  7.75158929E+00
  24   24   24     Cl   17  --   1.92657892E+02  1.71939463E+01 -2.07025051E-01  7.74943311E+00
  25   25   25     Cl   17  --   1.88944266E+02  1.77598274E+01 -1.29013910E-01  7.74564286E+00
  26   26   26     Cl   17  --   1.89073085E+02  1.82302952E+01 -1.97632772E-01  7.74682335E+00
  27   27   27     Cl   17  --   1.89294940E+02  1.73808936E+01 -8.89117525E-02  7.74592610E+00
  28   28   28     Cl   17  --   1.89234549E+02  1.75887884E+01 -4.72591059E-02  7.74679894E+00
  29   29   29     Cl   17  --   1.91748671E+02  1.75200720E+01 -8.42907149E-01  7.74689829E+00
  30   30   30     Cl   17  --   1.90306395E+02  1.72726779E+01 -2.71622638E-01  7.74646011E+00
  31   31   31     Cl   17  --   1.91741945E+02  1.73832367E+01  2.34268857E-01  7.74734246E+00
  32   32   32     Cl   17  --   1.92426672E+02  1.87721507E+01  2.82592581E-02  7.75493999E+00
  33   33   33     Cl   17  --   1.91863951E+02  1.71603063E+01  1.94630508E-01  7.74730785E+00
  34   34   34     Cl   17  --   1.92582322E+02  1.78317748E+01  2.48915695E-02  7.75496776E+00
  35   35   35     Cl   17  --   1.90977373E+02  1.71884294E+01  1.06925914E-01  7.75219870E+00
  36   36   36     Cl   17  --   1.89894454E+02  1.78840514E+01  2.38763660E-01  7.74628322E+00
  37   37   37     K    19  --   1.51548961E+02  1.72639620E+01 -1.11469402E-01  8.10940286E+00
  38   38   38     K    19  --   1.50179330E+02  1.75485723E+01 -8.44688715E-02  8.11050516E+00
  39   39   39     K    19  --   1.52401021E+02  1.75651617E+01 -2.53790619E-01  8.10886450E+00
  40   40   40     K    19  --   1.49922849E+02  1.83571980E+01  3.78256899E-01  8.11169211E+00
  41   41   41     V    23  --   7.41480000E+01  2.15777091E+01  3.08279633E-02  1.15966669E+01
  42   42   42     V    23  --   7.50010393E+01  2.15156253E+01  4.24726405E-01  1.15911571E+01
  43   43   43     V    23  --   7.41617632E+01  2.17951314E+01 -1.86544573E-01  1.15949284E+01
  44   44   44     V    23  --   7.46583402E+01  2.15751425E+01  1.80392080E-01  1.15922137E+01
  45   45   45     V    23  --   7.48031042E+01  2.07115903E+01 -1.01625226E-02  1.15925372E+01
  46   46   46     V    23  --   7.41944996E+01  2.06089041E+01 -5.52986903E-02  1.15957028E+01
  47   47   47     V    23  --   7.46617904E+01  2.07298781E+01 -9.57001803E-03  1.15949456E+01
  48   48   48     V    23  --   7.44582816E+01  2.05696802E+01  7.99206580E-02  1.15928645E+01
  49   49   49     V    23  --   7.41918815E+01  2.06855224E+01  7.21399001E-02  1.15922513E+01
  50   50   50     V    23  --   7.44624258E+01  2.08484760E+01 -1.08414339E-01  1.15931649E+01
  51   51   51     V    23  --   7.43124099E+01  2.06730987E+01 -4.61011552E-02  1.15934155E+01
  52   52   52     V    23  --   7.45293109E+01  2.07416698E+01 -4.43131531E-01  1.15924479E+01
  53   53   53     Rb   37  --   1.83005536E+02  3.46711420E+01  2.56340241E-02  8.12257857E+00
  54   54   54     Rb   37  --   1.85819500E+02  3.51414441E+01 -2.01222564E-01  8.11784390E+00
  55   55   55     Rb   37  --   1.85533675E+02  3.49477965E+01 -1.92123267E-01  8.11746433E+00
  56   56   56     Rb   37  --   1.83940943E+02  3.51367159E+01  3.58083931E-01  8.12121123E+00
  57   57   57     Tl   81  --   2.06467951E+02  7.59363913E+01  3.38781912E-01  1.42017082E+01
  58   58   58     Tl   81  --   2.12661484E+02  7.95819220E+01 -1.25971932E-01  1.41926704E+01
  59   59   59     Tl   81  --   2.12523856E+02  7.79860339E+01 -1.32234076E-01  1.41945505E+01
  60   60   60     Tl   81  --   2.06834038E+02  8.22855949E+01  7.60946184E-01  1.42006690E+01
------------------------------------------------------------------------------------------------
  Sum                            1.00997951E+04  1.42169079E+03 -3.96555011E-11  5.40000003E+02
```

critic2 took 20.4 s, reading the grids included, with 16 threads (Intel(R) Xeon(R) Processor).

The basins hold 540.000 of the cell's 540 valence electrons, and fill 1496.63 of its 1496.64 Å³. An atom's charge is the valence count that the calculation gives it, less the electrons N in its basin. Its radius is that of a sphere of the basin's volume.

The moments are sums of VASP's spin density in soft-edged spheres round the atoms, as large as can be without overlapping (radii V 1.12 Å). They miss the spin between the spheres, so they can lie below VASP's projected moments.

| Site | Atoms | Fractional position | Valence | N | Charge (e) | Volume (Å³) | Radius (Å) | Moment in a sphere (μB) |
| --- | --- | --- | --- | --- | --- | --- | --- | --- |
| Rb1 | 1 | 0.399 0.833 0.444 | 9 | 8.123 | +0.877 | 27.12 | 1.86 | 0.00 |
| K1 | 1 | 0.950 0.334 0.386 | 9 | 8.109 | +0.891 | 22.46 | 1.75 | 0.00 |
| K2 | 1 | 0.024 0.834 0.221 | 9 | 8.111 | +0.889 | 22.25 | 1.74 | 0.00 |
| Rb2 | 1 | 0.746 0.833 0.554 | 9 | 8.118 | +0.882 | 27.54 | 1.87 | 0.00 |
| Rb3 | 1 | 0.554 0.333 0.722 | 9 | 8.117 | +0.883 | 27.49 | 1.87 | 0.00 |
| K3 | 1 | 0.117 0.334 0.055 | 9 | 8.109 | +0.891 | 22.58 | 1.75 | 0.00 |
| Rb4 | 1 | 0.567 0.833 0.112 | 9 | 8.121 | +0.879 | 27.26 | 1.87 | 0.00 |
| K4 | 1 | 0.802 0.332 0.945 | 9 | 8.112 | +0.888 | 22.22 | 1.74 | 0.00 |
| Tl1 | 1 | 0.505 0.333 0.278 | 15 | 14.202 | +0.798 | 30.60 | 1.94 | 0.00 |
| Tl2 | 1 | 0.002 0.833 0.780 | 15 | 14.193 | +0.807 | 31.51 | 1.96 | 0.00 |
| Tl3 | 1 | 0.192 0.333 0.611 | 15 | 14.195 | +0.805 | 31.49 | 1.96 | 0.00 |
| Tl4 | 1 | 0.345 0.834 0.889 | 15 | 14.201 | +0.799 | 30.65 | 1.94 | 0.00 |
| V1 | 1 | 0.955 0.833 0.000 | 13 | 11.597 | +1.403 | 10.99 | 1.38 | +2.47 |
| V2 | 1 | 0.456 0.833 0.000 | 13 | 11.591 | +1.409 | 11.11 | 1.38 | +2.48 |
| V3 | 1 | 0.800 0.834 0.332 | 13 | 11.595 | +1.405 | 10.99 | 1.38 | +2.47 |
| V4 | 1 | 0.301 0.834 0.332 | 13 | 11.592 | +1.408 | 11.06 | 1.38 | +2.47 |
| V5 | 1 | 0.725 0.334 0.167 | 13 | 11.592 | +1.408 | 11.08 | 1.38 | +2.48 |
| V6 | 1 | 0.225 0.334 0.167 | 13 | 11.596 | +1.404 | 10.99 | 1.38 | +2.47 |
| V7 | 1 | 0.562 0.333 0.499 | 13 | 11.595 | +1.405 | 11.06 | 1.38 | +2.47 |
| V8 | 1 | 0.062 0.333 0.499 | 13 | 11.593 | +1.407 | 11.03 | 1.38 | +2.47 |
| V9 | 1 | 0.186 0.333 0.835 | 13 | 11.592 | +1.408 | 10.99 | 1.38 | +2.47 |
| V10 | 1 | 0.685 0.333 0.835 | 13 | 11.593 | +1.407 | 11.03 | 1.38 | +2.47 |
| V11 | 1 | 0.369 0.833 0.667 | 13 | 11.593 | +1.407 | 11.01 | 1.38 | +2.47 |
| V12 | 1 | 0.869 0.833 0.667 | 13 | 11.592 | +1.408 | 11.04 | 1.38 | +2.47 |
| Cl1 | 1 | 0.695 0.587 0.026 | 7 | 7.765 | -0.765 | 30.17 | 1.93 | +0.01 |
| Cl2 | 1 | 0.826 0.091 0.470 | 7 | 7.763 | -0.763 | 29.55 | 1.92 | +0.01 |
| Cl3 | 1 | 0.694 0.078 0.027 | 7 | 7.765 | -0.765 | 30.11 | 1.93 | +0.01 |
| Cl4 | 1 | 0.826 0.574 0.470 | 7 | 7.763 | -0.763 | 29.53 | 1.92 | +0.01 |
| Cl5 | 1 | 0.179 0.831 0.055 | 7 | 7.763 | -0.763 | 29.68 | 1.92 | +0.01 |
| Cl6 | 1 | 0.335 0.333 0.443 | 7 | 7.761 | -0.761 | 29.51 | 1.92 | +0.01 |
| Cl7 | 1 | 0.538 0.589 0.359 | 7 | 7.756 | -0.756 | 29.25 | 1.91 | +0.01 |
| Cl8 | 1 | 0.064 0.591 0.304 | 7 | 7.755 | -0.755 | 28.84 | 1.90 | +0.01 |
| Cl9 | 1 | 0.538 0.077 0.360 | 7 | 7.756 | -0.756 | 29.22 | 1.91 | +0.01 |
| Cl10 | 1 | 0.064 0.078 0.304 | 7 | 7.755 | -0.755 | 28.80 | 1.90 | +0.01 |
| Cl11 | 1 | 0.022 0.832 0.387 | 7 | 7.761 | -0.761 | 29.46 | 1.92 | +0.01 |
| Cl12 | 1 | 0.581 0.835 0.277 | 7 | 7.748 | -0.748 | 28.48 | 1.89 | +0.01 |
| Cl13 | 1 | 0.459 0.090 0.195 | 7 | 7.756 | -0.756 | 29.01 | 1.91 | +0.01 |
| Cl14 | 1 | 0.989 0.092 0.139 | 7 | 7.764 | -0.764 | 29.92 | 1.93 | +0.01 |
| Cl15 | 1 | 0.459 0.576 0.195 | 7 | 7.755 | -0.755 | 29.00 | 1.91 | +0.01 |
| Cl16 | 1 | 0.989 0.578 0.139 | 7 | 7.764 | -0.764 | 29.95 | 1.93 | +0.01 |
| Cl17 | 1 | 0.946 0.331 0.222 | 7 | 7.749 | -0.749 | 28.60 | 1.90 | +0.01 |
| Cl18 | 1 | 0.499 0.335 0.111 | 7 | 7.763 | -0.763 | 29.59 | 1.92 | +0.01 |
| Cl19 | 1 | 0.300 0.091 0.527 | 7 | 7.755 | -0.755 | 28.86 | 1.90 | +0.01 |
| Cl20 | 1 | 0.217 0.590 0.972 | 7 | 7.756 | -0.756 | 29.37 | 1.91 | +0.01 |
| Cl21 | 1 | 0.300 0.575 0.527 | 7 | 7.755 | -0.755 | 28.84 | 1.90 | +0.01 |
| Cl22 | 1 | 0.217 0.079 0.973 | 7 | 7.757 | -0.757 | 29.42 | 1.92 | +0.01 |
| Cl23 | 1 | 0.787 0.334 0.554 | 7 | 7.752 | -0.752 | 28.29 | 1.89 | +0.01 |
| Cl24 | 1 | 0.731 0.836 0.944 | 7 | 7.749 | -0.749 | 28.55 | 1.90 | +0.01 |
| Cl25 | 1 | 0.923 0.089 0.862 | 7 | 7.746 | -0.746 | 28.00 | 1.88 | +0.01 |
| Cl26 | 1 | 0.447 0.089 0.807 | 7 | 7.747 | -0.747 | 28.02 | 1.88 | +0.01 |
| Cl27 | 1 | 0.923 0.576 0.863 | 7 | 7.746 | -0.746 | 28.05 | 1.88 | +0.01 |
| Cl28 | 1 | 0.447 0.578 0.807 | 7 | 7.747 | -0.747 | 28.04 | 1.88 | +0.01 |
| Cl29 | 1 | 0.413 0.332 0.890 | 7 | 7.747 | -0.747 | 28.41 | 1.89 | +0.01 |
| Cl30 | 1 | 0.962 0.334 0.780 | 7 | 7.747 | -0.747 | 28.20 | 1.89 | +0.01 |
| Cl31 | 1 | 0.106 0.590 0.695 | 7 | 7.747 | -0.747 | 28.41 | 1.89 | +0.01 |
| Cl32 | 1 | 0.631 0.589 0.639 | 7 | 7.755 | -0.755 | 28.51 | 1.90 | +0.01 |
| Cl33 | 1 | 0.106 0.077 0.695 | 7 | 7.747 | -0.747 | 28.43 | 1.89 | +0.01 |
| Cl34 | 1 | 0.631 0.077 0.639 | 7 | 7.755 | -0.755 | 28.54 | 1.90 | +0.01 |
| Cl35 | 1 | 0.595 0.833 0.722 | 7 | 7.752 | -0.752 | 28.30 | 1.89 | +0.01 |
| Cl36 | 1 | 0.145 0.833 0.612 | 7 | 7.746 | -0.746 | 28.14 | 1.89 | +0.01 |

For an error bar the charges were found again in r²SCAN+U with lighter settings: 500 eV, a 1×1×1 mesh, a grid of 80×90×432 points and no rVV10.

```
* Integrated atomic properties
# Integrable properties 1 to 4
# Id   cp   ncp   Name  Z   mult     Volume            Pop             Lap          electrons
  1    1    1      Cl   17  --   2.03692789E+02  1.70585801E+01  4.19171319E-01  7.77377162E+00
  2    2    2      Cl   17  --   1.99534332E+02  1.86640289E+01  1.48350707E-01  7.77111546E+00
  3    3    3      Cl   17  --   2.03291510E+02  1.74712457E+01  2.16867587E-01  7.77341386E+00
  4    4    4      Cl   17  --   1.99348234E+02  1.83636773E+01  1.11879116E-02  7.77115474E+00
  5    5    5      Cl   17  --   2.00010915E+02  1.71749568E+01 -7.63918835E-02  7.77029297E+00
  6    6    6      Cl   17  --   1.98918796E+02  1.74998708E+01  3.66959085E+00  7.77071093E+00
  7    7    7      Cl   17  --   1.97382173E+02  1.86173469E+01 -7.91987843E-01  7.76667856E+00
  8    8    8      Cl   17  --   1.94679254E+02  1.78194501E+01 -5.54150736E-02  7.76244493E+00
  9    9    9      Cl   17  --   1.97131259E+02  1.76738737E+01 -8.41301490E-01  7.76631866E+00
  10   10   10     Cl   17  --   1.94425577E+02  1.75085676E+01  2.95692028E-01  7.76250787E+00
  11   11   11     Cl   17  --   1.98444370E+02  1.95914232E+01 -2.06790625E+00  7.76657161E+00
  12   12   12     Cl   17  --   1.91662002E+02  1.70141333E+01  9.96258222E-01  7.73243155E+00
  13   13   13     Cl   17  --   1.95788216E+02  1.88692598E+01 -1.76684831E-01  7.76662774E+00
  14   14   14     Cl   17  --   2.02054407E+02  1.85729685E+01 -3.56050529E-01  7.77258238E+00
  15   15   15     Cl   17  --   1.95712189E+02  1.74642931E+01 -4.43403214E-01  7.76595432E+00
  16   16   16     Cl   17  --   2.02248750E+02  1.88309787E+01  4.86732492E-01  7.77302766E+00
  17   17   17     Cl   17  --   1.92645737E+02  1.76570540E+01 -1.95946988E+00  7.75596915E+00
  18   18   18     Cl   17  --   1.99411637E+02  1.94982818E+01 -2.96552572E-01  7.77157194E+00
  19   19   19     Cl   17  --   1.94812642E+02  1.82073340E+01  9.02893586E-02  7.76572773E+00
  20   20   20     Cl   17  --   1.98201775E+02  1.78950813E+01 -1.25267400E-01  7.76688105E+00
  21   21   21     Cl   17  --   1.94695931E+02  1.79618017E+01  1.45577589E-01  7.76578455E+00
  22   22   22     Cl   17  --   1.98597322E+02  1.79986417E+01  2.05995990E-01  7.76808538E+00
  23   23   23     Cl   17  --   1.90676646E+02  1.90023710E+01  6.81246447E-01  7.76162480E+00
  24   24   24     Cl   17  --   1.92333972E+02  1.75920633E+01 -2.17997454E-01  7.75688819E+00
  25   25   25     Cl   17  --   1.88887913E+02  1.74969768E+01  1.29194458E-01  7.75606574E+00
  26   26   26     Cl   17  --   1.89025158E+02  1.74681626E+01 -1.12808941E-01  7.75630676E+00
  27   27   27     Cl   17  --   1.89246889E+02  1.75394981E+01 -3.85284445E-02  7.75625297E+00
  28   28   28     Cl   17  --   1.89209520E+02  1.79673751E+01 -7.11033459E-02  7.75661368E+00
  29   29   29     Cl   17  --   1.91064390E+02  1.77228753E+01 -3.69532098E-01  7.72930775E+00
  30   30   30     Cl   17  --   1.89509171E+02  1.95499980E+01  2.79857861E+00  7.72694465E+00
  31   31   31     Cl   17  --   1.91642764E+02  1.77220720E+01  4.21090290E-01  7.76006693E+00
  32   32   32     Cl   17  --   1.92454346E+02  1.78140422E+01 -5.65674834E-03  7.76169567E+00
  33   33   33     Cl   17  --   1.91774039E+02  1.77048022E+01  3.81912936E-01  7.76017384E+00
  34   34   34     Cl   17  --   1.92621867E+02  1.77469133E+01 -9.10389988E-02  7.76184109E+00
  35   35   35     Cl   17  --   1.90664334E+02  1.79424076E+01  6.78820053E-01  7.76084779E+00
  36   36   36     Cl   17  --   1.89219451E+02  1.73929679E+01  2.43432415E+00  7.72841137E+00
  37   37   37     K    19  --   1.51525970E+02  1.91619171E+01  1.09846429E+00  8.10389841E+00
  38   38   38     K    19  --   1.50191154E+02  1.83008990E+01  6.50940989E-01  8.10472755E+00
  39   39   39     K    19  --   1.52310827E+02  1.73904385E+01  7.06920268E-01  8.10329880E+00
  40   40   40     K    19  --   1.49865083E+02  1.99670349E+01  4.04206433E-01  8.10604601E+00
  41   41   41     V    23  --   7.42780756E+01  2.11766741E+01 -3.42344881E-01  1.15717370E+01
  42   42   42     V    23  --   7.50198204E+01  2.10586546E+01 -6.76503861E-01  1.15777579E+01
  43   43   43     V    23  --   7.41499884E+01  2.20731968E+01  5.14742455E-01  1.15777550E+01
  44   44   44     V    23  --   7.47975669E+01  2.27234817E+01 -5.12045800E-01  1.15704491E+01
  45   45   45     V    23  --   7.48608812E+01  3.83609070E+01  3.50396953E+00  1.15791679E+01
  46   46   46     V    23  --   7.42866926E+01  3.53602555E+01 -2.16606129E+00  1.15709068E+01
  47   47   47     V    23  --   7.48454660E+01  2.16789033E+01 -8.24524645E-01  1.15739316E+01
  48   48   48     V    23  --   7.44227117E+01  2.11204011E+01 -2.63768910E-01  1.15769985E+01
  49   49   49     V    23  --   7.42066146E+01  2.15887962E+01  2.05364452E-01  1.15765025E+01
  50   50   50     V    23  --   7.45170257E+01  2.09074869E+01  4.77895640E-01  1.15695260E+01
  51   51   51     V    23  --   7.44362436E+01  2.13754524E+01 -2.87313816E-01  1.15699520E+01
  52   52   52     V    23  --   7.44925375E+01  2.13320981E+01 -1.26673999E+00  1.15771564E+01
  53   53   53     Rb   37  --   1.82851620E+02  7.36132635E+01 -1.02705898E+00  8.11608538E+00
  54   54   54     Rb   37  --   1.85709828E+02  3.46263548E+01 -2.12677374E-01  8.10989289E+00
  55   55   55     Rb   37  --   1.85372653E+02  3.81589666E+01 -2.21395590E-01  8.10985596E+00
  56   56   56     Rb   37  --   1.83833430E+02  3.45961031E+01 -4.26744333E-01  8.11475593E+00
  57   57   57     Tl   81  --   2.07496555E+02  8.11952676E+01  1.03137032E+00  1.42143324E+01
  58   58   58     Tl   81  --   2.13789633E+02  8.98000929E+01 -4.11614535E+00  1.42086509E+01
  59   59   59     Tl   81  --   2.13687672E+02  8.00963786E+01 -1.68064531E+00  1.42102359E+01
  60   60   60     Tl   81  --   2.07826782E+02  8.02817633E+01 -6.83688260E-01  1.42137137E+01
------------------------------------------------------------------------------------------------
  Sum                            1.00997951E+04  1.52402016E+03 -3.62280206E-11  5.40000001E+02
```

critic2 took 6.8 s, reading the grids included, with 16 threads (AMD EPYC).

Then they were found with those settings in the hybrid HSE06, with no U.

```
       N       E                     dE             d eps       ncg     rms          rms(c)
DAV:   1    -0.391942665115E+03   -0.39194E+03   -0.85972E+00  1860   0.148E+01    0.689E+00
DAV:   2    -0.392055187123E+03   -0.11252E+00   -0.66307E-01  2580   0.393E+00    0.110E+01
DAV:   3    -0.392064929018E+03   -0.97419E-02   -0.83246E-02  2580   0.150E+00    0.854E+00
DAV:   4    -0.392067242710E+03   -0.23137E-02   -0.18364E-02  1590   0.673E-01    0.689E+00
DAV:   5    -0.392066985195E+03    0.25752E-03   -0.90863E-03  1590   0.442E-01    0.523E+00
DAV:   6    -0.392066227358E+03    0.75784E-03   -0.46564E-03  1470   0.326E-01    0.404E+00
DAV:   7    -0.392065643419E+03    0.58394E-03   -0.25685E-03  1350   0.275E-01    0.306E+00
DAV:   8    -0.392065310081E+03    0.33334E-03   -0.19860E-03  1260   0.252E-01    0.232E+00
DAV:   9    -0.392065135862E+03    0.17422E-03   -0.90550E-04  1170   0.236E-01    0.174E+00
DAV:  10    -0.392065082905E+03    0.52956E-04   -0.77251E-04  1110   0.219E-01    0.130E+00
DAV:  11    -0.392065103052E+03   -0.20146E-04   -0.68664E-04   930   0.219E-01    0.977E-01
DAV:  12    -0.392065152708E+03   -0.49657E-04   -0.60514E-04   930   0.196E-01    0.731E-01
DAV:  13    -0.392065206895E+03   -0.54187E-04   -0.49694E-04   930   0.195E-01    0.546E-01
DAV:  14    -0.392065256415E+03   -0.49520E-04   -0.42168E-04   840   0.165E-01
   1 F= -.39206526E+03 E0= -.39206526E+03  d E =-.176012E-41  mag=    24.0000
```

```
* Integrated atomic properties
# Integrable properties 1 to 4
# Id   cp   ncp   Name  Z   mult     Volume            Pop             Lap          electrons
  1    1    1      Cl   17  --   2.03372880E+02  1.70574900E+01  4.02477024E-01  7.77246839E+00
  2    2    2      Cl   17  --   1.99223985E+02  1.86628231E+01  1.32927967E-01  7.76974102E+00
  3    3    3      Cl   17  --   2.02974242E+02  1.74701648E+01  2.14732540E-01  7.77214189E+00
  4    4    4      Cl   17  --   1.99039592E+02  1.83624884E+01 -5.67560613E-03  7.76979349E+00
  5    5    5      Cl   17  --   1.99695007E+02  1.71734815E+01 -7.02840743E-02  7.76864135E+00
  6    6    6      Cl   17  --   1.98613483E+02  1.74985970E+01  3.91536060E+00  7.76925371E+00
  7    7    7      Cl   17  --   1.97194917E+02  1.86183709E+01 -6.86925928E-01  7.76767461E+00
  8    8    8      Cl   17  --   1.94459683E+02  1.78204798E+01 -6.58425219E-02  7.76353357E+00
  9    9    9      Cl   17  --   1.96941266E+02  1.76748540E+01 -7.26816052E-01  7.76727178E+00
  10   10   10     Cl   17  --   1.94208854E+02  1.75096136E+01  2.99295990E-01  7.76357926E+00
  11   11   11     Cl   17  --   1.98141612E+02  1.95900463E+01 -2.30584366E+00  7.76509076E+00
  12   12   12     Cl   17  --   1.91549085E+02  1.70155628E+01  1.10486345E+00  7.73381606E+00
  13   13   13     Cl   17  --   1.95593718E+02  1.88700936E+01 -2.63675244E-01  7.76737029E+00
  14   14   14     Cl   17  --   2.01712382E+02  1.85716482E+01 -3.74065055E-01  7.77109482E+00
  15   15   15     Cl   17  --   1.95521478E+02  1.74652544E+01 -5.38048267E-01  7.76681020E+00
  16   16   16     Cl   17  --   2.01907285E+02  1.88296199E+01  4.92372518E-01  7.77150538E+00
  17   17   17     Cl   17  --   1.92442035E+02  1.76579767E+01 -1.86966239E+00  7.75685989E+00
  18   18   18     Cl   17  --   1.99113908E+02  1.94969541E+01 -2.38684113E-01  7.77007686E+00
  19   19   19     Cl   17  --   1.94605236E+02  1.82082313E+01 -1.07029928E-02  7.76648884E+00
  20   20   20     Cl   17  --   1.97978944E+02  1.78959746E+01 -2.00264696E-01  7.76761875E+00
  21   21   21     Cl   17  --   1.94489929E+02  1.79626828E+01  4.84474570E-02  7.76652629E+00
  22   22   22     Cl   17  --   1.98370999E+02  1.79993578E+01  1.65957779E-01  7.76865323E+00
  23   23   23     Cl   17  --   1.90492034E+02  1.90032987E+01  6.13157379E-01  7.76241759E+00
  24   24   24     Cl   17  --   1.92126206E+02  1.75929953E+01 -2.46933537E-01  7.75772023E+00
  25   25   25     Cl   17  --   1.88788685E+02  1.75002302E+01  1.37189064E-01  7.75933893E+00
  26   26   26     Cl   17  --   1.88922248E+02  1.74714535E+01 -9.92442123E-02  7.75962524E+00
  27   27   27     Cl   17  --   1.89143500E+02  1.75426789E+01 -2.88264142E-02  7.75946771E+00
  28   28   28     Cl   17  --   1.89109385E+02  1.79707007E+01 -5.67670626E-02  7.75996506E+00
  29   29   29     Cl   17  --   1.90975846E+02  1.77248404E+01 -2.06929147E-01  7.73117835E+00
  30   30   30     Cl   17  --   1.89434923E+02  1.95520787E+01  3.03257759E+00  7.72891851E+00
  31   31   31     Cl   17  --   1.91541744E+02  1.77251628E+01  4.13084386E-01  7.76310957E+00
  32   32   32     Cl   17  --   1.92262791E+02  1.78152252E+01 -5.16283999E-03  7.76284114E+00
  33   33   33     Cl   17  --   1.91673544E+02  1.77078947E+01  3.79285713E-01  7.76322240E+00
  34   34   34     Cl   17  --   1.92430843E+02  1.77480943E+01 -8.82551042E-02  7.76298611E+00
  35   35   35     Cl   17  --   1.90475831E+02  1.79433661E+01  6.73585495E-01  7.76176524E+00
  36   36   36     Cl   17  --   1.89144610E+02  1.73948370E+01  2.60283250E+00  7.73019857E+00
  37   37   37     K    19  --   1.52038790E+02  1.91614583E+01  1.07253372E+00  8.10368691E+00
  38   38   38     K    19  --   1.50696362E+02  1.83003592E+01  6.37304523E-01  8.10454217E+00
  39   39   39     K    19  --   1.52835044E+02  1.73898261E+01  6.62626420E-01  8.10302214E+00
  40   40   40     K    19  --   1.50356562E+02  1.99667009E+01  4.71615889E-01  8.10585808E+00
  41   41   41     V    23  --   7.47800282E+01  2.11815665E+01 -3.01142600E-01  1.15759133E+01
  42   42   42     V    23  --   7.55232649E+01  2.10643369E+01 -6.86422638E-01  1.15836860E+01
  43   43   43     V    23  --   7.46828044E+01  2.20805757E+01  4.14827208E-01  1.15849210E+01
  44   44   44     V    23  --   7.52586749E+01  2.27266836E+01 -3.72076943E-01  1.15735281E+01
  45   45   45     V    23  --   7.53690934E+01  3.83679447E+01  2.73167916E+00  1.15852458E+01
  46   46   46     V    23  --   7.47882840E+01  3.53651305E+01 -1.36005451E+00  1.15750334E+01
  47   47   47     V    23  --   7.53272116E+01  2.16826617E+01 -6.94440181E-01  1.15772221E+01
  48   48   48     V    23  --   7.49408572E+01  2.11269661E+01 -3.51460233E-01  1.15835909E+01
  49   49   49     V    23  --   7.46964577E+01  2.15953889E+01  1.18463359E-01  1.15830256E+01
  50   50   50     V    23  --   7.50029872E+01  2.09117829E+01  5.62759616E-01  1.15737848E+01
  51   51   51     V    23  --   7.49127434E+01  2.13795458E+01 -1.94842139E-01  1.15740264E+01
  52   52   52     V    23  --   7.50059897E+01  2.13391212E+01 -1.35473052E+00  1.15840271E+01
  53   53   53     Rb   37  --   1.83198495E+02  7.36135587E+01 -1.08889579E+00  8.11549019E+00
  54   54   54     Rb   37  --   1.86088441E+02  3.46257064E+01 -1.88074530E-01  8.10933621E+00
  55   55   55     Rb   37  --   1.85746056E+02  3.81583969E+01 -2.64247447E-01  8.10948039E+00
  56   56   56     Rb   37  --   1.84172306E+02  3.45954044E+01 -4.77963705E-01  8.11405363E+00
  57   57   57     Tl   81  --   2.06935043E+02  8.11727203E+01  9.05932747E-01  1.41927754E+01
  58   58   58     Tl   81  --   2.13303605E+02  8.97782235E+01 -4.36799181E+00  1.41878212E+01
  59   59   59     Tl   81  --   2.13182829E+02  8.00740059E+01 -1.67289800E+00  1.41888846E+01
  60   60   60     Tl   81  --   2.07280465E+02  8.02593552E+01 -7.42040117E-01  1.41922801E+01
------------------------------------------------------------------------------------------------
  Sum                            1.00997951E+04  1.52402204E+03 -1.85276239E-11  5.40000001E+02
```

The error bar is the root of the sum of the squares of the two changes in each element's mean. It covers the settings and the choice between these two functionals, and not the choice of how to divide space.

| Element | First run (e) | Lighter settings (e) | HSE06 (e) | ± |
| --- | --- | --- | --- | --- |
| Rb | +0.880 | +0.887 | +0.888 | 0.007 |
| K | +0.890 | +0.896 | +0.896 | 0.006 |
| Tl | +0.803 | +0.788 | +0.810 | 0.026 |
| V | +1.406 | +1.426 | +1.421 | 0.020 |
| Cl | -0.755 | -0.761 | -0.762 | 0.006 |

Hirshfeld's rule divides space otherwise. It shares the density at each point among the atoms in proportion to their free, neutral densities, and usually gives smaller charges. Here it was applied to the smooth valence density of the first run.

```
* Integrated atomic properties
# Integrable properties 1 to 4
# Id   cp   ncp   Name  Z   mult     Volume            Pop             Lap          electrons
  1    1    1      Cl   17  --   1.51177730E+02  1.64710193E+01 -1.31894121E+00  7.11735554E+00
  2    2    2      Cl   17  --   1.49531712E+02  1.72172195E+01 -1.33543938E+00  7.11627307E+00
  3    3    3      Cl   17  --   1.51046816E+02  1.69163427E+01 -1.32880165E+00  7.11746927E+00
  4    4    4      Cl   17  --   1.49420426E+02  1.66208716E+01 -1.32457117E+00  7.11624391E+00
  5    5    5      Cl   17  --   1.49763806E+02  2.00207893E+01 -1.37693960E+00  7.11674083E+00
  6    6    6      Cl   17  --   1.49700134E+02  1.75615593E+01 -1.33270502E+00  7.11714641E+00
  7    7    7      Cl   17  --   1.48727966E+02  1.72597578E+01 -1.30428666E+00  7.12035257E+00
  8    8    8      Cl   17  --   1.48058369E+02  1.70160677E+01 -1.27153473E+00  7.12721829E+00
  9    9    9      Cl   17  --   1.48638670E+02  1.67619088E+01 -1.29313885E+00  7.12052348E+00
  10   10   10     Cl   17  --   1.47831483E+02  1.76387441E+01 -1.28181659E+00  7.12677527E+00
  11   11   11     Cl   17  --   1.49158040E+02  1.84518047E+01 -1.34102169E+00  7.11744578E+00
  12   12   12     Cl   17  --   1.46954015E+02  1.65757954E+01 -1.25133344E+00  7.12480067E+00
  13   13   13     Cl   17  --   1.47789524E+02  1.69818586E+01 -1.29691190E+00  7.12026520E+00
  14   14   14     Cl   17  --   1.50240024E+02  1.89508828E+01 -1.36468368E+00  7.11551581E+00
  15   15   15     Cl   17  --   1.47813530E+02  1.67901654E+01 -1.29332666E+00  7.11985856E+00
  16   16   16     Cl   17  --   1.50249074E+02  1.70345914E+01 -1.33385479E+00  7.11547410E+00
  17   17   17     Cl   17  --   1.47333232E+02  1.70096200E+01 -1.26926293E+00  7.12287557E+00
  18   18   18     Cl   17  --   1.49752658E+02  1.70490872E+01 -1.32813424E+00  7.11759619E+00
  19   19   19     Cl   17  --   1.47939597E+02  1.94244160E+01 -1.33992538E+00  7.12076515E+00
  20   20   20     Cl   17  --   1.49098899E+02  1.66507925E+01 -1.28876395E+00  7.11993953E+00
  21   21   21     Cl   17  --   1.47871557E+02  1.70562598E+01 -1.30412631E+00  7.12079073E+00
  22   22   22     Cl   17  --   1.49236908E+02  1.70867500E+01 -1.29887497E+00  7.12038182E+00
  23   23   23     Cl   17  --   1.47050233E+02  1.66730297E+01 -1.26098801E+00  7.12940912E+00
  24   24   24     Cl   17  --   1.47232164E+02  1.65622286E+01 -1.25471399E+00  7.12483816E+00
  25   25   25     Cl   17  --   1.46087819E+02  1.71398174E+01 -1.23946555E+00  7.13237150E+00
  26   26   26     Cl   17  --   1.46586555E+02  1.76138831E+01 -1.24207057E+00  7.13709286E+00
  27   27   27     Cl   17  --   1.46342792E+02  1.67610555E+01 -1.23125191E+00  7.13283441E+00
  28   28   28     Cl   17  --   1.46652618E+02  1.69720714E+01 -1.23175715E+00  7.13676150E+00
  29   29   29     Cl   17  --   1.46953324E+02  1.68929325E+01 -1.25067285E+00  7.12686790E+00
  30   30   30     Cl   17  --   1.46612057E+02  1.66478124E+01 -1.24739124E+00  7.12857265E+00
  31   31   31     Cl   17  --   1.47153271E+02  1.67547187E+01 -1.26140855E+00  7.12573859E+00
  32   32   32     Cl   17  --   1.47941425E+02  1.81448000E+01 -1.27960361E+00  7.13475005E+00
  33   33   33     Cl   17  --   1.47231450E+02  1.65318184E+01 -1.25593162E+00  7.12573764E+00
  34   34   34     Cl   17  --   1.48029856E+02  1.72044408E+01 -1.26456564E+00  7.13479765E+00
  35   35   35     Cl   17  --   1.47351017E+02  1.65629086E+01 -1.24665685E+00  7.13384838E+00
  36   36   36     Cl   17  --   1.46084454E+02  1.72564833E+01 -1.26519108E+00  7.12575589E+00
  37   37   37     K    19  --   2.32946839E+02  1.79214205E+01  1.70287607E+00  8.75972126E+00
  38   38   38     K    19  --   2.30711873E+02  1.82144507E+01  1.72304636E+00  8.76894424E+00
  39   39   39     K    19  --   2.34170439E+02  1.82122427E+01  1.67245866E+00  8.74939193E+00
  40   40   40     K    19  --   2.30418875E+02  1.90252480E+01  1.72820619E+00  8.77239921E+00
  41   41   41     V    23  --   1.48060450E+02  2.29130263E+01  2.34641717E+00  1.29140840E+01
  42   42   42     V    23  --   1.50958012E+02  2.28446507E+01  2.35314328E+00  1.29023903E+01
  43   43   43     V    23  --   1.48279691E+02  2.31346932E+01  2.36528403E+00  1.29164290E+01
  44   44   44     V    23  --   1.48169678E+02  2.29123818E+01  2.37224414E+00  1.29112712E+01
  45   45   45     V    23  --   1.49146647E+02  2.20413004E+01  2.35323976E+00  1.29043185E+01
  46   46   46     V    23  --   1.48388041E+02  2.19422496E+01  2.35148834E+00  1.29111300E+01
  47   47   47     V    23  --   1.47521401E+02  2.20609359E+01  2.34907883E+00  1.29080617E+01
  48   48   48     V    23  --   1.48639534E+02  2.19021278E+01  2.35448741E+00  1.29072634E+01
  49   49   49     V    23  --   1.45198387E+02  2.20404326E+01  2.40663924E+00  1.29283460E+01
  50   50   50     V    23  --   1.47927108E+02  2.21995312E+01  2.40264510E+00  1.29258642E+01
  51   51   51     V    23  --   1.46353670E+02  2.20209130E+01  2.38232123E+00  1.29227484E+01
  52   52   52     V    23  --   1.47790162E+02  2.20873076E+01  2.38399304E+00  1.29197542E+01
  53   53   53     Rb   37  --   2.56776860E+02  3.53141275E+01  1.71937099E+00  8.75991202E+00
  54   54   54     Rb   37  --   2.59166272E+02  3.57993794E+01  1.76654371E+00  8.76902453E+00
  55   55   55     Rb   37  --   2.59628472E+02  3.56204472E+01  1.80583874E+00  8.78273730E+00
  56   56   56     Rb   37  --   2.59264244E+02  3.57780215E+01  1.72101236E+00  8.75710351E+00
  57   57   57     Tl   81  --   2.53164467E+02  7.63516862E+01  1.03541845E+00  1.46190758E+01
  58   58   58     Tl   81  --   2.59845009E+02  7.99932333E+01  1.04058019E+00  1.46052350E+01
  59   59   59     Tl   81  --   2.58858750E+02  7.83868556E+01  1.00604553E+00  1.45972199E+01
  60   60   60     Tl   81  --   2.53767019E+02  8.27098184E+01  1.06768459E+00  1.46263938E+01
------------------------------------------------------------------------------------------------
  Sum                            1.00997951E+04  1.42169079E+03  1.85672588E-10  5.40000003E+02
```

critic2 took 45.0 s, reading the grids included, with 16 threads (Intel(R) Xeon(R) Processor).

| Element | Valence | Mean N | Hirshfeld charge (e) | Bader charge (e) |
| --- | --- | --- | --- | --- |
| Rb | 9 | 8.767 | +0.233 | +0.880 |
| K | 9 | 8.763 | +0.237 | +0.890 |
| Tl | 15 | 14.612 | +0.388 | +0.803 |
| V | 13 | 12.914 | +0.086 | +1.406 |
| Cl | 7 | 7.124 | -0.124 | -0.755 |

The nominal charges are oxidation states that were assumed with the composition, and not calculated, so they need not be this structure's. Against them the mean Bader charges are Rb +0.88 for +1 (88%), K +0.89 for +1 (89%), Tl +0.80 for +1 (80%), V +1.41 for +2 (70%) and Cl -0.75 for -1 (75%).

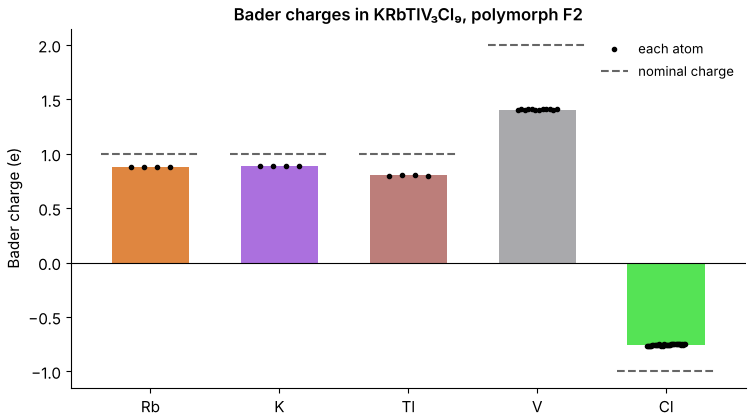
Ordering F2-1593 (P1). The Bader charge of each atom (dots) and each element's mean (bars), with the assumed nominal charges (dashed).

Neighbours are pairs with no third atom in the sphere that they span, and within 1.2 times either atom's nearest distance, with each distance scaled by the two covalent radii. A contact with under a fifth of the density of the densest one between the same elements is left out, as is one whose line dips twice. Along each pair's straight line the density of all electrons was interpolated, and its least value found. That lies close to the bond critical point of an unbent bond. It is low where closed shells touch, and higher where electrons are shared. Its place divides the distance into two radii.

| Pair | Distance (Å) | In the cell | Least density (e/Å³) | First radius (Å) | Second radius (Å) |
| --- | --- | --- | --- | --- | --- |
| V3–Cl12 | 2.462 | 1 | 0.304 | 1.08 | 1.38 |
| V10–Cl29 | 2.463 | 1 | 0.303 | 1.08 | 1.38 |
| V8–Cl6 | 2.467 | 1 | 0.300 | 1.09 | 1.38 |
| V3–Cl11 | 2.468 | 1 | 0.295 | 1.09 | 1.38 |
| V5–Cl17 | 2.469 | 1 | 0.300 | 1.09 | 1.38 |
| V8–Cl23 | 2.469 | 1 | 0.299 | 1.09 | 1.38 |
| V12–Cl35 | 2.469 | 1 | 0.299 | 1.09 | 1.38 |
| V2–Cl24 | 2.470 | 1 | 0.299 | 1.09 | 1.38 |
| V10–Cl30 | 2.471 | 1 | 0.297 | 1.09 | 1.38 |
| V12–Cl36 | 2.472 | 1 | 0.296 | 1.09 | 1.38 |
| V1–Cl20 | 2.473 | 1 | 0.295 | 1.09 | 1.38 |
| V6–Cl18 | 2.473 | 1 | 0.296 | 1.09 | 1.38 |
| V1–Cl22 | 2.474 | 1 | 0.295 | 1.09 | 1.39 |
| V1–Cl1 | 2.475 | 1 | 0.294 | 1.09 | 1.39 |
| V1–Cl3 | 2.475 | 1 | 0.294 | 1.09 | 1.39 |
| V6–Cl15 | 2.475 | 1 | 0.294 | 1.09 | 1.39 |
| V6–Cl13 | 2.475 | 1 | 0.293 | 1.09 | 1.39 |
| V9–Cl27 | 2.475 | 1 | 0.295 | 1.09 | 1.39 |
| V9–Cl25 | 2.475 | 1 | 0.295 | 1.09 | 1.39 |
| V4–Cl10 | 2.476 | 1 | 0.294 | 1.09 | 1.39 |
| V2–Cl5 | 2.477 | 1 | 0.294 | 1.09 | 1.39 |
| V4–Cl8 | 2.477 | 1 | 0.293 | 1.09 | 1.39 |
| V9–Cl26 | 2.477 | 1 | 0.293 | 1.09 | 1.39 |
| V9–Cl28 | 2.477 | 1 | 0.292 | 1.09 | 1.39 |
| V11–Cl32 | 2.477 | 1 | 0.293 | 1.09 | 1.39 |
| V11–Cl34 | 2.477 | 1 | 0.293 | 1.09 | 1.39 |
| V1–Cl5 | 2.478 | 1 | 0.288 | 1.09 | 1.39 |
| V3–Cl9 | 2.478 | 1 | 0.292 | 1.09 | 1.39 |
| V6–Cl16 | 2.478 | 1 | 0.289 | 1.09 | 1.39 |
| V6–Cl14 | 2.478 | 1 | 0.289 | 1.09 | 1.39 |
| V7–Cl2 | 2.478 | 1 | 0.292 | 1.09 | 1.39 |
| V11–Cl33 | 2.478 | 1 | 0.291 | 1.09 | 1.39 |
| V3–Cl7 | 2.479 | 1 | 0.291 | 1.09 | 1.39 |
| V4–Cl11 | 2.479 | 1 | 0.292 | 1.09 | 1.39 |
| V7–Cl4 | 2.479 | 1 | 0.292 | 1.09 | 1.39 |
| V11–Cl36 | 2.479 | 1 | 0.287 | 1.09 | 1.39 |
| V11–Cl31 | 2.479 | 1 | 0.291 | 1.09 | 1.39 |
| V6–Cl17 | 2.480 | 1 | 0.287 | 1.09 | 1.39 |
| V7–Cl21 | 2.480 | 1 | 0.290 | 1.09 | 1.39 |
| V7–Cl19 | 2.481 | 1 | 0.290 | 1.09 | 1.39 |
| V1–Cl24 | 2.482 | 1 | 0.285 | 1.09 | 1.39 |
| V5–Cl16 | 2.482 | 1 | 0.289 | 1.09 | 1.39 |
| V5–Cl14 | 2.482 | 1 | 0.289 | 1.09 | 1.39 |
| V8–Cl2 | 2.483 | 1 | 0.285 | 1.09 | 1.39 |
| V8–Cl4 | 2.483 | 1 | 0.285 | 1.09 | 1.39 |
| V9–Cl30 | 2.484 | 1 | 0.284 | 1.09 | 1.39 |
| V10–Cl27 | 2.484 | 1 | 0.285 | 1.09 | 1.39 |
| V10–Cl25 | 2.484 | 1 | 0.285 | 1.09 | 1.39 |
| V12–Cl33 | 2.484 | 1 | 0.285 | 1.09 | 1.39 |
| V3–Cl8 | 2.485 | 1 | 0.284 | 1.09 | 1.39 |
| V3–Cl10 | 2.485 | 1 | 0.284 | 1.09 | 1.39 |
| V12–Cl31 | 2.485 | 1 | 0.285 | 1.09 | 1.39 |
| V8–Cl19 | 2.488 | 1 | 0.283 | 1.09 | 1.39 |
| V8–Cl21 | 2.488 | 1 | 0.283 | 1.09 | 1.39 |
| V9–Cl29 | 2.488 | 1 | 0.281 | 1.09 | 1.39 |
| V10–Cl28 | 2.488 | 1 | 0.283 | 1.09 | 1.39 |
| V4–Cl7 | 2.489 | 1 | 0.281 | 1.10 | 1.39 |
| V4–Cl12 | 2.489 | 1 | 0.281 | 1.10 | 1.39 |
| V4–Cl9 | 2.489 | 1 | 0.282 | 1.10 | 1.39 |
| V7–Cl23 | 2.489 | 1 | 0.281 | 1.10 | 1.39 |
| V10–Cl26 | 2.489 | 1 | 0.282 | 1.10 | 1.39 |
| V11–Cl35 | 2.489 | 1 | 0.281 | 1.10 | 1.39 |
| V2–Cl20 | 2.490 | 1 | 0.280 | 1.10 | 1.39 |
| V2–Cl22 | 2.490 | 1 | 0.280 | 1.10 | 1.39 |
| V5–Cl15 | 2.490 | 1 | 0.281 | 1.10 | 1.39 |
| V5–Cl13 | 2.490 | 1 | 0.281 | 1.10 | 1.39 |
| V12–Cl32 | 2.490 | 1 | 0.281 | 1.10 | 1.39 |
| V12–Cl34 | 2.490 | 1 | 0.282 | 1.10 | 1.39 |
| V5–Cl18 | 2.492 | 1 | 0.279 | 1.10 | 1.40 |
| V7–Cl6 | 2.492 | 1 | 0.279 | 1.10 | 1.40 |
| V2–Cl1 | 2.493 | 1 | 0.279 | 1.10 | 1.40 |
| V2–Cl3 | 2.494 | 1 | 0.278 | 1.10 | 1.40 |
| V3–V4 | 3.083 | 1 | 0.128 | 1.54 | 1.54 |
| V10–V9 | 3.086 | 1 | 0.128 | 1.54 | 1.54 |
| V5–V6 | 3.087 | 1 | 0.127 | 1.54 | 1.54 |
| V11–V12 | 3.087 | 1 | 0.127 | 1.54 | 1.54 |
| V1–V2 | 3.088 | 1 | 0.127 | 1.54 | 1.54 |
| V7–V8 | 3.089 | 1 | 0.127 | 1.54 | 1.54 |
| V1–V2 | 3.091 | 1 | 0.127 | 1.55 | 1.55 |
| V7–V8 | 3.091 | 1 | 0.127 | 1.55 | 1.55 |
| V5–V6 | 3.092 | 1 | 0.127 | 1.55 | 1.55 |
| V11–V12 | 3.092 | 1 | 0.127 | 1.55 | 1.55 |
| V10–V9 | 3.094 | 1 | 0.127 | 1.55 | 1.55 |
| V3–V4 | 3.096 | 1 | 0.127 | 1.55 | 1.55 |
| Tl4–Cl24 | 3.217 | 1 | 0.108 | 1.61 | 1.61 |
| Tl1–Cl17 | 3.225 | 1 | 0.106 | 1.61 | 1.61 |
| Tl1–Cl10 | 3.308 | 1 | 0.090 | 1.65 | 1.65 |
| Tl1–Cl8 | 3.317 | 1 | 0.088 | 1.66 | 1.66 |
| Tl4–Cl25 | 3.348 | 1 | 0.083 | 1.67 | 1.67 |
| Tl4–Cl27 | 3.349 | 1 | 0.083 | 1.67 | 1.67 |
| Tl3–Cl23 | 3.354 | 1 | 0.083 | 1.68 | 1.68 |
| Tl2–Cl35 | 3.365 | 1 | 0.081 | 1.68 | 1.68 |
| Tl4–Cl28 | 3.384 | 1 | 0.083 | 1.69 | 1.69 |
| Tl1–Cl15 | 3.386 | 1 | 0.082 | 1.69 | 1.69 |
| Tl4–Cl26 | 3.391 | 1 | 0.082 | 1.70 | 1.70 |
| Tl1–Cl13 | 3.401 | 1 | 0.079 | 1.70 | 1.70 |
| Tl1–Cl7 | 3.406 | 1 | 0.079 | 1.70 | 1.70 |
| Tl2–Cl25 | 3.406 | 1 | 0.079 | 1.70 | 1.70 |
| Tl4–Cl20 | 3.411 | 1 | 0.078 | 1.71 | 1.71 |
| Tl1–Cl9 | 3.414 | 1 | 0.078 | 1.71 | 1.71 |
| Tl2–Cl27 | 3.423 | 1 | 0.077 | 1.71 | 1.71 |
| Tl3–Cl19 | 3.423 | 1 | 0.076 | 1.71 | 1.71 |
| Tl3–Cl21 | 3.426 | 1 | 0.076 | 1.71 | 1.71 |
| Tl3–Cl31 | 3.428 | 1 | 0.076 | 1.71 | 1.71 |
| Tl3–Cl33 | 3.429 | 1 | 0.076 | 1.71 | 1.71 |
| Tl4–Cl22 | 3.441 | 1 | 0.074 | 1.72 | 1.72 |
| Tl3–Cl32 | 3.443 | 1 | 0.069 | 1.72 | 1.72 |
| Tl2–Cl31 | 3.445 | 1 | 0.073 | 1.72 | 1.72 |
| Tl3–Cl34 | 3.447 | 1 | 0.069 | 1.72 | 1.72 |
| Tl2–Cl33 | 3.448 | 1 | 0.073 | 1.72 | 1.72 |
| Tl2–Cl30 | 3.449 | 1 | 0.073 | 1.72 | 1.72 |
| Tl3–Cl36 | 3.454 | 1 | 0.072 | 1.73 | 1.73 |
| Tl2–Cl30 | 3.462 | 1 | 0.071 | 1.73 | 1.73 |
| Tl4–Cl29 | 3.462 | 1 | 0.071 | 1.73 | 1.73 |
| Tl1–Cl12 | 3.463 | 1 | 0.071 | 1.73 | 1.73 |
| Tl3–Cl36 | 3.463 | 1 | 0.071 | 1.73 | 1.73 |
| Tl2–Cl26 | 3.471 | 1 | 0.066 | 1.74 | 1.74 |
| Tl2–Cl28 | 3.474 | 1 | 0.066 | 1.74 | 1.74 |
| Tl4–Cl29 | 3.482 | 1 | 0.068 | 1.74 | 1.74 |
| Tl1–Cl12 | 3.493 | 1 | 0.067 | 1.75 | 1.75 |
| Tl2–Cl28 | 3.902 | 1 | 0.029 | 1.95 | 1.95 |
| Tl2–Cl26 | 3.904 | 1 | 0.029 | 1.95 | 1.95 |
| Tl3–Cl34 | 3.938 | 1 | 0.028 | 1.97 | 1.97 |
| Tl3–Cl32 | 3.938 | 1 | 0.028 | 1.97 | 1.97 |
| Tl2–Cl35 | 4.032 | 1 | 0.023 | 2.02 | 2.02 |
| Rb1–Cl11 | 3.221 | 1 | 0.084 | 1.58 | 1.64 |
| Rb4–Cl5 | 3.265 | 1 | 0.076 | 1.60 | 1.67 |
| Rb2–Cl36 | 3.331 | 1 | 0.066 | 1.63 | 1.70 |
| Rb4–Cl16 | 3.358 | 1 | 0.063 | 1.65 | 1.71 |
| Rb4–Cl14 | 3.358 | 1 | 0.063 | 1.65 | 1.71 |
| Rb3–Cl30 | 3.367 | 1 | 0.062 | 1.65 | 1.72 |
| Rb1–Cl2 | 3.373 | 1 | 0.061 | 1.65 | 1.72 |
| Rb1–Cl4 | 3.373 | 1 | 0.061 | 1.65 | 1.72 |
| Rb1–Cl21 | 3.423 | 1 | 0.059 | 1.68 | 1.75 |
| Rb3–Cl32 | 3.423 | 1 | 0.059 | 1.68 | 1.75 |
| Rb3–Cl34 | 3.426 | 1 | 0.059 | 1.68 | 1.75 |
| Rb1–Cl19 | 3.428 | 1 | 0.059 | 1.68 | 1.75 |
| Rb4–Cl13 | 3.429 | 1 | 0.058 | 1.68 | 1.75 |
| Rb3–Cl26 | 3.447 | 1 | 0.056 | 1.69 | 1.76 |
| Rb2–Cl34 | 3.449 | 1 | 0.056 | 1.69 | 1.76 |
| Rb2–Cl2 | 3.450 | 1 | 0.056 | 1.69 | 1.76 |
| Rb2–Cl32 | 3.452 | 1 | 0.055 | 1.69 | 1.76 |
| Rb2–Cl23 | 3.452 | 1 | 0.055 | 1.69 | 1.76 |
| Rb4–Cl15 | 3.452 | 1 | 0.056 | 1.69 | 1.76 |
| Rb2–Cl4 | 3.454 | 1 | 0.056 | 1.69 | 1.76 |
| Rb3–Cl28 | 3.454 | 1 | 0.055 | 1.69 | 1.76 |
| Rb3–Cl35 | 3.455 | 1 | 0.055 | 1.69 | 1.76 |
| Rb3–Cl35 | 3.456 | 1 | 0.055 | 1.69 | 1.76 |
| Rb2–Cl23 | 3.460 | 1 | 0.055 | 1.70 | 1.76 |
| Rb4–Cl3 | 3.460 | 1 | 0.055 | 1.70 | 1.76 |
| Rb4–Cl18 | 3.461 | 1 | 0.054 | 1.70 | 1.77 |
| Rb1–Cl6 | 3.469 | 1 | 0.054 | 1.70 | 1.77 |
| Rb1–Cl6 | 3.470 | 1 | 0.053 | 1.70 | 1.77 |
| Rb1–Cl9 | 3.470 | 1 | 0.053 | 1.70 | 1.77 |
| Rb1–Cl7 | 3.477 | 1 | 0.053 | 1.70 | 1.77 |
| Rb2–Cl21 | 3.478 | 1 | 0.049 | 1.70 | 1.77 |
| Rb2–Cl19 | 3.481 | 1 | 0.049 | 1.71 | 1.78 |
| Rb4–Cl18 | 3.484 | 1 | 0.052 | 1.71 | 1.78 |
| Rb3–Cl33 | 3.489 | 1 | 0.048 | 1.71 | 1.78 |
| Rb3–Cl31 | 3.489 | 1 | 0.048 | 1.71 | 1.78 |
| Rb4–Cl1 | 3.490 | 1 | 0.051 | 1.71 | 1.78 |
| Rb3–Cl31 | 3.892 | 1 | 0.021 | 1.91 | 1.98 |
| Rb3–Cl33 | 3.895 | 1 | 0.021 | 1.91 | 1.99 |
| Rb2–Cl19 | 3.901 | 1 | 0.021 | 1.91 | 1.99 |
| Rb2–Cl21 | 3.904 | 1 | 0.021 | 1.91 | 1.99 |
| K4–Cl29 | 3.215 | 1 | 0.064 | 1.51 | 1.70 |
| K2–Cl12 | 3.219 | 1 | 0.063 | 1.51 | 1.71 |
| K3–Cl18 | 3.225 | 1 | 0.062 | 1.52 | 1.71 |
| K1–Cl6 | 3.256 | 1 | 0.058 | 1.53 | 1.73 |
| K2–Cl13 | 3.288 | 1 | 0.054 | 1.55 | 1.74 |
| K2–Cl15 | 3.294 | 1 | 0.053 | 1.55 | 1.75 |
| K1–Cl9 | 3.298 | 1 | 0.053 | 1.55 | 1.75 |
| K1–Cl7 | 3.298 | 1 | 0.053 | 1.55 | 1.75 |
| K4–Cl22 | 3.316 | 1 | 0.051 | 1.56 | 1.76 |
| K4–Cl20 | 3.321 | 1 | 0.051 | 1.56 | 1.76 |
| K3–Cl1 | 3.360 | 1 | 0.047 | 1.58 | 1.78 |
| K3–Cl3 | 3.360 | 1 | 0.047 | 1.58 | 1.78 |
| K4–Cl27 | 3.379 | 1 | 0.048 | 1.55 | 1.82 |
| K2–Cl8 | 3.386 | 1 | 0.047 | 1.56 | 1.83 |
| K4–Cl25 | 3.387 | 1 | 0.047 | 1.56 | 1.83 |
| K4–Cl1 | 3.389 | 1 | 0.048 | 1.56 | 1.83 |
| K1–Cl10 | 3.393 | 1 | 0.047 | 1.56 | 1.83 |
| K3–Cl22 | 3.394 | 1 | 0.047 | 1.56 | 1.83 |
| K2–Cl10 | 3.404 | 1 | 0.046 | 1.57 | 1.84 |
| K2–Cl16 | 3.409 | 1 | 0.045 | 1.57 | 1.84 |
| K4–Cl3 | 3.411 | 1 | 0.045 | 1.57 | 1.84 |
| K1–Cl8 | 3.413 | 1 | 0.045 | 1.57 | 1.84 |
| K3–Cl20 | 3.425 | 1 | 0.044 | 1.58 | 1.85 |
| K1–Cl4 | 3.433 | 1 | 0.043 | 1.58 | 1.85 |
| K3–Cl14 | 3.434 | 1 | 0.043 | 1.58 | 1.85 |
| K2–Cl14 | 3.442 | 1 | 0.042 | 1.58 | 1.86 |
| K1–Cl2 | 3.444 | 1 | 0.042 | 1.58 | 1.86 |
| K3–Cl5 | 3.446 | 1 | 0.042 | 1.59 | 1.86 |
| K4–Cl24 | 3.451 | 1 | 0.041 | 1.59 | 1.86 |
| K2–Cl17 | 3.458 | 1 | 0.041 | 1.59 | 1.87 |
| K1–Cl11 | 3.463 | 1 | 0.040 | 1.59 | 1.87 |
| K3–Cl16 | 3.467 | 1 | 0.040 | 1.59 | 1.87 |
| K1–Cl11 | 3.487 | 1 | 0.038 | 1.60 | 1.88 |
| K3–Cl5 | 3.489 | 1 | 0.038 | 1.60 | 1.88 |
| K4–Cl24 | 3.498 | 1 | 0.037 | 1.61 | 1.89 |
| K2–Cl17 | 3.500 | 1 | 0.037 | 1.61 | 1.89 |
| Tl4–V2 | 4.025 | 1 | 0.041 | 1.97 | 2.05 |
| Tl1–V5 | 4.027 | 1 | 0.041 | 1.97 | 2.05 |
| Tl1–V4 | 4.080 | 1 | 0.038 | 2.00 | 2.08 |
| Tl1–V4 | 4.093 | 1 | 0.037 | 2.01 | 2.09 |
| Tl4–V9 | 4.094 | 1 | 0.038 | 2.01 | 2.09 |
| Tl4–V9 | 4.097 | 1 | 0.037 | 2.01 | 2.09 |
| Tl3–V8 | 4.119 | 1 | 0.037 | 2.02 | 2.10 |
| Tl2–V12 | 4.130 | 1 | 0.036 | 2.02 | 2.11 |
| Tl3–V11 | 4.154 | 1 | 0.035 | 2.04 | 2.12 |
| Tl3–V11 | 4.158 | 1 | 0.035 | 2.04 | 2.12 |
| Tl2–V9 | 4.163 | 1 | 0.035 | 2.04 | 2.12 |
| Tl2–V9 | 4.164 | 1 | 0.035 | 2.04 | 2.12 |
| Rb4–V2 | 4.080 | 1 | 0.030 | 1.88 | 2.20 |
| Rb1–V7 | 4.107 | 1 | 0.029 | 1.89 | 2.22 |
| Rb1–V7 | 4.108 | 1 | 0.029 | 1.89 | 2.22 |
| Rb4–V5 | 4.110 | 2 | 0.029 | 1.89 | 2.22 |
| Rb2–V12 | 4.111 | 1 | 0.029 | 1.89 | 2.22 |
| Rb3–V10 | 4.116 | 1 | 0.029 | 1.89 | 2.22 |
| Rb3–V11 | 4.165 | 1 | 0.028 | 1.92 | 2.25 |
| Rb3–V11 | 4.166 | 1 | 0.027 | 1.92 | 2.25 |
| Rb2–V7 | 4.168 | 1 | 0.027 | 1.92 | 2.25 |
| Rb2–V7 | 4.170 | 1 | 0.027 | 1.92 | 2.25 |
| K4–V10 | 4.014 | 1 | 0.028 | 1.77 | 2.25 |
| K2–V3 | 4.019 | 1 | 0.028 | 1.77 | 2.25 |
| K1–V3 | 4.085 | 1 | 0.025 | 1.76 | 2.33 |
| K1–V3 | 4.086 | 1 | 0.025 | 1.76 | 2.33 |
| K2–V6 | 4.087 | 1 | 0.025 | 1.76 | 2.33 |
| K2–V6 | 4.092 | 1 | 0.025 | 1.76 | 2.33 |
| K4–V1 | 4.095 | 1 | 0.025 | 1.76 | 2.33 |
| K4–V1 | 4.107 | 1 | 0.025 | 1.77 | 2.34 |
| K3–V1 | 4.119 | 1 | 0.024 | 1.77 | 2.35 |
| K3–V1 | 4.122 | 1 | 0.024 | 1.77 | 2.35 |
| Tl2–Tl4 | 4.549 | 1 | 0.016 | 2.27 | 2.27 |
| Rb1–Rb2 | 4.580 | 1 | 0.010 | 2.29 | 2.29 |
| K3–K4 | 4.480 | 1 | 0.010 | 2.24 | 2.24 |

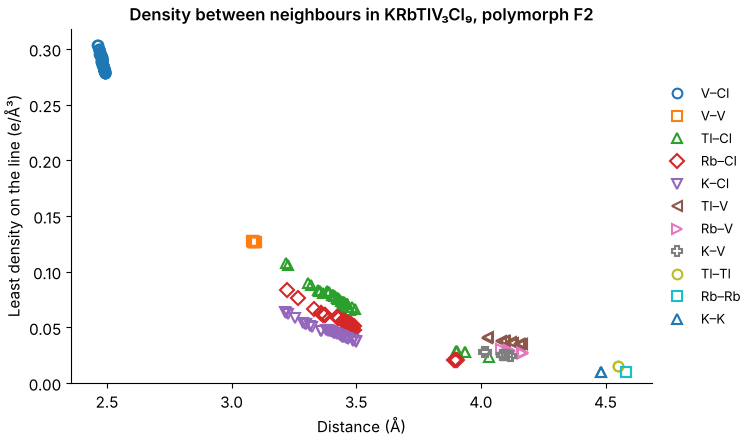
Ordering F2-1593 (P1). The least electron density on the straight line between each pair of neighbours, against their distance.

This is the density in e/Å³ along the densest contact of each pair of elements, against the share of the way from the first atom to the second.

| Share | V–Cl, 2.46 Å | V–V, 3.08 Å | Tl–Cl, 3.22 Å | Rb–Cl, 3.22 Å | K–Cl, 3.22 Å | Tl–V, 4.03 Å | Rb–V, 4.08 Å | K–V, 4.01 Å | Tl–Tl, 4.55 Å | Rb–Rb, 4.58 Å | K–K, 4.48 Å |
| --- | --- | --- | --- | --- | --- | --- | --- | --- | --- | --- | --- |
| 0.15 | 10.4 | 9.05 | 15 | 5.54 | 3.98 | 7.23 | 2.75 | 2.81 | 4.44 | 2.12 | 2.14 |
| 0.20 | 5.96 | 3.71 | 5.66 | 2.45 | 2.4 | 2.11 | 1.32 | 1.17 | 1.18 | 0.886 | 0.731 |
| 0.25 | 2.72 | 1.4 | 2.12 | 1.38 | 1.16 | 0.716 | 0.561 | 0.415 | 0.389 | 0.317 | 0.222 |
| 0.30 | 1.17 | 0.57 | 0.882 | 0.711 | 0.511 | 0.286 | 0.219 | 0.144 | 0.148 | 0.108 | 0.0683 |
| 0.35 | 0.541 | 0.28 | 0.412 | 0.346 | 0.221 | 0.129 | 0.0876 | 0.056 | 0.0628 | 0.0388 | 0.0246 |
| 0.40 | 0.334 | 0.177 | 0.215 | 0.172 | 0.104 | 0.0678 | 0.0424 | 0.0315 | 0.0303 | 0.0175 | 0.0132 |
| 0.45 | 0.307 | 0.138 | 0.132 | 0.0992 | 0.0664 | 0.0456 | 0.0308 | 0.0286 | 0.0187 | 0.0113 | 0.0104 |
| 0.50 | 0.368 | 0.128 | 0.108 | 0.0842 | 0.0696 | 0.0414 | 0.0325 | 0.0339 | 0.0158 | 0.01 | 0.00993 |
| 0.55 | 0.496 | 0.138 | 0.126 | 0.111 | 0.105 | 0.0471 | 0.0414 | 0.0447 | 0.0189 | 0.0112 | 0.0104 |
| 0.60 | 0.703 | 0.176 | 0.194 | 0.184 | 0.183 | 0.0613 | 0.0568 | 0.0613 | 0.0308 | 0.0172 | 0.0133 |
| 0.65 | 1 | 0.279 | 0.337 | 0.332 | 0.334 | 0.09 | 0.0849 | 0.0915 | 0.0636 | 0.0384 | 0.0248 |
| 0.70 | 1.4 | 0.569 | 0.605 | 0.604 | 0.608 | 0.158 | 0.149 | 0.161 | 0.149 | 0.108 | 0.0685 |
| 0.75 | 1.84 | 1.41 | 1.05 | 1.05 | 1.06 | 0.362 | 0.339 | 0.368 | 0.39 | 0.317 | 0.222 |
| 0.80 | 2.34 | 3.71 | 1.64 | 1.65 | 1.65 | 1.12 | 1.05 | 1.14 | 1.18 | 0.885 | 0.732 |
| 0.85 | 5.69 | 9.05 | 2.34 | 2.35 | 2.35 | 3.99 | 3.8 | 4.04 | 4.44 | 2.12 | 2.14 |

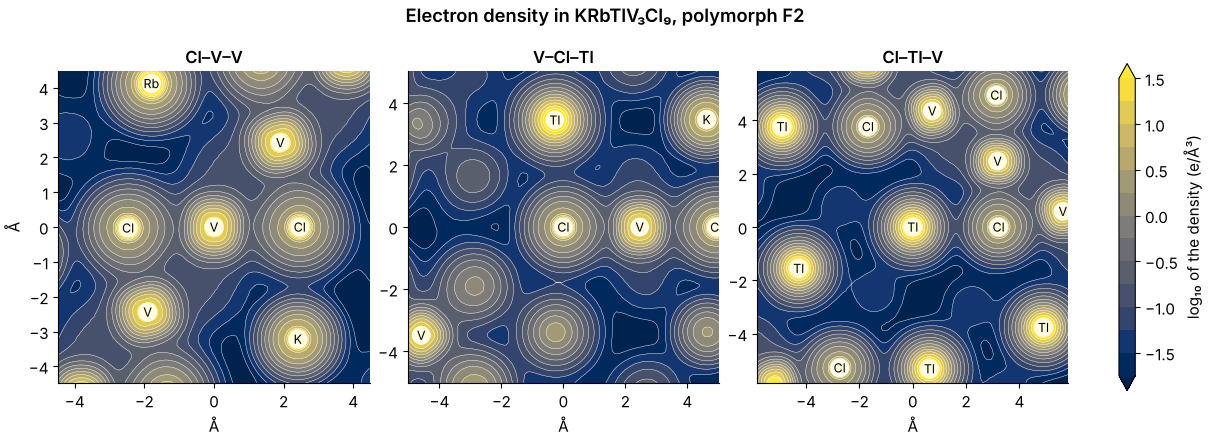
Ordering F2-1593 (P1). The density of all electrons in planes through Cl–V–V, V–Cl–Tl and Cl–Tl–V, with contours a quarter of a decade apart. Atoms within 0.35 Å of a plane are labelled.

The electron localisation function, ELF, is near 1 where electrons pair, 0.5 in a uniform gas, and near 0 between closed shells. It was found from the smooth valence orbitals, as the mean of the two spins', on a grid of 40×42×216 points, so it is only qualitative near a nucleus, and means nothing inside the cores. These are its values along the same lines.

| Share | V–Cl | V–V | Tl–Cl | Rb–Cl | K–Cl | Tl–V | Rb–V | K–V | Tl–Tl | Rb–Rb | K–K |
| --- | --- | --- | --- | --- | --- | --- | --- | --- | --- | --- | --- |
| 0.25 | 0.58 | 0.62 | 0.28 | 0.89 | 0.86 | 0.41 | 0.83 | 0.74 | 0.40 | 0.76 | 0.62 |
| 0.30 | 0.37 | 0.34 | 0.39 | 0.85 | 0.77 | 0.35 | 0.61 | 0.35 | 0.33 | 0.43 | 0.19 |
| 0.35 | 0.14 | 0.19 | 0.37 | 0.69 | 0.45 | 0.23 | 0.18 | 0.04 | 0.19 | 0.07 | 0.02 |
| 0.40 | 0.06 | 0.12 | 0.25 | 0.29 | 0.09 | 0.09 | 0.02 | 0.01 | 0.05 | 0.01 | 0.01 |
| 0.45 | 0.12 | 0.09 | 0.12 | 0.06 | 0.02 | 0.03 | 0.01 | 0.01 | 0.01 | 0.00 | 0.00 |
| 0.50 | 0.39 | 0.08 | 0.07 | 0.04 | 0.04 | 0.03 | 0.02 | 0.03 | 0.01 | 0.00 | 0.00 |
| 0.55 | 0.71 | 0.09 | 0.15 | 0.16 | 0.27 | 0.04 | 0.04 | 0.04 | 0.01 | 0.00 | 0.00 |
| 0.60 | 0.84 | 0.11 | 0.45 | 0.52 | 0.63 | 0.06 | 0.06 | 0.07 | 0.05 | 0.01 | 0.01 |
| 0.65 | 0.87 | 0.19 | 0.72 | 0.76 | 0.79 | 0.10 | 0.10 | 0.10 | 0.19 | 0.08 | 0.02 |
| 0.70 | 0.87 | 0.34 | 0.83 | 0.84 | 0.85 | 0.16 | 0.16 | 0.16 | 0.34 | 0.44 | 0.18 |
| 0.75 | 0.84 | 0.63 | 0.87 | 0.87 | 0.87 | 0.28 | 0.27 | 0.28 | 0.41 | 0.76 | 0.62 |

| Pair | Mean ELF where the density is least |
| --- | --- |
| V–Cl | 0.09 |
| V–V | 0.08 |
| Tl–Cl | 0.05 |
| Rb–Cl | 0.02 |
| K–Cl | 0.02 |
| Tl–V | 0.02 |
| Rb–V | 0.01 |
| K–V | 0.01 |
| Tl–Tl | 0.01 |
| Rb–Rb | 0.00 |
| K–K | 0.00 |

Its maxima above 0.6 that lie over 0.45 Å from every nucleus mark bonding pairs, lone pairs, or the closed outer shell of an anion or a cation. One this close to a heavy atom can lie inside its core. In a void with almost no density the function is unreliable. Those over 0.5 Å beyond the nearest atom's covalent radius aren't listed. This is the highest beside each site.

| Nearest site | ELF | Fractional position | Distance (Å) | Next nearest | Its distance (Å) |
| --- | --- | --- | --- | --- | --- |
| Cl10 | 0.90 | 0.075 0.071 0.282 | 0.78 | K2 | 2.74 |
| Cl23 | 0.90 | 0.775 0.238 0.565 | 0.76 | Rb2 | 2.82 |
| Cl34 | 0.90 | 0.650 0.071 0.616 | 0.82 | Rb2 | 2.75 |
| Cl8 | 0.90 | 0.075 0.595 0.282 | 0.76 | K2 | 2.75 |
| Cl32 | 0.90 | 0.650 0.595 0.616 | 0.82 | Rb2 | 2.75 |
| Cl14 | 0.90 | 0.000 0.095 0.116 | 0.80 | K3 | 2.76 |
| Cl25 | 0.90 | 0.900 0.095 0.884 | 0.78 | K4 | 2.71 |
| Cl17 | 0.90 | 0.950 0.429 0.231 | 0.76 | V6 | 2.80 |
| Cl27 | 0.90 | 0.900 0.571 0.884 | 0.77 | K4 | 2.73 |
| Cl24 | 0.90 | 0.750 0.738 0.935 | 0.75 | V1 | 2.77 |
| Cl11 | 0.90 | 0.025 0.929 0.398 | 0.78 | V4 | 2.85 |
| Cl2 | 0.90 | 0.850 0.095 0.449 | 0.75 | K1 | 2.80 |
| Cl3 | 0.90 | 0.700 0.167 0.014 | 0.77 | K4 | 2.72 |
| Cl5 | 0.90 | 0.175 0.929 0.065 | 0.76 | V2 | 2.84 |
| Cl6 | 0.90 | 0.350 0.238 0.431 | 0.80 | Rb1 | 2.86 |
| Cl35 | 0.90 | 0.575 0.738 0.731 | 0.74 | V11 | 2.78 |
| Cl4 | 0.90 | 0.850 0.571 0.449 | 0.75 | K1 | 2.79 |
| Cl16 | 0.90 | 0.000 0.571 0.116 | 0.83 | K3 | 2.76 |
| Cl18 | 0.90 | 0.500 0.238 0.102 | 0.75 | V6 | 2.81 |
| Cl15 | 0.90 | 0.450 0.571 0.218 | 0.79 | Tl1 | 2.72 |
| Cl21 | 0.90 | 0.300 0.667 0.514 | 0.78 | Rb1 | 2.73 |
| Cl19 | 0.90 | 0.300 0.000 0.514 | 0.78 | Rb1 | 2.73 |
| Cl20 | 0.90 | 0.225 0.595 0.949 | 0.80 | Tl4 | 2.74 |
| Cl13 | 0.90 | 0.450 0.095 0.218 | 0.81 | Tl1 | 2.72 |
| Cl1 | 0.90 | 0.700 0.500 0.014 | 0.74 | K4 | 2.72 |
| Cl26 | 0.90 | 0.450 0.000 0.819 | 0.76 | Tl4 | 2.73 |
| Cl22 | 0.90 | 0.225 0.167 0.986 | 0.77 | K3 | 2.71 |
| Cl28 | 0.90 | 0.450 0.667 0.819 | 0.75 | Tl4 | 2.73 |
| Cl29 | 0.90 | 0.400 0.238 0.903 | 0.79 | Cl22 | 2.84 |
| Cl30 | 0.90 | 0.975 0.238 0.769 | 0.77 | Tl2 | 2.83 |
| Cl12 | 0.90 | 0.575 0.929 0.264 | 0.79 | Cl13 | 2.83 |
| Cl33 | 0.90 | 0.100 0.071 0.718 | 0.81 | Tl2 | 2.76 |
| Cl31 | 0.90 | 0.100 0.595 0.718 | 0.81 | Tl2 | 2.76 |
| Cl9 | 0.90 | 0.525 0.167 0.347 | 0.77 | Tl1 | 2.72 |
| Cl7 | 0.90 | 0.525 0.500 0.347 | 0.76 | Tl1 | 2.73 |
| Cl36 | 0.90 | 0.150 0.929 0.602 | 0.75 | Tl3 | 2.82 |
| Rb4 | 0.90 | 0.625 0.833 0.130 | 0.75 | Cl16 | 2.90 |
| Rb1 | 0.90 | 0.450 0.833 0.463 | 0.75 | Cl2 | 2.95 |
| Rb3 | 0.90 | 0.500 0.333 0.704 | 0.76 | Cl32 | 2.94 |
| Rb2 | 0.90 | 0.675 0.833 0.537 | 0.77 | Cl21 | 2.96 |
| K1 | 0.88 | 0.900 0.357 0.370 | 0.67 | Cl7 | 2.80 |
| K3 | 0.88 | 0.225 0.357 0.051 | 0.69 | Cl18 | 2.84 |
| K2 | 0.88 | 0.075 0.833 0.204 | 0.68 | Cl16 | 2.95 |
| K4 | 0.88 | 0.725 0.262 0.949 | 0.69 | Cl24 | 2.94 |
| V2 | 0.83 | 0.475 0.833 0.014 | 0.53 | Cl5 | 2.23 |
| V6 | 0.83 | 0.200 0.333 0.153 | 0.53 | Cl14 | 2.20 |
| V11 | 0.83 | 0.400 0.833 0.653 | 0.52 | Cl36 | 2.23 |
| V12 | 0.83 | 0.850 0.833 0.653 | 0.52 | Cl36 | 2.23 |
| V1 | 0.83 | 0.925 0.833 0.014 | 0.52 | Cl5 | 2.22 |
| V10 | 0.83 | 0.600 0.333 0.833 | 0.53 | Cl28 | 2.18 |
| V7 | 0.83 | 0.475 0.333 0.500 | 0.54 | Cl21 | 2.17 |
| V8 | 0.83 | 0.975 0.333 0.500 | 0.54 | Cl23 | 2.14 |
| V9 | 0.83 | 0.100 0.333 0.833 | 0.54 | Cl30 | 2.14 |
| V5 | 0.83 | 0.750 0.333 0.153 | 0.50 | Cl18 | 2.22 |
| V4 | 0.83 | 0.275 0.905 0.338 | 0.55 | Cl10 | 2.19 |
| V3 | 0.82 | 0.825 0.905 0.338 | 0.56 | Cl10 | 2.17 |

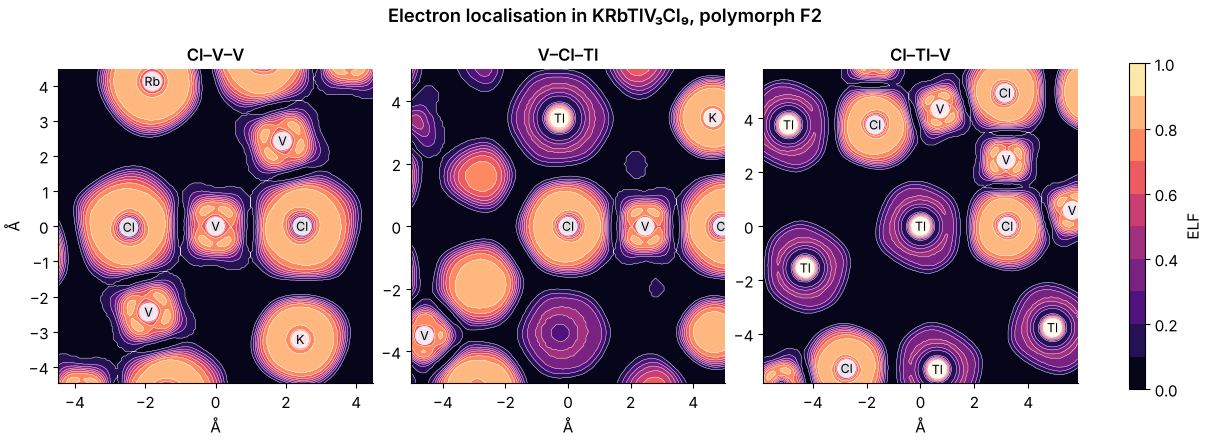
Ordering F2-1593 (P1). The electron localisation function of the valence electrons in planes through Cl–V–V, V–Cl–Tl and Cl–Tl–V. Atoms within 0.35 Å of a plane are labelled, and values inside their cores mean nothing. Any specks or ragged edges where the density is low are numerical noise.

VASP averages an electron's electrostatic energy in the smooth density over a small sphere round each nucleus. Between atoms of one element, a lower energy tends to bind the core electrons more tightly. It isn't a core level, which also feels exchange and correlation, and the true shape of the atom's own shells inside its sphere. So calculated core levels can split by more or less. These are VASP's values in eV, with the atoms in order of atomic number.

```
 average (electrostatic) potential at core
       1-150.5544       2-150.5700       3-150.5530       4-150.5713       5-150.5739
       6-150.5698       7-150.5786       8-150.5904       9-150.5760      10-150.5968
      11-150.5684      12-150.5940      13-150.6173      14-150.5930      15-150.6149
      16-150.5951      17-150.5949      18-150.5934      19-150.5991      20-150.5765
      21-150.5995      22-150.5792      23-150.5788      24-150.5727      25-150.5974
      26-150.5683      27-150.5935      28-150.5724      29-150.5818      30-150.5967
      31-150.5945      32-150.5452      33-150.5941      34-150.5444      35-150.5583
      36-150.6036      37 -83.2628      38 -83.2537      39 -83.3093      40 -83.2223
      41-101.1685      42-101.2339      43-101.1847      44-101.2306      45-101.2565
      46-101.2043      47-101.2382      48-101.2146      49-101.2036      50-101.2078
      51-101.2038      52-101.2121      53 -57.6697      54 -57.7336      55 -57.6995
      56 -57.6914      57 -55.6819      58 -55.8274      59 -55.8192      60 -55.6870
```

| Site | Energy at the core (eV) | Below the element's mean (eV) | Madelung potential of the Bader charges (V) | Of the nominal charges (V) |
| --- | --- | --- | --- | --- |
| Rb1 | -57.670 | -0.03 | -6.78 | -8.18 |
| K1 | -83.263 | 0.00 | -7.02 | -8.37 |
| K2 | -83.254 | -0.01 | -7.00 | -8.32 |
| Rb2 | -57.734 | +0.04 | -6.78 | -8.07 |
| Rb3 | -57.700 | 0.00 | -6.83 | -8.10 |
| K3 | -83.309 | +0.05 | -6.95 | -8.30 |
| Rb4 | -57.691 | -0.01 | -6.80 | -8.18 |
| K4 | -83.222 | -0.04 | -7.04 | -8.36 |
| Tl1 | -55.682 | -0.07 | -6.58 | -8.32 |
| Tl2 | -55.827 | +0.07 | -6.51 | -8.12 |
| Tl3 | -55.819 | +0.07 | -6.51 | -8.17 |
| Tl4 | -55.687 | -0.07 | -6.58 | -8.26 |
| V1 | -101.168 | -0.04 | -11.33 | -15.63 |
| V2 | -101.234 | +0.02 | -11.40 | -15.64 |
| V3 | -101.185 | -0.03 | -11.36 | -15.65 |
| V4 | -101.231 | +0.02 | -11.33 | -15.57 |
| V5 | -101.257 | +0.04 | -11.30 | -15.54 |
| V6 | -101.204 | -0.01 | -11.31 | -15.60 |
| V7 | -101.238 | +0.02 | -11.23 | -15.47 |
| V8 | -101.215 | 0.00 | -11.33 | -15.57 |
| V9 | -101.204 | -0.01 | -11.32 | -15.51 |
| V10 | -101.208 | -0.01 | -11.36 | -15.58 |
| V11 | -101.204 | -0.01 | -11.31 | -15.53 |
| V12 | -101.212 | 0.00 | -11.34 | -15.55 |
| Cl1 | -150.554 | -0.03 | +7.17 | +9.51 |
| Cl2 | -150.570 | -0.01 | +7.24 | +9.62 |
| Cl3 | -150.553 | -0.03 | +7.17 | +9.51 |
| Cl4 | -150.571 | -0.01 | +7.24 | +9.63 |
| Cl5 | -150.574 | -0.01 | +7.23 | +9.61 |
| Cl6 | -150.570 | -0.01 | +7.22 | +9.61 |
| Cl7 | -150.579 | 0.00 | +7.09 | +9.55 |
| Cl8 | -150.590 | +0.01 | +7.07 | +9.59 |
| Cl9 | -150.576 | -0.01 | +7.09 | +9.55 |
| Cl10 | -150.597 | +0.01 | +7.07 | +9.60 |
| Cl11 | -150.568 | -0.01 | +7.21 | +9.60 |
| Cl12 | -150.594 | +0.01 | +7.01 | +9.60 |
| Cl13 | -150.617 | +0.04 | +7.13 | +9.62 |
| Cl14 | -150.593 | +0.01 | +7.24 | +9.61 |
| Cl15 | -150.615 | +0.03 | +7.12 | +9.61 |
| Cl16 | -150.595 | +0.01 | +7.24 | +9.61 |
| Cl17 | -150.595 | +0.01 | +7.01 | +9.59 |
| Cl18 | -150.593 | +0.01 | +7.25 | +9.63 |
| Cl19 | -150.599 | +0.02 | +7.12 | +9.63 |
| Cl20 | -150.577 | -0.01 | +7.05 | +9.51 |
| Cl21 | -150.600 | +0.02 | +7.13 | +9.63 |
| Cl22 | -150.579 | 0.00 | +7.07 | +9.53 |
| Cl23 | -150.579 | 0.00 | +7.05 | +9.63 |
| Cl24 | -150.573 | -0.01 | +6.97 | +9.55 |
| Cl25 | -150.597 | +0.02 | +6.95 | +9.64 |
| Cl26 | -150.568 | -0.01 | +6.93 | +9.61 |
| Cl27 | -150.594 | +0.01 | +6.95 | +9.63 |
| Cl28 | -150.572 | -0.01 | +6.93 | +9.61 |
| Cl29 | -150.582 | 0.00 | +6.98 | +9.60 |
| Cl30 | -150.597 | +0.01 | +6.99 | +9.63 |
| Cl31 | -150.595 | +0.01 | +6.98 | +9.60 |
| Cl32 | -150.545 | -0.04 | +7.04 | +9.60 |
| Cl33 | -150.594 | +0.01 | +6.98 | +9.60 |
| Cl34 | -150.544 | -0.04 | +7.04 | +9.60 |
| Cl35 | -150.558 | -0.02 | +7.04 | +9.63 |
| Cl36 | -150.604 | +0.02 | +7.00 | +9.63 |

The Madelung potentials are Ewald sums over point charges at the other nuclei. A higher one binds electrons more tightly, but it leaves out the atom's own charge and the shapes of its neighbours, so it need not follow small shifts. Their energy, E = ½ Σ qV, is -3.78 eV per atom with the Bader charges and -6.82 with the nominal ones.

### Ordering F2-169 (P1)

The cell has 60 atoms, and these vectors in Å, which fix the axes x, y and z and all fractional coordinates: a₁ = (6.1809, 0.0000, 0.0000); a₂ = (0.0021, 6.8964, 0.0000); a₃ = (2.3332, 0.0069, 35.1285). The density is that of r²SCAN+rVV10 in VASP at 600 eV, on a 3×3×1 mesh of k-points, and is tabulated on a grid of 90×100×512 points. A Hubbard U − J of 1 eV on the d shell of V is added, as calculated in VASP for this composition, chosen within the range tried to match HSE06's moment, and the structure is kept as it was relaxed, without a U and with the relaxation's own spins. The spins are parallel, as in the relaxation, which need not be the lowest order.

```
       N       E                     dE             d eps       ncg     rms          rms(c)
DAV:   1    -0.808098700196E+03   -0.80810E+03   -0.22903E-03  8415   0.163E-01    0.403E-01
DAV:   2    -0.808098721360E+03   -0.21164E-04   -0.23555E-04  6750   0.104E-01    0.387E-01
DAV:   3    -0.808098725642E+03   -0.42822E-05   -0.90818E-05  6135   0.613E-02    0.236E-01
DAV:   4    -0.808098730152E+03   -0.45099E-05   -0.45695E-05  5775   0.603E-02    0.241E-01
DAV:   5    -0.808098756914E+03   -0.26763E-04   -0.18401E-04  5895   0.573E-02
   1 F= -.80809876E+03 E0= -.80809876E+03  d E =-.156070E-65  mag=    36.0000
```

This is critic2's table, with the atoms in order of atomic number. Volumes are in bohr³, each of 0.14818 Å³. The last column has the valence electrons in each basin, and the columns cp, ncp and mult, which label the sites, aren't used. Nor are Pop and Lap, the sums of the whole density and its Laplacian, which the cusps spoil.

```
* Integrated atomic properties
# Integrable properties 1 to 4
# Id   cp   ncp   Name  Z   mult     Volume            Pop             Lap          electrons
  1    1    1      Cl   17  --   2.02378416E+02  1.72588046E+01  5.85395795E-03  7.76498775E+00
  2    2    2      Cl   17  --   1.90049339E+02  1.73326215E+01 -3.45460018E-02  7.74488876E+00
  3    3    3      Cl   17  --   2.01662947E+02  1.70728774E+01 -5.19934699E-02  7.76440729E+00
  4    4    4      Cl   17  --   1.90128910E+02  1.72202295E+01 -1.09306377E-01  7.74492859E+00
  5    5    5      Cl   17  --   1.99922757E+02  1.78538613E+01  2.59673978E-01  7.76145193E+00
  6    6    6      Cl   17  --   1.90822929E+02  1.71382362E+01 -6.95442238E-01  7.74619730E+00
  7    7    7      Cl   17  --   1.92577296E+02  1.89393824E+01  1.85583579E-01  7.74757007E+00
  8    8    8      Cl   17  --   1.92634020E+02  1.77334871E+01  5.17871963E-03  7.75487827E+00
  9    9    9      Cl   17  --   1.92485648E+02  1.76409045E+01  1.22022517E-01  7.74739034E+00
  10   10   10     Cl   17  --   1.92510943E+02  1.74673187E+01  1.48797681E-01  7.75461929E+00
  11   11   11     Cl   17  --   1.91586382E+02  1.78191627E+01  2.86357329E-01  7.75026402E+00
  12   12   12     Cl   17  --   1.91474673E+02  1.73607502E+01 -2.79819503E-01  7.74683982E+00
  13   13   13     Cl   17  --   1.97878700E+02  1.80381643E+01 -6.25974884E-02  7.75735234E+00
  14   14   14     Cl   17  --   2.00093341E+02  1.75451514E+01 -1.93157686E-02  7.76325130E+00
  15   15   15     Cl   17  --   1.97252854E+02  1.76705624E+01  9.63214369E-02  7.75655903E+00
  16   16   16     Cl   17  --   1.99653051E+02  1.71199310E+01 -5.64932947E-02  7.76314961E+00
  17   17   17     Cl   17  --   1.92176985E+02  1.77746268E+01 -8.77703171E-02  7.75305427E+00
  18   18   18     Cl   17  --   1.99458962E+02  1.71525666E+01 -2.85927180E-02  7.76007253E+00
  19   19   19     Cl   17  --   1.90082518E+02  1.84364564E+01 -1.90072604E-02  7.74589077E+00
  20   20   20     Cl   17  --   2.01792882E+02  1.77351183E+01  7.77669086E-02  7.76459963E+00
  21   21   21     Cl   17  --   1.90001594E+02  1.80173198E+01 -7.86967816E-02  7.74595016E+00
  22   22   22     Cl   17  --   2.02269879E+02  1.91202750E+01 -8.47476966E-02  7.76491512E+00
  23   23   23     Cl   17  --   1.90581445E+02  1.78717352E+01 -4.44502421E-01  7.74726245E+00
  24   24   24     Cl   17  --   2.00059475E+02  1.76928209E+01 -5.09190221E-02  7.76168997E+00
  25   25   25     Cl   17  --   1.96580431E+02  1.93883160E+01 -6.50444905E-02  7.75478961E+00
  26   26   26     Cl   17  --   1.94852213E+02  1.76536984E+01  6.54587656E-02  7.75639355E+00
  27   27   27     Cl   17  --   1.97127945E+02  1.72774261E+01 -1.84131146E-02  7.75564960E+00
  28   28   28     Cl   17  --   1.95326198E+02  1.75809462E+01 -6.36211768E-03  7.75671989E+00
  29   29   29     Cl   17  --   1.99507259E+02  1.80673081E+01 -8.03116407E-02  7.76049092E+00
  30   30   30     Cl   17  --   1.90927676E+02  1.72313536E+01 -1.04205899E-01  7.74823605E+00
  31   31   31     Cl   17  --   1.95190291E+02  1.81515407E+01 -4.79953243E-02  7.75528027E+00
  32   32   32     Cl   17  --   1.95592743E+02  1.74035095E+01  2.02795687E-01  7.75496714E+00
  33   33   33     Cl   17  --   1.95316714E+02  1.73120197E+01 -5.46197958E-02  7.75514857E+00
  34   34   34     Cl   17  --   1.95770671E+02  1.71155780E+01  1.83091138E-02  7.75507649E+00
  35   35   35     Cl   17  --   1.91532781E+02  1.81847375E+01 -1.70882351E-01  7.75213529E+00
  36   36   36     Cl   17  --   1.91641448E+02  1.71301250E+01  3.59338478E-01  7.75075771E+00
  37   37   37     K    19  --   1.47867382E+02  1.77405862E+01 -1.05319757E-02  8.11530842E+00
  38   38   38     K    19  --   1.48337901E+02  1.86035814E+01  3.34646694E-02  8.11473651E+00
  39   39   39     K    19  --   1.48442473E+02  1.75234276E+01 -6.50356940E-03  8.11456440E+00
  40   40   40     K    19  --   1.48298101E+02  1.75417696E+01 -1.41367180E-01  8.11383171E+00
  41   41   41     V    23  --   7.43094609E+01  2.08993369E+01 -2.74280499E-02  1.15962951E+01
  42   42   42     V    23  --   7.48485800E+01  2.08834143E+01  1.31173689E-02  1.15926890E+01
  43   43   43     V    23  --   7.46738276E+01  2.12621454E+01 -1.99089094E-02  1.15937060E+01
  44   44   44     V    23  --   7.42138879E+01  2.12573144E+01  3.14549737E-01  1.15916168E+01
  45   45   45     V    23  --   7.43140692E+01  2.08957419E+01  5.54280492E-02  1.15937894E+01
  46   46   46     V    23  --   7.47104826E+01  2.11203018E+01  3.57846181E-02  1.15938990E+01
  47   47   47     V    23  --   7.40373432E+01  2.16115897E+01 -4.85957814E-03  1.15919407E+01
  48   48   48     V    23  --   7.47264281E+01  2.15770197E+01  1.34868178E-01  1.15920825E+01
  49   49   49     V    23  --   7.42411639E+01  2.13104625E+01 -1.04451400E-02  1.15941188E+01
  50   50   50     V    23  --   7.47710355E+01  2.14761942E+01  1.16861953E-01  1.15926004E+01
  51   51   51     V    23  --   7.46187430E+01  2.13981359E+01 -1.24762025E-02  1.15949900E+01
  52   52   52     V    23  --   7.45149738E+01  2.13873319E+01  2.91559268E-01  1.15916157E+01
  53   53   53     Rb   37  --   1.83982255E+02  3.47650900E+01 -8.07809349E-02  8.12000818E+00
  54   54   54     Rb   37  --   1.85614989E+02  3.48177110E+01 -7.54917071E-02  8.11754703E+00
  55   55   55     Rb   37  --   1.85224494E+02  3.45400082E+01 -8.26046331E-02  8.11920943E+00
  56   56   56     Rb   37  --   1.86398696E+02  3.45406562E+01 -1.07246722E-01  8.11745021E+00
  57   57   57     Tl   81  --   2.10475754E+02  8.21075292E+01  2.75286783E-01  1.41971622E+01
  58   58   58     Tl   81  --   2.13230423E+02  7.48427579E+01  1.04073280E-01  1.41932924E+01
  59   59   59     Tl   81  --   2.11226678E+02  7.61716145E+01 -1.51444435E-01  1.41955530E+01
  60   60   60     Tl   81  --   2.12950338E+02  7.36529076E+01  1.74222072E-01  1.41941805E+01
------------------------------------------------------------------------------------------------
  Sum                            1.01049318E+04  1.40943555E+03 -5.42917933E-11  5.40000003E+02
```

critic2 took 24.9 s, reading the grids included, with 16 threads (Intel(R) Xeon(R) Processor).

The basins hold 540.000 of the cell's 540 valence electrons, and fill 1497.40 of its 1497.40 Å³. An atom's charge is the valence count that the calculation gives it, less the electrons N in its basin. Its radius is that of a sphere of the basin's volume.

The moments are sums of VASP's spin density in soft-edged spheres round the atoms, as large as can be without overlapping (radii V 1.12 Å). They miss the spin between the spheres, so they can lie below VASP's projected moments.

| Site | Atoms | Fractional position | Valence | N | Charge (e) | Volume (Å³) | Radius (Å) | Moment in a sphere (μB) |
| --- | --- | --- | --- | --- | --- | --- | --- | --- |
| Rb1 | 1 | 0.052 0.334 0.613 | 9 | 8.120 | +0.880 | 27.26 | 1.87 | 0.00 |
| Rb2 | 1 | 0.993 0.833 0.781 | 9 | 8.117 | +0.883 | 27.51 | 1.87 | 0.00 |
| Rb3 | 1 | 0.808 0.334 0.388 | 9 | 8.119 | +0.881 | 27.45 | 1.87 | 0.00 |
| Rb4 | 1 | 0.447 0.333 0.276 | 9 | 8.117 | +0.883 | 27.62 | 1.88 | 0.00 |
| K1 | 1 | 0.881 0.334 0.947 | 9 | 8.115 | +0.885 | 21.91 | 1.74 | 0.00 |
| K2 | 1 | 0.420 0.833 0.891 | 9 | 8.115 | +0.885 | 21.98 | 1.74 | 0.00 |
| K3 | 1 | 0.193 0.333 0.054 | 9 | 8.115 | +0.885 | 22.00 | 1.74 | 0.00 |
| K4 | 1 | 0.653 0.834 0.111 | 9 | 8.114 | +0.886 | 21.98 | 1.74 | 0.00 |
| Tl1 | 1 | 0.600 0.833 0.555 | 15 | 14.197 | +0.803 | 31.19 | 1.95 | 0.00 |
| Tl2 | 1 | 0.503 0.334 0.724 | 15 | 14.193 | +0.807 | 31.60 | 1.96 | 0.00 |
| Tl3 | 1 | 0.260 0.833 0.445 | 15 | 14.196 | +0.804 | 31.30 | 1.96 | 0.00 |
| Tl4 | 1 | 0.993 0.833 0.220 | 15 | 14.194 | +0.806 | 31.56 | 1.96 | 0.00 |
| V1 | 1 | 0.037 0.834 0.000 | 13 | 11.596 | +1.404 | 11.01 | 1.38 | +2.47 |
| V2 | 1 | 0.537 0.834 0.000 | 13 | 11.593 | +1.407 | 11.09 | 1.38 | +2.48 |
| V3 | 1 | 0.219 0.834 0.668 | 13 | 11.594 | +1.406 | 11.07 | 1.38 | +2.47 |
| V4 | 1 | 0.719 0.834 0.668 | 13 | 11.592 | +1.408 | 11.00 | 1.38 | +2.47 |
| V5 | 1 | 0.275 0.333 0.837 | 13 | 11.594 | +1.406 | 11.01 | 1.38 | +2.47 |
| V6 | 1 | 0.776 0.334 0.836 | 13 | 11.594 | +1.406 | 11.07 | 1.38 | +2.47 |
| V7 | 1 | 0.432 0.333 0.500 | 13 | 11.592 | +1.408 | 10.97 | 1.38 | +2.47 |
| V8 | 1 | 0.932 0.333 0.500 | 13 | 11.592 | +1.408 | 11.07 | 1.38 | +2.47 |
| V9 | 1 | 0.807 0.333 0.164 | 13 | 11.594 | +1.406 | 11.00 | 1.38 | +2.47 |
| V10 | 1 | 0.308 0.333 0.164 | 13 | 11.593 | +1.407 | 11.08 | 1.38 | +2.47 |
| V11 | 1 | 0.631 0.833 0.332 | 13 | 11.595 | +1.405 | 11.06 | 1.38 | +2.47 |
| V12 | 1 | 0.131 0.833 0.332 | 13 | 11.592 | +1.408 | 11.04 | 1.38 | +2.47 |
| Cl1 | 1 | 0.295 0.587 0.973 | 7 | 7.765 | -0.765 | 29.99 | 1.93 | +0.01 |
| Cl2 | 1 | 0.173 0.089 0.528 | 7 | 7.745 | -0.745 | 28.16 | 1.89 | +0.01 |
| Cl3 | 1 | 0.295 0.075 0.972 | 7 | 7.764 | -0.764 | 29.88 | 1.93 | +0.01 |
| Cl4 | 1 | 0.172 0.577 0.528 | 7 | 7.745 | -0.745 | 28.17 | 1.89 | +0.01 |
| Cl5 | 1 | 0.804 0.829 0.945 | 7 | 7.761 | -0.761 | 29.63 | 1.92 | +0.01 |
| Cl6 | 1 | 0.661 0.333 0.555 | 7 | 7.746 | -0.746 | 28.28 | 1.89 | +0.01 |
| Cl7 | 1 | 0.480 0.590 0.640 | 7 | 7.748 | -0.748 | 28.54 | 1.90 | +0.01 |
| Cl8 | 1 | 0.958 0.590 0.696 | 7 | 7.755 | -0.755 | 28.55 | 1.90 | +0.01 |
| Cl9 | 1 | 0.480 0.076 0.640 | 7 | 7.747 | -0.747 | 28.52 | 1.90 | +0.01 |
| Cl10 | 1 | 0.957 0.077 0.696 | 7 | 7.755 | -0.755 | 28.53 | 1.90 | +0.01 |
| Cl11 | 1 | 0.988 0.834 0.613 | 7 | 7.750 | -0.750 | 28.39 | 1.89 | +0.01 |
| Cl12 | 1 | 0.447 0.834 0.723 | 7 | 7.747 | -0.747 | 28.37 | 1.89 | +0.01 |
| Cl13 | 1 | 0.536 0.089 0.809 | 7 | 7.757 | -0.757 | 29.32 | 1.91 | +0.01 |
| Cl14 | 1 | 0.016 0.092 0.865 | 7 | 7.763 | -0.763 | 29.65 | 1.92 | +0.01 |
| Cl15 | 1 | 0.536 0.576 0.808 | 7 | 7.757 | -0.757 | 29.23 | 1.91 | +0.01 |
| Cl16 | 1 | 0.016 0.576 0.864 | 7 | 7.763 | -0.763 | 29.59 | 1.92 | +0.01 |
| Cl17 | 1 | 0.048 0.332 0.781 | 7 | 7.753 | -0.753 | 28.48 | 1.89 | +0.01 |
| Cl18 | 1 | 0.507 0.336 0.891 | 7 | 7.760 | -0.760 | 29.56 | 1.92 | +0.01 |
| Cl19 | 1 | 0.691 0.089 0.473 | 7 | 7.746 | -0.746 | 28.17 | 1.89 | +0.01 |
| Cl20 | 1 | 0.779 0.593 0.029 | 7 | 7.765 | -0.765 | 29.90 | 1.93 | +0.01 |
| Cl21 | 1 | 0.691 0.577 0.473 | 7 | 7.746 | -0.746 | 28.16 | 1.89 | +0.01 |
| Cl22 | 1 | 0.780 0.080 0.027 | 7 | 7.765 | -0.765 | 29.97 | 1.93 | +0.01 |
| Cl23 | 1 | 0.203 0.333 0.445 | 7 | 7.747 | -0.747 | 28.24 | 1.89 | +0.01 |
| Cl24 | 1 | 0.270 0.839 0.055 | 7 | 7.762 | -0.762 | 29.65 | 1.92 | +0.01 |
| Cl25 | 1 | 0.066 0.088 0.137 | 7 | 7.755 | -0.755 | 29.13 | 1.91 | +0.01 |
| Cl26 | 1 | 0.549 0.088 0.192 | 7 | 7.756 | -0.756 | 28.87 | 1.90 | +0.01 |
| Cl27 | 1 | 0.066 0.575 0.136 | 7 | 7.756 | -0.756 | 29.21 | 1.91 | +0.01 |
| Cl28 | 1 | 0.549 0.579 0.191 | 7 | 7.757 | -0.757 | 28.94 | 1.90 | +0.01 |
| Cl29 | 1 | 0.575 0.330 0.109 | 7 | 7.761 | -0.761 | 29.56 | 1.92 | +0.01 |
| Cl30 | 1 | 0.038 0.335 0.219 | 7 | 7.748 | -0.748 | 28.29 | 1.89 | +0.01 |
| Cl31 | 1 | 0.891 0.591 0.304 | 7 | 7.755 | -0.755 | 28.92 | 1.90 | +0.01 |
| Cl32 | 1 | 0.371 0.591 0.361 | 7 | 7.755 | -0.755 | 28.98 | 1.91 | +0.01 |
| Cl33 | 1 | 0.891 0.075 0.304 | 7 | 7.755 | -0.755 | 28.94 | 1.90 | +0.01 |
| Cl34 | 1 | 0.371 0.076 0.360 | 7 | 7.755 | -0.755 | 29.01 | 1.91 | +0.01 |
| Cl35 | 1 | 0.399 0.833 0.277 | 7 | 7.752 | -0.752 | 28.38 | 1.89 | +0.01 |
| Cl36 | 1 | 0.862 0.834 0.388 | 7 | 7.751 | -0.751 | 28.40 | 1.89 | +0.01 |

For an error bar the charges were found again in r²SCAN+U with lighter settings: 500 eV, a 1×1×1 mesh, a grid of 80×90×432 points and no rVV10.

```
* Integrated atomic properties
# Integrable properties 1 to 4
# Id   cp   ncp   Name  Z   mult     Volume            Pop             Lap          electrons
  1    1    1      Cl   17  --   2.02590508E+02  1.70833927E+01 -5.27169468E-02  7.76897068E+00
  2    2    2      Cl   17  --   1.89994555E+02  1.97142623E+01 -3.28458049E-02  7.74915094E+00
  3    3    3      Cl   17  --   2.01835341E+02  1.73664043E+01 -1.63967791E-01  7.76797707E+00
  4    4    4      Cl   17  --   1.90090313E+02  1.95550877E+01 -1.30268877E-01  7.74936535E+00
  5    5    5      Cl   17  --   1.99815913E+02  1.70510128E+01 -3.43878270E-01  7.76437736E+00
  6    6    6      Cl   17  --   1.90182757E+02  2.23093463E+01 -2.50505334E-01  7.72280222E+00
  7    7    7      Cl   17  --   1.92501608E+02  1.71940783E+01  2.52535083E-01  7.75419720E+00
  8    8    8      Cl   17  --   1.92689137E+02  1.73444800E+01 -1.51430140E-01  7.75644274E+00
  9    9    9      Cl   17  --   1.92418928E+02  1.71590668E+01  2.89486170E-01  7.75404626E+00
  10   10   10     Cl   17  --   1.92574645E+02  1.72759436E+01 -1.41901084E-01  7.75628498E+00
  11   11   11     Cl   17  --   1.91348856E+02  1.94311946E+01  1.22073482E+00  7.75366093E+00
  12   12   12     Cl   17  --   1.90822490E+02  1.73325157E+01  3.54845394E+00  7.72350029E+00
  13   13   13     Cl   17  --   1.97926689E+02  1.75055202E+01 -2.20764677E-01  7.77195379E+00
  14   14   14     Cl   17  --   2.00060449E+02  1.72902069E+01 -8.05027089E-02  7.77470313E+00
  15   15   15     Cl   17  --   1.97290550E+02  1.86191721E+01 -5.67813170E-01  7.77105063E+00
  16   16   16     Cl   17  --   1.99641071E+02  1.72574503E+01  8.54620053E-02  7.77497060E+00
  17   17   17     Cl   17  --   1.91890714E+02  1.74915237E+01  2.18460927E-01  7.76599745E+00
  18   18   18     Cl   17  --   1.99077843E+02  1.75721367E+01 -4.22150415E-01  7.76892259E+00
  19   19   19     Cl   17  --   1.89979449E+02  1.75872240E+01 -1.12399829E-01  7.74958326E+00
  20   20   20     Cl   17  --   2.01920014E+02  1.70109375E+01 -5.96179951E-01  7.76746592E+00
  21   21   21     Cl   17  --   1.89906012E+02  1.78632160E+01 -2.70929653E-01  7.74963470E+00
  22   22   22     Cl   17  --   2.02457227E+02  1.72670170E+01  3.41240721E-01  7.76828462E+00
  23   23   23     Cl   17  --   1.89866480E+02  1.74544724E+01  2.26079722E+00  7.72268163E+00
  24   24   24     Cl   17  --   1.99847747E+02  1.71466459E+01 -7.88755672E-01  7.76334174E+00
  25   25   25     Cl   17  --   1.96512784E+02  1.91831777E+01  2.10332353E-01  7.76977389E+00
  26   26   26     Cl   17  --   1.94880056E+02  1.93090919E+01  2.81289077E-02  7.76708205E+00
  27   27   27     Cl   17  --   1.97059328E+02  1.72027520E+01 -4.08974759E-01  7.77009387E+00
  28   28   28     Cl   17  --   1.95409359E+02  1.75377310E+01  1.16889502E-01  7.76779599E+00
  29   29   29     Cl   17  --   1.99136139E+02  1.88396643E+01 -5.24837716E-01  7.76921024E+00
  30   30   30     Cl   17  --   1.90221984E+02  1.78371495E+01  1.24599389E+00  7.73366114E+00
  31   31   31     Cl   17  --   1.95309343E+02  1.73088788E+01 -7.72041807E-02  7.76119735E+00
  32   32   32     Cl   17  --   1.95761044E+02  1.76310787E+01 -6.80606247E-02  7.76127179E+00
  33   33   33     Cl   17  --   1.95440706E+02  1.74568420E+01 -1.16829508E-01  7.76113665E+00
  34   34   34     Cl   17  --   1.95957901E+02  1.74741818E+01 -4.04199871E-02  7.76153368E+00
  35   35   35     Cl   17  --   1.91370235E+02  1.84524004E+01 -2.66017684E-01  7.75740997E+00
  36   36   36     Cl   17  --   1.91595902E+02  1.77391030E+01  2.03625968E-01  7.75771346E+00
  37   37   37     K    19  --   1.47823791E+02  1.79363644E+01  3.20126743E-01  8.10982567E+00
  38   38   38     K    19  --   1.48369313E+02  1.75462416E+01  6.11424234E-01  8.11076723E+00
  39   39   39     K    19  --   1.48370110E+02  1.73741846E+01  2.40101426E-01  8.10862754E+00
  40   40   40     K    19  --   1.48274604E+02  1.89947359E+01  1.28053751E+00  8.10828395E+00
  41   41   41     V    23  --   7.41904207E+01  3.37906299E+01  3.69854840E-01  1.15926810E+01
  42   42   42     V    23  --   7.46519250E+01  3.31173376E+01  1.20537854E-01  1.15889657E+01
  43   43   43     V    23  --   7.45001974E+01  2.05072731E+01 -1.37977221E-02  1.15887232E+01
  44   44   44     V    23  --   7.40182223E+01  2.05541502E+01 -1.61573238E+00  1.15868407E+01
  45   45   45     V    23  --   7.45354510E+01  2.15967943E+01  5.50363717E-02  1.15630114E+01
  46   46   46     V    23  --   7.49702899E+01  2.21646282E+01  3.20698814E-02  1.15662518E+01
  47   47   47     V    23  --   7.38619200E+01  2.11467141E+01  1.84028718E-02  1.15845419E+01
  48   48   48     V    23  --   7.45070721E+01  2.11258606E+01 -1.58583951E+00  1.15844407E+01
  49   49   49     V    23  --   7.44999275E+01  2.11211438E+01 -4.80181456E-02  1.15663725E+01
  50   50   50     V    23  --   7.50214528E+01  2.12299426E+01 -1.23728633E-01  1.15680982E+01
  51   51   51     V    23  --   7.44776274E+01  2.04342959E+01 -5.79738931E-02  1.15912151E+01
  52   52   52     V    23  --   7.43031437E+01  2.04395609E+01  5.38896558E-01  1.15879099E+01
  53   53   53     Rb   37  --   1.83819220E+02  5.83502896E+01 -3.61890001E-02  8.11141084E+00
  54   54   54     Rb   37  --   1.85551527E+02  3.44719994E+01 -5.54547306E-01  8.11107241E+00
  55   55   55     Rb   37  --   1.85097452E+02  3.44986538E+01 -4.01392007E-01  8.11219517E+00
  56   56   56     Rb   37  --   1.86307263E+02  3.49447190E+01 -4.17498969E-01  8.11060511E+00
  57   57   57     Tl   81  --   2.11478673E+02  9.27326729E+01 -5.34927551E-01  1.42108088E+01
  58   58   58     Tl   81  --   2.14532465E+02  8.43281366E+01 -9.28113752E-01  1.42106787E+01
  59   59   59     Tl   81  --   2.12285418E+02  7.72068115E+01 -6.39489729E-01  1.42100600E+01
  60   60   60     Tl   81  --   2.14100241E+02  7.82735945E+01 -8.22526405E-01  1.42093594E+01
------------------------------------------------------------------------------------------------
  Sum                            1.01049318E+04  1.48874109E+03 -1.38134282E-10  5.39999993E+02
```

critic2 took 9.3 s, reading the grids included, with 16 threads (Intel(R) Xeon(R) Processor).

Then they were found with those settings in the hybrid HSE06, with no U.

```
       N       E                     dE             d eps       ncg     rms          rms(c)
DAV:   1    -0.392510403038E+03   -0.39251E+03   -0.82628E+00  1890   0.144E+01    0.719E+00
DAV:   2    -0.392621780214E+03   -0.11138E+00   -0.85405E-01  2430   0.356E+00    0.104E+01
DAV:   3    -0.392623533163E+03   -0.17529E-02   -0.99097E-02  2640   0.141E+00    0.830E+00
DAV:   4    -0.392621051783E+03    0.24814E-02   -0.20889E-02  1680   0.661E-01    0.686E+00
DAV:   5    -0.392619180484E+03    0.18713E-02   -0.11477E-02  1740   0.384E-01    0.526E+00
DAV:   6    -0.392617863254E+03    0.13172E-02   -0.35526E-03  1290   0.290E-01    0.412E+00
DAV:   7    -0.392617126449E+03    0.73680E-03   -0.34747E-03  1350   0.315E-01    0.313E+00
DAV:   8    -0.392616838332E+03    0.28812E-03   -0.31787E-03  1260   0.292E-01    0.238E+00
DAV:   9    -0.392616821584E+03    0.16749E-04   -0.27080E-03  1200   0.280E-01    0.180E+00
DAV:  10    -0.392617109534E+03   -0.28795E-03   -0.36035E-03  1110   0.285E-01    0.136E+00
DAV:  11    -0.392617921076E+03   -0.81154E-03   -0.60119E-03  1170   0.276E-01    0.103E+00
DAV:  12    -0.392619633645E+03   -0.17126E-02   -0.10368E-02  1230   0.278E-01    0.822E-01
DAV:  13    -0.392622965216E+03   -0.33316E-02   -0.18273E-02  1230   0.271E-01    0.700E-01
DAV:  14    -0.392629323569E+03   -0.63584E-02   -0.33588E-02  1380   0.280E-01    0.705E-01
DAV:  15    -0.392641201378E+03   -0.11878E-01   -0.60804E-02  1380   0.303E-01    0.823E-01
DAV:  16    -0.392662563912E+03   -0.21363E-01   -0.10695E-01  1410   0.344E-01    0.104E+00
DAV:  17    -0.392699300799E+03   -0.36737E-01   -0.17920E-01  1860   0.416E-01    0.132E+00
DAV:  18    -0.392757036196E+03   -0.57735E-01   -0.25957E-01  1740   0.518E-01    0.161E+00
DAV:  19    -0.392837543352E+03   -0.80507E-01   -0.26449E-01  1920   0.613E-01    0.184E+00
DAV:  20    -0.392934435723E+03   -0.96892E-01   -0.31473E-01  1800   0.740E-01    0.197E+00
DAV:  21    -0.393034934783E+03   -0.10050E+00   -0.33380E-01  2070   0.792E-01    0.196E+00
DAV:  22    -0.393124565681E+03   -0.89631E-01   -0.29480E-01  1920   0.804E-01    0.182E+00
DAV:  23    -0.393191803274E+03   -0.67238E-01   -0.19210E-01  2010   0.722E-01    0.156E+00
DAV:  24    -0.393233238747E+03   -0.41435E-01   -0.34053E-02  1830   0.618E-01    0.123E+00
DAV:  25    -0.393254477316E+03   -0.21239E-01   -0.16023E-02  1710   0.491E-01    0.919E-01
DAV:  26    -0.393263947750E+03   -0.94704E-02   -0.98188E-03  1680   0.364E-01    0.661E-01
DAV:  27    -0.393267673042E+03   -0.37253E-02   -0.48927E-03  1620   0.267E-01    0.471E-01
DAV:  28    -0.393269006593E+03   -0.13336E-02   -0.27272E-03  1530   0.188E-01    0.337E-01
DAV:  29    -0.393269369621E+03   -0.36303E-03   -0.12215E-03  1320   0.145E-01
   1 F= -.39326937E+03 E0= -.39326937E+03  d E =-.116702E-53  mag=    32.0000
```

```
* Integrated atomic properties
# Integrable properties 1 to 4
# Id   cp   ncp   Name  Z   mult     Volume            Pop             Lap          electrons
  1    1    1      Cl   17  --   2.02214027E+02  1.70812862E+01 -7.85909460E-02  7.76611401E+00
  2    2    2      Cl   17  --   1.89973914E+02  1.97159948E+01 -1.07138997E-02  7.75378245E+00
  3    3    3      Cl   17  --   2.01457245E+02  1.73643271E+01 -1.78643094E-01  7.76513634E+00
  4    4    4      Cl   17  --   1.90070818E+02  1.95568201E+01 -1.03854155E-01  7.75398957E+00
  5    5    5      Cl   17  --   1.99402346E+02  1.70483070E+01 -3.27477899E-01  7.76055250E+00
  6    6    6      Cl   17  --   1.90156070E+02  2.23097261E+01  1.65792943E-01  7.72580225E+00
  7    7    7      Cl   17  --   1.92468220E+02  1.71956696E+01  9.33172207E-02  7.75836210E+00
  8    8    8      Cl   17  --   1.92591415E+02  1.73453752E+01 -1.42727592E-01  7.75906217E+00
  9    9    9      Cl   17  --   1.92385735E+02  1.71606454E+01  1.25281746E-01  7.75819318E+00
  10   10   10     Cl   17  --   1.92478137E+02  1.72768428E+01 -1.31229642E-01  7.75891045E+00
  11   11   11     Cl   17  --   1.91242847E+02  1.94311797E+01  1.34253817E+00  7.75616514E+00
  12   12   12     Cl   17  --   1.90866488E+02  1.73350829E+01  3.74220025E+00  7.72733748E+00
  13   13   13     Cl   17  --   1.97682129E+02  1.75025349E+01 -2.74899500E-01  7.76825177E+00
  14   14   14     Cl   17  --   1.99857361E+02  1.72872417E+01 -9.27662244E-02  7.77065217E+00
  15   15   15     Cl   17  --   1.97054897E+02  1.86163087E+01 -6.46039599E-01  7.76751027E+00
  16   16   16     Cl   17  --   1.99436351E+02  1.72543799E+01  7.86673742E-02  7.77083476E+00
  17   17   17     Cl   17  --   1.91691197E+02  1.74883599E+01  6.62519760E-02  7.76244474E+00
  18   18   18     Cl   17  --   1.98924139E+02  1.75699355E+01 -4.41647569E-01  7.76596491E+00
  19   19   19     Cl   17  --   1.90032871E+02  1.75906988E+01 -7.27790736E-02  7.75526528E+00
  20   20   20     Cl   17  --   2.01621686E+02  1.70099388E+01 -6.27331638E-01  7.76595091E+00
  21   21   21     Cl   17  --   1.89959433E+02  1.78666586E+01 -2.45252979E-01  7.75532534E+00
  22   22   22     Cl   17  --   2.02162206E+02  1.72659366E+01  3.51717889E-01  7.76670068E+00
  23   23   23     Cl   17  --   1.89959345E+02  1.74575645E+01  2.32298927E+00  7.72713787E+00
  24   24   24     Cl   17  --   1.99587632E+02  1.71460262E+01 -7.27902409E-01  7.76212842E+00
  25   25   25     Cl   17  --   1.96277495E+02  1.91802349E+01  2.09616513E-01  7.76591938E+00
  26   26   26     Cl   17  --   1.94613759E+02  1.93064988E+01  6.31502828E-02  7.76302768E+00
  27   27   27     Cl   17  --   1.96817418E+02  1.71997670E+01 -4.18004766E-01  7.76616943E+00
  28   28   28     Cl   17  --   1.95143002E+02  1.75350738E+01  1.41397423E-01  7.76366581E+00
  29   29   29     Cl   17  --   1.98812649E+02  1.88347075E+01 -6.04991367E-01  7.76354565E+00
  30   30   30     Cl   17  --   1.90104224E+02  1.78354829E+01  1.32694635E+00  7.73042881E+00
  31   31   31     Cl   17  --   1.95130469E+02  1.73102919E+01 -1.17483117E-01  7.76133812E+00
  32   32   32     Cl   17  --   1.95468528E+02  1.76306471E+01 -6.93029571E-02  7.76013331E+00
  33   33   33     Cl   17  --   1.95264565E+02  1.74582782E+01 -1.56044367E-01  7.76133674E+00
  34   34   34     Cl   17  --   1.95664552E+02  1.74737350E+01 -5.37900158E-02  7.76033380E+00
  35   35   35     Cl   17  --   1.91272048E+02  1.84548958E+01 -3.06685822E-01  7.75859390E+00
  36   36   36     Cl   17  --   1.91275306E+02  1.77377593E+01  1.43274676E-01  7.75597814E+00
  37   37   37     K    19  --   1.48275151E+02  1.79361101E+01  3.42121834E-01  8.10905869E+00
  38   38   38     K    19  --   1.48814733E+02  1.75456470E+01  6.04641152E-01  8.10909013E+00
  39   39   39     K    19  --   1.48842662E+02  1.73737654E+01  2.51628284E-01  8.10826287E+00
  40   40   40     K    19  --   1.48725371E+02  1.89943375E+01  1.28952181E+00  8.10746765E+00
  41   41   41     V    23  --   7.46771336E+01  3.37965888E+01  3.62561093E-01  1.15983572E+01
  42   42   42     V    23  --   7.51262478E+01  3.31227944E+01  1.82577731E-01  1.15940959E+01
  43   43   43     V    23  --   7.49726674E+01  2.05122714E+01 -1.17320092E-02  1.15949360E+01
  44   44   44     V    23  --   7.44830246E+01  2.05596662E+01 -1.54637398E+00  1.15932431E+01
  45   45   45     V    23  --   7.48630944E+01  2.16179251E+01  3.44565057E-01  1.15848535E+01
  46   46   46     V    23  --   7.53426579E+01  2.21736482E+01 -1.57863739E-01  1.15757053E+01
  47   47   47     V    23  --   7.43208651E+01  2.11521349E+01 -3.14625633E-03  1.15923875E+01
  48   48   48     V    23  --   7.49797755E+01  2.11304201E+01 -1.51512529E+00  1.15921663E+01
  49   49   49     V    23  --   7.48782293E+01  2.11352451E+01 -1.36665101E-01  1.15745227E+01
  50   50   50     V    23  --   7.52861328E+01  2.12525052E+01  7.85323137E-03  1.15843305E+01
  51   51   51     V    23  --   7.49431558E+01  2.04415086E+01 -3.90326534E-02  1.15969046E+01
  52   52   52     V    23  --   7.47688699E+01  2.04464530E+01  5.34132621E-01  1.15937650E+01
  53   53   53     Rb   37  --   1.84234614E+02  5.83500988E+01 -2.74115998E-01  8.11343197E+00
  54   54   54     Rb   37  --   1.85885771E+02  3.44714706E+01 -5.63784492E-01  8.10975590E+00
  55   55   55     Rb   37  --   1.85461505E+02  3.44984937E+01 -4.10205857E-01  8.11142405E+00
  56   56   56     Rb   37  --   1.86637790E+02  3.49445257E+01 -4.00244356E-01  8.10847484E+00
  57   57   57     Tl   81  --   2.10998028E+02  9.27101721E+01 -6.16783535E-01  1.41913806E+01
  58   58   58     Tl   81  --   2.13953320E+02  8.43045171E+01 -1.00297676E+00  1.41883735E+01
  59   59   59     Tl   81  --   2.11791459E+02  7.71850208E+01 -7.22746189E-01  1.41895035E+01
  60   60   60     Tl   81  --   2.13549016E+02  7.82525858E+01 -8.63790055E-01  1.41864564E+01
------------------------------------------------------------------------------------------------
  Sum                            1.01049318E+04  1.48874212E+03 -1.12845955E-10  5.39999993E+02
```

The error bar is the root of the sum of the squares of the two changes in each element's mean. It covers the settings and the choice between these two functionals, and not the choice of how to divide space.

| Element | First run (e) | Lighter settings (e) | HSE06 (e) | ± |
| --- | --- | --- | --- | --- |
| Rb | +0.881 | +0.889 | +0.889 | 0.007 |
| K | +0.885 | +0.891 | +0.892 | 0.005 |
| Tl | +0.805 | +0.790 | +0.811 | 0.026 |
| V | +1.407 | +1.419 | +1.410 | 0.015 |
| Cl | -0.755 | -0.759 | -0.758 | 0.004 |

Hirshfeld's rule divides space otherwise. It shares the density at each point among the atoms in proportion to their free, neutral densities, and usually gives smaller charges. Here it was applied to the smooth valence density of the first run.

```
* Integrated atomic properties
# Integrable properties 1 to 4
# Id   cp   ncp   Name  Z   mult     Volume            Pop             Lap          electrons
  1    1    1      Cl   17  --   1.50207497E+02  1.65989002E+01 -1.32819423E+00  7.11307469E+00
  2    2    2      Cl   17  --   1.47168163E+02  1.67157962E+01 -1.22825540E+00  7.13470873E+00
  3    3    3      Cl   17  --   1.50003989E+02  1.64136096E+01 -1.32095702E+00  7.11314209E+00
  4    4    4      Cl   17  --   1.47203016E+02  1.66033387E+01 -1.22580715E+00  7.13468379E+00
  5    5    5      Cl   17  --   1.49339630E+02  1.71977438E+01 -1.32764349E+00  7.11338519E+00
  6    6    6      Cl   17  --   1.46956765E+02  1.65134420E+01 -1.24092728E+00  7.12844072E+00
  7    7    7      Cl   17  --   1.47561192E+02  1.83113118E+01 -1.28319143E+00  7.12646273E+00
  8    8    8      Cl   17  --   1.47887309E+02  1.71054191E+01 -1.26597509E+00  7.13396432E+00
  9    9    9      Cl   17  --   1.47525364E+02  1.70130110E+01 -1.26238189E+00  7.12646990E+00
  10   10   10     Cl   17  --   1.47811993E+02  1.68393265E+01 -1.25985428E+00  7.13379262E+00
  11   11   11     Cl   17  --   1.47624865E+02  1.71921315E+01 -1.26345664E+00  7.13031192E+00
  12   12   12     Cl   17  --   1.47009496E+02  1.67325981E+01 -1.25860101E+00  7.12570971E+00
  13   13   13     Cl   17  --   1.49020593E+02  1.73940742E+01 -1.30975286E+00  7.12068440E+00
  14   14   14     Cl   17  --   1.49453621E+02  1.68899162E+01 -1.32341890E+00  7.11599341E+00
  15   15   15     Cl   17  --   1.48708598E+02  1.70267502E+01 -1.30340766E+00  7.12015027E+00
  16   16   16     Cl   17  --   1.49123833E+02  1.64647919E+01 -1.31349144E+00  7.11600311E+00
  17   17   17     Cl   17  --   1.47667250E+02  1.71447718E+01 -1.27144118E+00  7.13035076E+00
  18   18   18     Cl   17  --   1.49198368E+02  1.64983842E+01 -1.30571988E+00  7.11397476E+00
  19   19   19     Cl   17  --   1.47134068E+02  1.78194941E+01 -1.24651935E+00  7.13557166E+00
  20   20   20     Cl   17  --   1.50047678E+02  1.70761602E+01 -1.33332085E+00  7.11364173E+00
  21   21   21     Cl   17  --   1.47095242E+02  1.74003353E+01 -1.23959028E+00  7.13561647E+00
  22   22   22     Cl   17  --   1.50131226E+02  1.84608809E+01 -1.35849120E+00  7.11351841E+00
  23   23   23     Cl   17  --   1.46606348E+02  1.72458876E+01 -1.25849961E+00  7.12845107E+00
  24   24   24     Cl   17  --   1.49570968E+02  1.70382655E+01 -1.31978493E+00  7.11517427E+00
  25   25   25     Cl   17  --   1.48302127E+02  1.87442623E+01 -1.32520323E+00  7.11823819E+00
  26   26   26     Cl   17  --   1.48834546E+02  1.70228105E+01 -1.26832027E+00  7.13270978E+00
  27   27   27     Cl   17  --   1.48709175E+02  1.66333244E+01 -1.28965053E+00  7.11906357E+00
  28   28   28     Cl   17  --   1.49037891E+02  1.69494948E+01 -1.26698634E+00  7.13247673E+00
  29   29   29     Cl   17  --   1.49366607E+02  1.74144938E+01 -1.32151023E+00  7.11571320E+00
  30   30   30     Cl   17  --   1.46566908E+02  1.66021867E+01 -1.25801497E+00  7.12608366E+00
  31   31   31     Cl   17  --   1.48283660E+02  1.75113487E+01 -1.30524047E+00  7.12245689E+00
  32   32   32     Cl   17  --   1.48599121E+02  1.67638148E+01 -1.28991290E+00  7.12264916E+00
  33   33   33     Cl   17  --   1.48374540E+02  1.66718568E+01 -1.29063311E+00  7.12235495E+00
  34   34   34     Cl   17  --   1.48696308E+02  1.64759454E+01 -1.28377498E+00  7.12282400E+00
  35   35   35     Cl   17  --   1.47356569E+02  1.75553665E+01 -1.27607168E+00  7.12992469E+00
  36   36   36     Cl   17  --   1.47594175E+02  1.65014742E+01 -1.25352122E+00  7.12923651E+00
  37   37   37     K    19  --   2.26759963E+02  1.83915883E+01  1.66748806E+00  8.75975994E+00
  38   38   38     K    19  --   2.27744797E+02  1.92554529E+01  1.66328684E+00  8.75989961E+00
  39   39   39     K    19  --   2.27607513E+02  1.81745061E+01  1.67622571E+00  8.75911377E+00
  40   40   40     K    19  --   2.27600538E+02  1.82038455E+01  1.71207290E+00  8.76874823E+00
  41   41   41     V    23  --   1.48236042E+02  2.22258550E+01  2.32154905E+00  1.29051722E+01
  42   42   42     V    23  --   1.51553949E+02  2.22050798E+01  2.32839604E+00  1.28969108E+01
  43   43   43     V    23  --   1.47881347E+02  2.26056448E+01  2.38554878E+00  1.29190180E+01
  44   44   44     V    23  --   1.46682140E+02  2.26055475E+01  2.39053405E+00  1.29212509E+01
  45   45   45     V    23  --   1.48149058E+02  2.22291733E+01  2.33686637E+00  1.29092193E+01
  46   46   46     V    23  --   1.49354587E+02  2.24503342E+01  2.33367782E+00  1.29061283E+01
  47   47   47     V    23  --   1.45084278E+02  2.29678662E+01  2.40327585E+00  1.29293010E+01
  48   48   48     V    23  --   1.48633202E+02  2.29263590E+01  2.40057995E+00  1.29231268E+01
  49   49   49     V    23  --   1.46969835E+02  2.26516528E+01  2.36951399E+00  1.29171091E+01
  50   50   50     V    23  --   1.49815946E+02  2.28123965E+01  2.37000650E+00  1.29109268E+01
  51   51   51     V    23  --   1.47418390E+02  2.27362134E+01  2.34857439E+00  1.29149872E+01
  52   52   52     V    23  --   1.48163195E+02  2.27267583E+01  2.35543424E+00  1.29127491E+01
  53   53   53     Rb   37  --   2.59320417E+02  3.54387213E+01  1.80917369E+00  8.78629874E+00
  54   54   54     Rb   37  --   2.60796578E+02  3.54770287E+01  1.76651709E+00  8.77027842E+00
  55   55   55     Rb   37  --   2.59884780E+02  3.52013185E+01  1.76869708E+00  8.77371535E+00
  56   56   56     Rb   37  --   2.60726343E+02  3.51996692E+01  1.76349831E+00  8.76970248E+00
  57   57   57     Tl   81  --   2.58211003E+02  8.25256142E+01  1.05435483E+00  1.46165922E+01
  58   58   58     Tl   81  --   2.60152070E+02  7.52431102E+01  1.00222220E+00  1.45954355E+01
  59   59   59     Tl   81  --   2.58806711E+02  7.65870078E+01  1.04853307E+00  1.46122741E+01
  60   60   60     Tl   81  --   2.59600419E+02  7.40520875E+01  1.00149618E+00  1.45952769E+01
------------------------------------------------------------------------------------------------
  Sum                            1.01049318E+04  1.40943555E+03 -9.31297706E-10  5.40000003E+02
```

critic2 took 48.8 s, reading the grids included, with 16 threads (Intel(R) Xeon(R) Processor).

| Element | Valence | Mean N | Hirshfeld charge (e) | Bader charge (e) |
| --- | --- | --- | --- | --- |
| Rb | 9 | 8.775 | +0.225 | +0.881 |
| K | 9 | 8.762 | +0.238 | +0.885 |
| Tl | 15 | 14.605 | +0.395 | +0.805 |
| V | 13 | 12.914 | +0.086 | +1.407 |
| Cl | 7 | 7.124 | -0.124 | -0.755 |

The nominal charges are oxidation states that were assumed with the composition, and not calculated, so they need not be this structure's. Against them the mean Bader charges are Rb +0.88 for +1 (88%), K +0.89 for +1 (89%), Tl +0.80 for +1 (80%), V +1.41 for +2 (70%) and Cl -0.75 for -1 (75%).

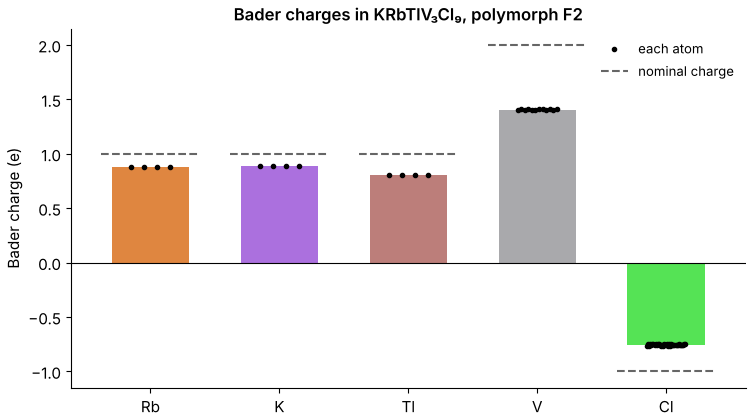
Ordering F2-169 (P1). The Bader charge of each atom (dots) and each element's mean (bars), with the assumed nominal charges (dashed).

Neighbours are pairs with no third atom in the sphere that they span, and within 1.2 times either atom's nearest distance, with each distance scaled by the two covalent radii. A contact with under a fifth of the density of the densest one between the same elements is left out, as is one whose line dips twice. Along each pair's straight line the density of all electrons was interpolated, and its least value found. That lies close to the bond critical point of an unbent bond. It is low where closed shells touch, and higher where electrons are shared. Its place divides the distance into two radii.

| Pair | Distance (Å) | In the cell | Least density (e/Å³) | First radius (Å) | Second radius (Å) |
| --- | --- | --- | --- | --- | --- |
| V2–Cl24 | 2.461 | 1 | 0.305 | 1.08 | 1.38 |
| V2–Cl5 | 2.462 | 1 | 0.304 | 1.08 | 1.38 |
| V10–Cl29 | 2.463 | 1 | 0.304 | 1.08 | 1.38 |
| V6–Cl18 | 2.464 | 1 | 0.303 | 1.08 | 1.38 |
| V1–Cl20 | 2.470 | 1 | 0.297 | 1.09 | 1.38 |
| V1–Cl3 | 2.471 | 1 | 0.297 | 1.09 | 1.38 |
| V1–Cl22 | 2.472 | 1 | 0.296 | 1.09 | 1.38 |
| V3–Cl12 | 2.472 | 1 | 0.296 | 1.09 | 1.38 |
| V9–Cl25 | 2.472 | 1 | 0.296 | 1.09 | 1.38 |
| V10–Cl30 | 2.472 | 1 | 0.296 | 1.09 | 1.38 |
| V12–Cl35 | 2.472 | 1 | 0.297 | 1.09 | 1.38 |
| V12–Cl36 | 2.472 | 1 | 0.297 | 1.09 | 1.38 |
| V1–Cl1 | 2.473 | 1 | 0.295 | 1.09 | 1.38 |
| V9–Cl27 | 2.473 | 1 | 0.296 | 1.09 | 1.38 |
| V5–Cl16 | 2.474 | 1 | 0.295 | 1.09 | 1.39 |
| V5–Cl14 | 2.474 | 1 | 0.295 | 1.09 | 1.39 |
| V5–Cl17 | 2.474 | 1 | 0.294 | 1.09 | 1.39 |
| V8–Cl6 | 2.474 | 1 | 0.295 | 1.09 | 1.39 |
| V8–Cl23 | 2.474 | 1 | 0.295 | 1.09 | 1.39 |
| V4–Cl11 | 2.475 | 1 | 0.295 | 1.09 | 1.39 |
| V7–Cl6 | 2.475 | 1 | 0.290 | 1.09 | 1.39 |
| V7–Cl23 | 2.476 | 1 | 0.289 | 1.09 | 1.39 |
| V4–Cl10 | 2.477 | 1 | 0.292 | 1.09 | 1.39 |
| V9–Cl28 | 2.477 | 1 | 0.293 | 1.09 | 1.39 |
| V9–Cl26 | 2.477 | 1 | 0.293 | 1.09 | 1.39 |
| V4–Cl8 | 2.479 | 1 | 0.291 | 1.09 | 1.39 |
| V7–Cl21 | 2.479 | 1 | 0.291 | 1.09 | 1.39 |
| V7–Cl2 | 2.479 | 1 | 0.292 | 1.09 | 1.39 |
| V7–Cl19 | 2.479 | 1 | 0.291 | 1.09 | 1.39 |
| V7–Cl4 | 2.479 | 1 | 0.291 | 1.09 | 1.39 |
| V11–Cl34 | 2.479 | 1 | 0.291 | 1.09 | 1.39 |
| V11–Cl33 | 2.479 | 1 | 0.291 | 1.09 | 1.39 |
| V11–Cl32 | 2.479 | 1 | 0.291 | 1.09 | 1.39 |
| V3–Cl9 | 2.480 | 1 | 0.291 | 1.09 | 1.39 |
| V4–Cl9 | 2.480 | 1 | 0.287 | 1.09 | 1.39 |
| V11–Cl31 | 2.480 | 1 | 0.290 | 1.09 | 1.39 |
| V3–Cl7 | 2.481 | 1 | 0.290 | 1.09 | 1.39 |
| V4–Cl7 | 2.481 | 1 | 0.287 | 1.09 | 1.39 |
| V5–Cl18 | 2.481 | 1 | 0.285 | 1.09 | 1.39 |
| V4–Cl12 | 2.483 | 1 | 0.285 | 1.09 | 1.39 |
| V5–Cl13 | 2.483 | 1 | 0.286 | 1.09 | 1.39 |
| V5–Cl15 | 2.483 | 1 | 0.285 | 1.09 | 1.39 |
| V6–Cl13 | 2.483 | 1 | 0.288 | 1.09 | 1.39 |
| V6–Cl15 | 2.483 | 1 | 0.288 | 1.09 | 1.39 |
| V9–Cl30 | 2.485 | 1 | 0.283 | 1.09 | 1.39 |
| V3–Cl11 | 2.486 | 1 | 0.283 | 1.09 | 1.39 |
| V6–Cl16 | 2.486 | 1 | 0.283 | 1.09 | 1.39 |
| V8–Cl2 | 2.486 | 1 | 0.284 | 1.09 | 1.39 |
| V8–Cl4 | 2.486 | 1 | 0.284 | 1.09 | 1.39 |
| V9–Cl29 | 2.486 | 1 | 0.282 | 1.09 | 1.39 |
| V12–Cl32 | 2.486 | 1 | 0.284 | 1.09 | 1.39 |
| V12–Cl33 | 2.486 | 1 | 0.283 | 1.09 | 1.39 |
| V12–Cl34 | 2.486 | 1 | 0.284 | 1.09 | 1.39 |
| V12–Cl31 | 2.486 | 1 | 0.283 | 1.09 | 1.39 |
| V6–Cl14 | 2.487 | 1 | 0.283 | 1.09 | 1.39 |
| V8–Cl19 | 2.487 | 1 | 0.283 | 1.09 | 1.39 |
| V8–Cl21 | 2.488 | 1 | 0.283 | 1.09 | 1.39 |
| V1–Cl24 | 2.489 | 1 | 0.280 | 1.10 | 1.39 |
| V3–Cl10 | 2.489 | 1 | 0.282 | 1.10 | 1.39 |
| V3–Cl8 | 2.489 | 1 | 0.282 | 1.10 | 1.39 |
| V6–Cl17 | 2.489 | 1 | 0.282 | 1.10 | 1.39 |
| V10–Cl27 | 2.489 | 1 | 0.281 | 1.10 | 1.39 |
| V10–Cl25 | 2.489 | 1 | 0.281 | 1.10 | 1.39 |
| V11–Cl35 | 2.489 | 1 | 0.281 | 1.10 | 1.39 |
| V11–Cl36 | 2.489 | 1 | 0.281 | 1.10 | 1.39 |
| V1–Cl5 | 2.490 | 1 | 0.280 | 1.10 | 1.39 |
| V10–Cl26 | 2.491 | 1 | 0.281 | 1.10 | 1.39 |
| V10–Cl28 | 2.491 | 1 | 0.281 | 1.10 | 1.39 |
| V2–Cl3 | 2.492 | 1 | 0.279 | 1.10 | 1.40 |
| V2–Cl20 | 2.492 | 1 | 0.279 | 1.10 | 1.40 |
| V2–Cl22 | 2.492 | 1 | 0.279 | 1.10 | 1.40 |
| V2–Cl1 | 2.494 | 1 | 0.278 | 1.10 | 1.40 |
| V5–V6 | 3.088 | 1 | 0.127 | 1.54 | 1.54 |
| V10–V9 | 3.089 | 1 | 0.127 | 1.54 | 1.54 |
| V1–V2 | 3.090 | 1 | 0.127 | 1.54 | 1.54 |
| V3–V4 | 3.090 | 1 | 0.127 | 1.54 | 1.54 |
| V11–V12 | 3.090 | 1 | 0.127 | 1.54 | 1.54 |
| V1–V2 | 3.091 | 1 | 0.127 | 1.55 | 1.55 |
| V3–V4 | 3.091 | 1 | 0.127 | 1.55 | 1.55 |
| V7–V8 | 3.091 | 2 | 0.127 | 1.55 | 1.55 |
| V11–V12 | 3.091 | 1 | 0.127 | 1.55 | 1.55 |
| V10–V9 | 3.092 | 1 | 0.127 | 1.55 | 1.55 |
| V5–V6 | 3.093 | 1 | 0.127 | 1.55 | 1.55 |
| Tl1–Cl11 | 3.253 | 1 | 0.100 | 1.63 | 1.63 |
| Tl3–Cl36 | 3.295 | 1 | 0.092 | 1.65 | 1.65 |
| Tl4–Cl35 | 3.326 | 1 | 0.087 | 1.66 | 1.66 |
| Tl2–Cl17 | 3.346 | 1 | 0.084 | 1.67 | 1.67 |
| Tl1–Cl2 | 3.362 | 1 | 0.081 | 1.68 | 1.68 |
| Tl1–Cl4 | 3.365 | 1 | 0.081 | 1.68 | 1.68 |
| Tl3–Cl21 | 3.389 | 1 | 0.077 | 1.69 | 1.69 |
| Tl3–Cl19 | 3.392 | 1 | 0.076 | 1.70 | 1.70 |
| Tl1–Cl19 | 3.401 | 1 | 0.080 | 1.70 | 1.70 |
| Tl1–Cl21 | 3.407 | 1 | 0.079 | 1.70 | 1.70 |
| Tl2–Cl10 | 3.408 | 1 | 0.074 | 1.70 | 1.70 |
| Tl2–Cl8 | 3.410 | 1 | 0.074 | 1.71 | 1.71 |
| Tl3–Cl4 | 3.415 | 1 | 0.078 | 1.71 | 1.71 |
| Tl3–Cl2 | 3.418 | 1 | 0.077 | 1.71 | 1.71 |
| Tl4–Cl25 | 3.422 | 1 | 0.077 | 1.71 | 1.71 |
| Tl2–Cl15 | 3.429 | 1 | 0.075 | 1.71 | 1.71 |
| Tl4–Cl31 | 3.429 | 1 | 0.075 | 1.71 | 1.71 |
| Tl4–Cl33 | 3.429 | 1 | 0.075 | 1.71 | 1.71 |
| Tl4–Cl30 | 3.444 | 1 | 0.073 | 1.72 | 1.72 |
| Tl3–Cl32 | 3.446 | 1 | 0.073 | 1.72 | 1.72 |
| Tl2–Cl7 | 3.447 | 1 | 0.073 | 1.72 | 1.72 |
| Tl2–Cl9 | 3.452 | 1 | 0.073 | 1.73 | 1.73 |
| Tl3–Cl34 | 3.454 | 1 | 0.072 | 1.73 | 1.73 |
| Tl4–Cl27 | 3.455 | 1 | 0.072 | 1.73 | 1.73 |
| Tl2–Cl13 | 3.457 | 1 | 0.071 | 1.73 | 1.73 |
| Tl4–Cl26 | 3.459 | 1 | 0.067 | 1.73 | 1.73 |
| Tl4–Cl28 | 3.462 | 1 | 0.067 | 1.73 | 1.73 |
| Tl2–Cl12 | 3.464 | 1 | 0.071 | 1.73 | 1.73 |
| Tl3–Cl23 | 3.466 | 1 | 0.070 | 1.73 | 1.73 |
| Tl2–Cl12 | 3.467 | 1 | 0.070 | 1.73 | 1.73 |
| Tl3–Cl23 | 3.467 | 1 | 0.070 | 1.73 | 1.73 |
| Tl1–Cl6 | 3.469 | 1 | 0.070 | 1.73 | 1.73 |
| Tl1–Cl6 | 3.470 | 1 | 0.070 | 1.74 | 1.74 |
| Tl1–Cl9 | 3.475 | 1 | 0.069 | 1.74 | 1.74 |
| Tl4–Cl30 | 3.475 | 1 | 0.069 | 1.74 | 1.74 |
| Tl1–Cl7 | 3.476 | 1 | 0.069 | 1.74 | 1.74 |
| Tl2–Cl8 | 3.986 | 1 | 0.025 | 1.99 | 1.99 |
| Tl2–Cl10 | 3.990 | 1 | 0.025 | 2.00 | 2.00 |
| Rb1–Cl6 | 3.263 | 1 | 0.076 | 1.60 | 1.66 |
| Rb3–Cl23 | 3.276 | 1 | 0.074 | 1.61 | 1.67 |
| Rb4–Cl30 | 3.337 | 1 | 0.066 | 1.64 | 1.70 |
| Rb2–Cl12 | 3.354 | 1 | 0.063 | 1.64 | 1.71 |
| Rb1–Cl9 | 3.371 | 1 | 0.061 | 1.65 | 1.72 |
| Rb1–Cl7 | 3.372 | 1 | 0.061 | 1.65 | 1.72 |
| Rb1–Cl10 | 3.419 | 1 | 0.059 | 1.68 | 1.74 |
| Rb1–Cl8 | 3.420 | 1 | 0.059 | 1.68 | 1.74 |
| Rb2–Cl13 | 3.420 | 1 | 0.055 | 1.68 | 1.74 |
| Rb3–Cl32 | 3.420 | 1 | 0.055 | 1.68 | 1.74 |
| Rb2–Cl15 | 3.421 | 1 | 0.055 | 1.68 | 1.74 |
| Rb3–Cl34 | 3.423 | 1 | 0.055 | 1.68 | 1.75 |
| Rb2–Cl16 | 3.441 | 1 | 0.057 | 1.69 | 1.75 |
| Rb3–Cl31 | 3.443 | 1 | 0.057 | 1.69 | 1.76 |
| Rb2–Cl8 | 3.447 | 1 | 0.056 | 1.69 | 1.76 |
| Rb3–Cl33 | 3.450 | 1 | 0.056 | 1.69 | 1.76 |
| Rb4–Cl26 | 3.450 | 1 | 0.056 | 1.69 | 1.76 |
| Rb2–Cl10 | 3.451 | 1 | 0.056 | 1.69 | 1.76 |
| Rb2–Cl17 | 3.458 | 1 | 0.055 | 1.69 | 1.76 |
| Rb4–Cl35 | 3.458 | 1 | 0.055 | 1.69 | 1.76 |
| Rb4–Cl34 | 3.459 | 1 | 0.055 | 1.69 | 1.76 |
| Rb4–Cl33 | 3.460 | 1 | 0.051 | 1.70 | 1.76 |
| Rb4–Cl31 | 3.462 | 1 | 0.051 | 1.70 | 1.77 |
| Rb3–Cl36 | 3.464 | 1 | 0.054 | 1.70 | 1.77 |
| Rb4–Cl35 | 3.464 | 1 | 0.054 | 1.70 | 1.77 |
| Rb3–Cl36 | 3.465 | 1 | 0.054 | 1.70 | 1.77 |
| Rb4–Cl32 | 3.466 | 1 | 0.054 | 1.70 | 1.77 |
| Rb2–Cl14 | 3.468 | 1 | 0.054 | 1.70 | 1.77 |
| Rb1–Cl11 | 3.470 | 1 | 0.053 | 1.70 | 1.77 |
| Rb3–Cl21 | 3.470 | 1 | 0.053 | 1.70 | 1.77 |
| Rb4–Cl28 | 3.470 | 1 | 0.053 | 1.70 | 1.77 |
| Rb1–Cl11 | 3.471 | 1 | 0.053 | 1.70 | 1.77 |
| Rb2–Cl17 | 3.473 | 1 | 0.053 | 1.70 | 1.77 |
| Rb3–Cl19 | 3.477 | 1 | 0.053 | 1.70 | 1.77 |
| Rb1–Cl4 | 3.484 | 1 | 0.052 | 1.71 | 1.78 |
| Rb1–Cl2 | 3.486 | 1 | 0.052 | 1.71 | 1.78 |
| Rb4–Cl31 | 3.936 | 1 | 0.019 | 1.89 | 2.05 |
| Rb4–Cl33 | 3.938 | 1 | 0.019 | 1.89 | 2.05 |
| Rb2–Cl15 | 3.969 | 1 | 0.018 | 1.91 | 2.06 |
| Rb2–Cl13 | 3.973 | 1 | 0.018 | 1.91 | 2.07 |
| K1–Cl18 | 3.124 | 1 | 0.078 | 1.47 | 1.66 |
| K3–Cl29 | 3.146 | 1 | 0.074 | 1.48 | 1.67 |
| K2–Cl5 | 3.155 | 1 | 0.073 | 1.48 | 1.67 |
| K4–Cl24 | 3.167 | 1 | 0.071 | 1.49 | 1.68 |
| K2–Cl16 | 3.241 | 1 | 0.060 | 1.52 | 1.72 |
| K2–Cl14 | 3.247 | 1 | 0.059 | 1.53 | 1.72 |
| K4–Cl25 | 3.277 | 1 | 0.056 | 1.54 | 1.74 |
| K1–Cl1 | 3.282 | 1 | 0.055 | 1.54 | 1.74 |
| K4–Cl27 | 3.283 | 1 | 0.055 | 1.54 | 1.74 |
| K1–Cl3 | 3.288 | 1 | 0.055 | 1.55 | 1.74 |
| K3–Cl22 | 3.288 | 1 | 0.055 | 1.55 | 1.74 |
| K3–Cl20 | 3.296 | 1 | 0.054 | 1.55 | 1.75 |
| K1–Cl22 | 3.341 | 1 | 0.053 | 1.54 | 1.80 |
| K4–Cl28 | 3.355 | 1 | 0.051 | 1.54 | 1.81 |
| K2–Cl3 | 3.358 | 1 | 0.050 | 1.54 | 1.81 |
| K3–Cl1 | 3.365 | 1 | 0.050 | 1.55 | 1.82 |
| K3–Cl27 | 3.372 | 1 | 0.049 | 1.55 | 1.82 |
| K4–Cl26 | 3.374 | 1 | 0.049 | 1.55 | 1.82 |
| K4–Cl20 | 3.376 | 1 | 0.048 | 1.55 | 1.82 |
| K1–Cl14 | 3.392 | 1 | 0.047 | 1.56 | 1.83 |
| K2–Cl13 | 3.403 | 1 | 0.046 | 1.57 | 1.84 |
| K1–Cl20 | 3.404 | 1 | 0.046 | 1.57 | 1.84 |
| K3–Cl25 | 3.404 | 1 | 0.046 | 1.57 | 1.84 |
| K1–Cl16 | 3.409 | 1 | 0.045 | 1.57 | 1.84 |
| K2–Cl1 | 3.414 | 1 | 0.044 | 1.57 | 1.84 |
| K3–Cl3 | 3.422 | 1 | 0.044 | 1.57 | 1.85 |
| K2–Cl15 | 3.424 | 1 | 0.044 | 1.58 | 1.85 |
| K3–Cl24 | 3.440 | 1 | 0.042 | 1.58 | 1.86 |
| K1–Cl5 | 3.443 | 1 | 0.042 | 1.58 | 1.86 |
| K4–Cl22 | 3.443 | 1 | 0.042 | 1.58 | 1.86 |
| K4–Cl29 | 3.458 | 1 | 0.041 | 1.59 | 1.87 |
| K2–Cl18 | 3.468 | 1 | 0.040 | 1.60 | 1.87 |
| K4–Cl29 | 3.507 | 1 | 0.037 | 1.61 | 1.89 |
| K2–Cl18 | 3.513 | 1 | 0.036 | 1.62 | 1.90 |
| K1–Cl5 | 3.521 | 1 | 0.036 | 1.62 | 1.90 |
| K3–Cl24 | 3.522 | 1 | 0.036 | 1.62 | 1.90 |
| Tl3–V12 | 4.110 | 1 | 0.038 | 2.01 | 2.10 |
| Tl4–V12 | 4.111 | 1 | 0.037 | 2.01 | 2.10 |
| Tl1–V7 | 4.112 | 1 | 0.037 | 2.01 | 2.10 |
| Tl1–V7 | 4.114 | 1 | 0.037 | 2.02 | 2.10 |
| Tl2–V5 | 4.117 | 1 | 0.037 | 2.02 | 2.10 |
| Tl3–V7 | 4.128 | 1 | 0.036 | 2.02 | 2.11 |
| Tl3–V7 | 4.131 | 1 | 0.036 | 2.02 | 2.11 |
| Tl2–V4 | 4.146 | 2 | 0.035 | 2.03 | 2.11 |
| Tl4–V9 | 4.167 | 2 | 0.035 | 2.04 | 2.13 |
| Rb3–V8 | 4.095 | 1 | 0.030 | 1.88 | 2.21 |
| Rb1–V8 | 4.096 | 1 | 0.030 | 1.88 | 2.21 |
| Rb4–V10 | 4.106 | 1 | 0.029 | 1.89 | 2.22 |
| Rb1–V3 | 4.113 | 1 | 0.029 | 1.89 | 2.22 |
| Rb1–V3 | 4.114 | 1 | 0.029 | 1.89 | 2.22 |
| Rb2–V3 | 4.125 | 1 | 0.029 | 1.90 | 2.23 |
| Rb2–V6 | 4.140 | 1 | 0.028 | 1.90 | 2.24 |
| Rb3–V11 | 4.142 | 1 | 0.028 | 1.91 | 2.24 |
| Rb2–V6 | 4.144 | 1 | 0.028 | 1.91 | 2.24 |
| Rb3–V11 | 4.145 | 1 | 0.028 | 1.91 | 2.24 |
| Rb4–V11 | 4.166 | 1 | 0.027 | 1.92 | 2.25 |
| Rb4–V11 | 4.167 | 1 | 0.027 | 1.92 | 2.25 |
| K2–V2 | 3.977 | 1 | 0.030 | 1.75 | 2.23 |
| K3–V10 | 3.978 | 1 | 0.030 | 1.75 | 2.23 |
| K4–V2 | 3.999 | 1 | 0.029 | 1.76 | 2.24 |
| K2–V5 | 4.061 | 1 | 0.026 | 1.79 | 2.27 |
| K4–V9 | 4.064 | 1 | 0.026 | 1.75 | 2.32 |
| K1–V1 | 4.067 | 1 | 0.026 | 1.79 | 2.28 |
| K2–V5 | 4.069 | 1 | 0.026 | 1.75 | 2.32 |
| K4–V9 | 4.073 | 1 | 0.026 | 1.75 | 2.32 |
| K1–V1 | 4.074 | 1 | 0.026 | 1.75 | 2.32 |
| K3–V1 | 4.076 | 1 | 0.026 | 1.75 | 2.32 |
| K3–V1 | 4.088 | 1 | 0.026 | 1.76 | 2.33 |
| Tl1–Tl3 | 4.514 | 1 | 0.016 | 2.26 | 2.26 |
| K4–Tl4 | 4.497 | 1 | 0.012 | 2.02 | 2.47 |
| K1–K3 | 4.347 | 1 | 0.010 | 2.17 | 2.17 |

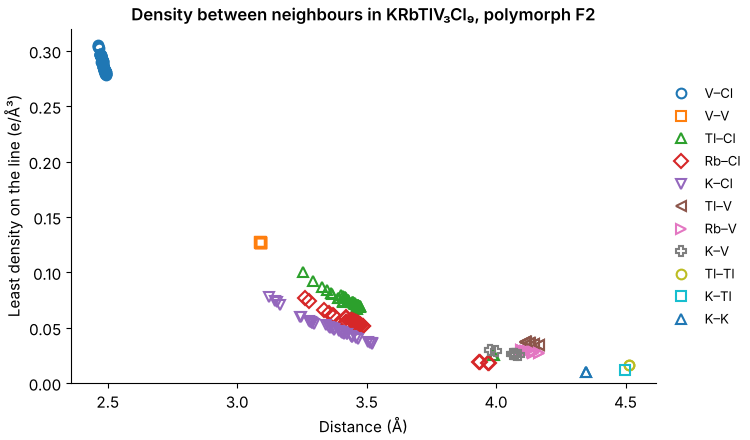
Ordering F2-169 (P1). The least electron density on the straight line between each pair of neighbours, against their distance.

This is the density in e/Å³ along the densest contact of each pair of elements, against the share of the way from the first atom to the second.

| Share | V–Cl, 2.46 Å | V–V, 3.09 Å | Tl–Cl, 3.25 Å | Rb–Cl, 3.26 Å | K–Cl, 3.12 Å | Tl–V, 4.11 Å | Rb–V, 4.10 Å | K–V, 3.98 Å | Tl–Tl, 4.51 Å | K–Tl, 4.50 Å | K–K, 4.35 Å |
| --- | --- | --- | --- | --- | --- | --- | --- | --- | --- | --- | --- |
| 0.15 | 10.4 | 9.02 | 14.5 | 5.27 | 4.1 | 6.69 | 2.73 | 2.87 | 4.59 | 2.12 | 2.33 |
| 0.20 | 5.98 | 3.68 | 5.41 | 2.38 | 2.58 | 1.92 | 1.31 | 1.21 | 1.23 | 0.719 | 0.84 |
| 0.25 | 2.73 | 1.39 | 2.01 | 1.32 | 1.3 | 0.647 | 0.551 | 0.435 | 0.407 | 0.217 | 0.267 |
| 0.30 | 1.17 | 0.565 | 0.834 | 0.674 | 0.59 | 0.257 | 0.214 | 0.152 | 0.155 | 0.0668 | 0.0844 |
| 0.35 | 0.544 | 0.278 | 0.387 | 0.324 | 0.262 | 0.115 | 0.0857 | 0.0598 | 0.0661 | 0.0244 | 0.0302 |
| 0.40 | 0.336 | 0.176 | 0.202 | 0.158 | 0.127 | 0.0602 | 0.0416 | 0.0335 | 0.032 | 0.0137 | 0.015 |
| 0.45 | 0.308 | 0.138 | 0.123 | 0.0908 | 0.0812 | 0.0409 | 0.0306 | 0.0301 | 0.0196 | 0.0118 | 0.0111 |
| 0.50 | 0.369 | 0.127 | 0.1 | 0.0771 | 0.0841 | 0.0378 | 0.0325 | 0.0354 | 0.0163 | 0.0133 | 0.0103 |
| 0.55 | 0.498 | 0.137 | 0.118 | 0.102 | 0.124 | 0.0437 | 0.0415 | 0.0463 | 0.0195 | 0.0186 | 0.011 |
| 0.60 | 0.704 | 0.175 | 0.182 | 0.172 | 0.213 | 0.0573 | 0.0568 | 0.0632 | 0.0318 | 0.0321 | 0.015 |
| 0.65 | 1 | 0.277 | 0.32 | 0.313 | 0.379 | 0.0838 | 0.0843 | 0.0944 | 0.0659 | 0.0675 | 0.0301 |
| 0.70 | 1.41 | 0.564 | 0.58 | 0.575 | 0.673 | 0.145 | 0.147 | 0.167 | 0.155 | 0.158 | 0.0843 |
| 0.75 | 1.83 | 1.39 | 1.02 | 1.01 | 1.14 | 0.327 | 0.332 | 0.384 | 0.405 | 0.414 | 0.266 |
| 0.80 | 2.34 | 3.69 | 1.61 | 1.61 | 1.72 | 1.02 | 1.03 | 1.19 | 1.23 | 1.25 | 0.839 |
| 0.85 | 5.7 | 9.02 | 2.3 | 2.3 | 2.49 | 3.7 | 3.73 | 4.17 | 4.59 | 4.66 | 2.33 |

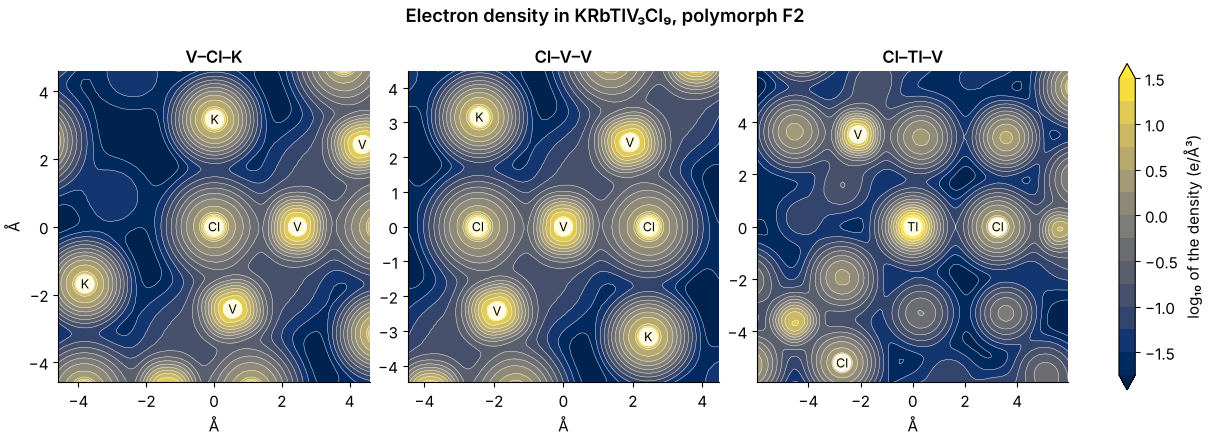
Ordering F2-169 (P1). The density of all electrons in planes through V–Cl–K, Cl–V–V and Cl–Tl–V, with contours a quarter of a decade apart. Atoms within 0.35 Å of a plane are labelled.

The electron localisation function, ELF, is near 1 where electrons pair, 0.5 in a uniform gas, and near 0 between closed shells. It was found from the smooth valence orbitals, as the mean of the two spins', on a grid of 40×42×216 points, so it is only qualitative near a nucleus, and means nothing inside the cores. These are its values along the same lines.

| Share | V–Cl | V–V | Tl–Cl | Rb–Cl | K–Cl | Tl–V | Rb–V | K–V | Tl–Tl | K–Tl | K–K |
| --- | --- | --- | --- | --- | --- | --- | --- | --- | --- | --- | --- |
| 0.25 | 0.58 | 0.62 | 0.29 | 0.89 | 0.86 | 0.41 | 0.83 | 0.75 | 0.41 | 0.61 | 0.66 |
| 0.30 | 0.37 | 0.34 | 0.40 | 0.84 | 0.78 | 0.35 | 0.61 | 0.36 | 0.34 | 0.17 | 0.25 |
| 0.35 | 0.14 | 0.19 | 0.37 | 0.68 | 0.48 | 0.22 | 0.17 | 0.05 | 0.20 | 0.02 | 0.03 |
| 0.40 | 0.06 | 0.11 | 0.24 | 0.29 | 0.11 | 0.07 | 0.02 | 0.01 | 0.05 | 0.01 | 0.01 |
| 0.45 | 0.13 | 0.09 | 0.11 | 0.05 | 0.03 | 0.03 | 0.01 | 0.01 | 0.01 | 0.01 | 0.00 |
| 0.50 | 0.39 | 0.08 | 0.07 | 0.04 | 0.05 | 0.02 | 0.02 | 0.03 | 0.01 | 0.01 | 0.00 |
| 0.55 | 0.70 | 0.09 | 0.14 | 0.15 | 0.28 | 0.03 | 0.04 | 0.04 | 0.01 | 0.02 | 0.00 |
| 0.60 | 0.84 | 0.11 | 0.44 | 0.51 | 0.64 | 0.06 | 0.06 | 0.07 | 0.05 | 0.06 | 0.01 |
| 0.65 | 0.87 | 0.19 | 0.72 | 0.76 | 0.80 | 0.09 | 0.10 | 0.10 | 0.20 | 0.21 | 0.03 |
| 0.70 | 0.87 | 0.34 | 0.83 | 0.84 | 0.85 | 0.15 | 0.15 | 0.17 | 0.34 | 0.34 | 0.25 |
| 0.75 | 0.84 | 0.62 | 0.87 | 0.87 | 0.87 | 0.27 | 0.26 | 0.29 | 0.41 | 0.41 | 0.66 |

| Pair | Mean ELF where the density is least |
| --- | --- |
| V–Cl | 0.09 |
| V–V | 0.08 |
| Tl–Cl | 0.05 |
| Rb–Cl | 0.02 |
| K–Cl | 0.02 |
| Tl–V | 0.02 |
| Rb–V | 0.01 |
| K–V | 0.01 |
| Tl–Tl | 0.01 |
| K–Tl | 0.01 |
| K–K | 0.00 |

Its maxima above 0.6 that lie over 0.45 Å from every nucleus mark bonding pairs, lone pairs, or the closed outer shell of an anion or a cation. One this close to a heavy atom can lie inside its core. In a void with almost no density the function is unreliable. Those over 0.5 Å beyond the nearest atom's covalent radius aren't listed. This is the highest beside each site.

| Nearest site | ELF | Fractional position | Distance (Å) | Next nearest | Its distance (Å) |
| --- | --- | --- | --- | --- | --- |
| Cl10 | 0.90 | 0.950 0.071 0.718 | 0.76 | Rb2 | 2.80 |
| Cl11 | 0.90 | 0.000 0.738 0.602 | 0.77 | Rb1 | 2.84 |
| Cl8 | 0.90 | 0.950 0.595 0.718 | 0.76 | Rb2 | 2.80 |
| Cl36 | 0.90 | 0.850 0.738 0.398 | 0.76 | Rb3 | 2.83 |
| Cl17 | 0.90 | 0.050 0.238 0.769 | 0.79 | Rb2 | 2.84 |
| Cl28 | 0.90 | 0.550 0.571 0.213 | 0.78 | V9 | 2.80 |
| Cl20 | 0.90 | 0.775 0.595 0.051 | 0.78 | K4 | 2.73 |
| Cl3 | 0.90 | 0.300 0.071 0.949 | 0.80 | K2 | 2.70 |
| Cl35 | 0.90 | 0.400 0.929 0.264 | 0.81 | Rb4 | 2.84 |
| Cl26 | 0.90 | 0.550 0.095 0.213 | 0.75 | V9 | 2.80 |
| Cl18 | 0.90 | 0.500 0.238 0.903 | 0.78 | V5 | 2.87 |
| Cl2 | 0.90 | 0.150 0.095 0.551 | 0.81 | Rb1 | 2.78 |
| Cl29 | 0.90 | 0.575 0.429 0.097 | 0.79 | V10 | 2.86 |
| Cl4 | 0.90 | 0.150 0.571 0.551 | 0.81 | Rb1 | 2.78 |
| Cl5 | 0.90 | 0.825 0.929 0.935 | 0.78 | V1 | 2.79 |
| Cl24 | 0.90 | 0.250 0.738 0.065 | 0.78 | V1 | 2.78 |
| Cl14 | 0.90 | 0.025 0.000 0.852 | 0.79 | Rb2 | 2.77 |
| Cl16 | 0.90 | 0.000 0.667 0.852 | 0.77 | Rb2 | 2.75 |
| Cl34 | 0.90 | 0.375 0.167 0.347 | 0.78 | Rb4 | 2.76 |
| Cl21 | 0.90 | 0.700 0.571 0.449 | 0.83 | Rb3 | 2.76 |
| Cl13 | 0.90 | 0.550 0.071 0.787 | 0.78 | Cl12 | 2.89 |
| Cl31 | 0.90 | 0.900 0.595 0.282 | 0.76 | Tl4 | 2.78 |
| Cl32 | 0.90 | 0.375 0.500 0.347 | 0.79 | Rb4 | 2.76 |
| Cl33 | 0.90 | 0.900 0.071 0.282 | 0.76 | Tl4 | 2.78 |
| Cl19 | 0.90 | 0.700 0.000 0.486 | 0.77 | Tl1 | 2.72 |
| Cl22 | 0.90 | 0.775 0.167 0.014 | 0.76 | K1 | 2.66 |
| Cl1 | 0.90 | 0.300 0.500 0.986 | 0.75 | K3 | 2.70 |
| Cl15 | 0.90 | 0.550 0.595 0.787 | 0.76 | Cl12 | 2.89 |
| Cl30 | 0.90 | 0.025 0.238 0.231 | 0.80 | Tl4 | 2.84 |
| Cl12 | 0.90 | 0.450 0.929 0.736 | 0.80 | Tl2 | 2.84 |
| Cl27 | 0.90 | 0.075 0.667 0.148 | 0.77 | Tl4 | 2.78 |
| Cl25 | 0.90 | 0.075 0.071 0.116 | 0.74 | Cl24 | 2.87 |
| Cl6 | 0.90 | 0.650 0.238 0.569 | 0.82 | Tl1 | 2.86 |
| Cl23 | 0.90 | 0.200 0.429 0.435 | 0.75 | V8 | 2.82 |
| Cl7 | 0.90 | 0.475 0.500 0.653 | 0.76 | Tl2 | 2.77 |
| Cl9 | 0.90 | 0.475 0.167 0.653 | 0.76 | Tl2 | 2.77 |
| Rb1 | 0.90 | 0.125 0.333 0.630 | 0.75 | Cl9 | 2.86 |
| Rb2 | 0.90 | 0.900 0.833 0.796 | 0.76 | Cl13 | 2.87 |
| Rb4 | 0.90 | 0.525 0.357 0.292 | 0.76 | Cl31 | 2.83 |
| Rb3 | 0.90 | 0.900 0.405 0.389 | 0.75 | Cl23 | 2.86 |
| K1 | 0.88 | 0.775 0.333 0.954 | 0.68 | Cl18 | 2.83 |
| K4 | 0.88 | 0.575 0.762 0.111 | 0.69 | Cl24 | 2.86 |
| K3 | 0.88 | 0.125 0.310 0.069 | 0.68 | Cl25 | 2.82 |
| K2 | 0.88 | 0.350 0.786 0.903 | 0.67 | Cl1 | 2.84 |
| V2 | 0.83 | 0.450 0.833 0.000 | 0.54 | Cl24 | 2.18 |
| V11 | 0.83 | 0.600 0.833 0.347 | 0.55 | Cl32 | 2.22 |
| V1 | 0.83 | 0.950 0.833 0.000 | 0.54 | Cl20 | 2.18 |
| V12 | 0.83 | 0.150 0.833 0.347 | 0.54 | Cl36 | 2.20 |
| V8 | 0.83 | 0.850 0.333 0.500 | 0.51 | Cl21 | 2.20 |
| V7 | 0.83 | 0.350 0.333 0.500 | 0.51 | Cl23 | 2.18 |
| V3 | 0.83 | 0.250 0.833 0.653 | 0.56 | Cl11 | 2.21 |
| V10 | 0.83 | 0.225 0.333 0.162 | 0.52 | Cl27 | 2.17 |
| V5 | 0.83 | 0.250 0.333 0.852 | 0.55 | Cl18 | 2.18 |
| V4 | 0.83 | 0.700 0.833 0.653 | 0.56 | Cl11 | 2.19 |
| V9 | 0.83 | 0.725 0.333 0.162 | 0.52 | Cl29 | 2.14 |
| V6 | 0.83 | 0.750 0.405 0.843 | 0.56 | Cl15 | 2.19 |

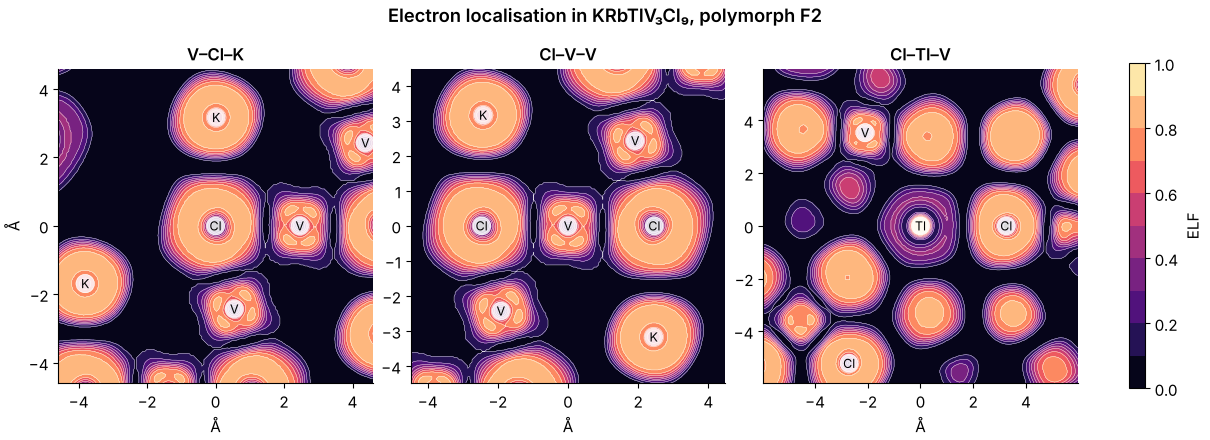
Ordering F2-169 (P1). The electron localisation function of the valence electrons in planes through V–Cl–K, Cl–V–V and Cl–Tl–V. Atoms within 0.35 Å of a plane are labelled, and values inside their cores mean nothing. Any specks or ragged edges where the density is low are numerical noise.

VASP averages an electron's electrostatic energy in the smooth density over a small sphere round each nucleus. Between atoms of one element, a lower energy tends to bind the core electrons more tightly. It isn't a core level, which also feels exchange and correlation, and the true shape of the atom's own shells inside its sphere. So calculated core levels can split by more or less. These are VASP's values in eV, with the atoms in order of atomic number.

```
 average (electrostatic) potential at core
       1-150.5722       2-150.5823       3-150.5657       4-150.5837       5-150.5498
       6-150.6026       7-150.5877       8-150.5554       9-150.5860      10-150.5551
      11-150.5743      12-150.5998      13-150.5909      14-150.5557      15-150.5930
      16-150.5589      17-150.5699      18-150.5528      19-150.5931      20-150.5688
      21-150.5940      22-150.5741      23-150.6225      24-150.5565      25-150.6088
      26-150.5913      27-150.6043      28-150.5969      29-150.5721      30-150.6507
      31-150.6391      32-150.6223      33-150.6385      34-150.6205      35-150.6357
      36-150.6229      37 -83.1799      38 -83.1783      39 -83.2127      40 -83.1972
      41-101.1797      42-101.2103      43-101.2171      44-101.1956      45-101.1921
      46-101.2133      47-101.2045      48-101.2336      49-101.2179      50-101.2463
      51-101.2744      52-101.2665      53 -57.6415      54 -57.7038      55 -57.7385
      56 -57.7856      57 -55.7524      58 -55.8215      59 -55.7955      60 -55.8702
```

| Site | Energy at the core (eV) | Below the element's mean (eV) | Madelung potential of the Bader charges (V) | Of the nominal charges (V) |
| --- | --- | --- | --- | --- |
| Rb1 | -57.642 | -0.08 | -6.92 | -8.22 |
| Rb2 | -57.704 | -0.01 | -6.85 | -8.16 |
| Rb3 | -57.739 | +0.02 | -6.77 | -8.06 |
| Rb4 | -57.786 | +0.07 | -6.71 | -7.97 |
| K1 | -83.180 | -0.01 | -7.03 | -8.45 |
| K2 | -83.178 | -0.01 | -7.05 | -8.46 |
| K3 | -83.213 | +0.02 | -6.97 | -8.39 |
| K4 | -83.197 | +0.01 | -7.02 | -8.38 |
| Tl1 | -55.752 | -0.06 | -6.57 | -8.24 |
| Tl2 | -55.822 | +0.01 | -6.52 | -8.17 |
| Tl3 | -55.795 | -0.01 | -6.53 | -8.18 |
| Tl4 | -55.870 | +0.06 | -6.43 | -8.08 |
| V1 | -101.180 | -0.04 | -11.31 | -15.63 |
| V2 | -101.210 | -0.01 | -11.40 | -15.70 |
| V3 | -101.217 | 0.00 | -11.33 | -15.56 |
| V4 | -101.196 | -0.03 | -11.39 | -15.59 |
| V5 | -101.192 | -0.03 | -11.36 | -15.64 |
| V6 | -101.213 | -0.01 | -11.35 | -15.62 |
| V7 | -101.204 | -0.02 | -11.36 | -15.55 |
| V8 | -101.234 | +0.01 | -11.37 | -15.59 |
| V9 | -101.218 | 0.00 | -11.27 | -15.52 |
| V10 | -101.246 | +0.03 | -11.32 | -15.56 |
| V11 | -101.274 | +0.05 | -11.19 | -15.40 |
| V12 | -101.266 | +0.05 | -11.29 | -15.48 |
| Cl1 | -150.572 | -0.02 | +7.20 | +9.52 |
| Cl2 | -150.582 | -0.01 | +6.89 | +9.57 |
| Cl3 | -150.566 | -0.02 | +7.19 | +9.51 |
| Cl4 | -150.584 | -0.01 | +6.90 | +9.58 |
| Cl5 | -150.550 | -0.04 | +7.17 | +9.52 |
| Cl6 | -150.603 | +0.01 | +6.99 | +9.64 |
| Cl7 | -150.588 | 0.00 | +6.96 | +9.58 |
| Cl8 | -150.555 | -0.03 | +7.03 | +9.59 |
| Cl9 | -150.586 | 0.00 | +6.96 | +9.58 |
| Cl10 | -150.555 | -0.04 | +7.03 | +9.59 |
| Cl11 | -150.574 | -0.02 | +7.00 | +9.61 |
| Cl12 | -150.600 | +0.01 | +6.99 | +9.61 |
| Cl13 | -150.591 | 0.00 | +7.09 | +9.56 |
| Cl14 | -150.556 | -0.03 | +7.19 | +9.54 |
| Cl15 | -150.593 | 0.00 | +7.08 | +9.56 |
| Cl16 | -150.559 | -0.03 | +7.19 | +9.55 |
| Cl17 | -150.570 | -0.02 | +7.03 | +9.60 |
| Cl18 | -150.553 | -0.04 | +7.16 | +9.52 |
| Cl19 | -150.593 | 0.00 | +6.92 | +9.59 |
| Cl20 | -150.569 | -0.02 | +7.21 | +9.53 |
| Cl21 | -150.594 | 0.00 | +6.93 | +9.60 |
| Cl22 | -150.574 | -0.02 | +7.22 | +9.54 |
| Cl23 | -150.623 | +0.03 | +7.04 | +9.68 |
| Cl24 | -150.556 | -0.03 | +7.18 | +9.54 |
| Cl25 | -150.609 | +0.02 | +7.13 | +9.60 |
| Cl26 | -150.591 | 0.00 | +7.10 | +9.63 |
| Cl27 | -150.604 | +0.01 | +7.14 | +9.60 |
| Cl28 | -150.597 | +0.01 | +7.11 | +9.64 |
| Cl29 | -150.572 | -0.02 | +7.20 | +9.58 |
| Cl30 | -150.651 | +0.06 | +7.08 | +9.71 |
| Cl31 | -150.639 | +0.05 | +7.18 | +9.71 |
| Cl32 | -150.622 | +0.03 | +7.15 | +9.68 |
| Cl33 | -150.638 | +0.05 | +7.17 | +9.71 |
| Cl34 | -150.620 | +0.03 | +7.15 | +9.68 |
| Cl35 | -150.636 | +0.05 | +7.13 | +9.73 |
| Cl36 | -150.623 | +0.03 | +7.09 | +9.69 |

The Madelung potentials are Ewald sums over point charges at the other nuclei. A higher one binds electrons more tightly, but it leaves out the atom's own charge and the shapes of its neighbours, so it need not follow small shifts. Their energy, E = ½ Σ qV, is -3.78 eV per atom with the Bader charges and -6.82 with the nominal ones.

### Means over the orderings

The weights are scaled to add to one: 0.558, 0.250 and 0.191. The spread is the weighted standard deviation.

| Element | Bader charge (e) | Spread between orderings (e) | Volume (Å³) |
| --- | --- | --- | --- |
| Rb | +0.881 | 0.001 | 27.54 |
| K | +0.888 | 0.001 | 22.19 |
| Tl | +0.803 | 0.001 | 31.07 |
| V | +1.407 | 0.000 | 11.04 |
| Cl | -0.755 | 0.000 | 28.95 |

| Pair | Distance (Å) | Least density (e/Å³) | Orderings that have it |
| --- | --- | --- | --- |
| V–Cl | 2.481 | 0.289 | F2-648 (Pm), F2-1593 (P1) and F2-169 (P1) |
| V–V | 3.092 | 0.127 | F2-648 (Pm), F2-1593 (P1) and F2-169 (P1) |
| Tl–Cl | 3.427 | 0.076 | F2-648 (Pm), F2-1593 (P1) and F2-169 (P1) |
| Rb–Cl | 3.501 | 0.052 | F2-648 (Pm), F2-1593 (P1) and F2-169 (P1) |
| K–Cl | 3.373 | 0.048 | F2-648 (Pm), F2-1593 (P1) and F2-169 (P1) |
| Tl–V | 4.102 | 0.037 | F2-648 (Pm), F2-1593 (P1) and F2-169 (P1) |
| Rb–V | 4.140 | 0.028 | F2-648 (Pm), F2-1593 (P1) and F2-169 (P1) |
| K–V | 4.065 | 0.026 | F2-648 (Pm), F2-1593 (P1) and F2-169 (P1) |
| K–Tl | 4.477 | 0.012 | F2-648 (Pm) and F2-169 (P1) |
| K–K | 4.407 | 0.010 | F2-648 (Pm), F2-1593 (P1) and F2-169 (P1) |
| K–Rb | 4.543 | 0.010 | F2-648 (Pm) |
| Tl–Tl | 4.534 | 0.016 | F2-1593 (P1) and F2-169 (P1) |
| Rb–Rb | 4.580 | 0.010 | F2-1593 (P1) |

## Thermal expansion and heat capacity of polymorph F2

The phonons here are calculated in the learned interatomic potential that was used for the structure search.

A harmonic crystal doesn't expand. A real one does because its frequencies change with strain, so that straining it can lower the phonons' free energy at the cost of some elastic energy. Two routes are taken. The first expands to first order about the static structure, which gives every direction. The second finds the least of the free energy over several volumes, which also gives the bulk modulus against temperature, but it keeps the static shape of the cell at each volume. Neither includes the change of frequency that the phonons' own amplitudes bring.

Polymorph F2 is an ensemble of orderings. The values are for ordering F2-648 (Pm, 60 atoms) and ordering F2-169 (P1, 60 atoms), which stand for 54% and 19% of its weight at 300 K, each for itself and for any uncalculated orderings that are assigned to it. Its values are their averages with those weights, scaled to add up to one, at every temperature, and a spread is their weighted standard deviation. Each is a periodic ordering, so disorder within a crystal isn't included.

### Ordering F2-648

The ordering (Pm, 60 atoms) was taken from DFT and relaxed again in the learned potential, since phonons need a structure at rest in the forces that are used. Its volume went from 24.973 to 24.681 Å³ per atom, a change of −1.2%, and the furthest that an atom moved within the cell was 0.602 Å. The conventional cell is then a = 6.055, b = 6.909 and c = 35.618 Å, with α = 90.1°, β = 96.4° and γ = 89.8°.

The force constants come from moving each of the 60 atoms of the primitive cell by ±0.02 Å along three axes, in a supercell of 1680 atoms. On a mesh of 12×10×2 wave vectors, which avoids Γ, the frequencies reach 10.01 THz and average 4.73 THz. The lowest is 0.17 THz, so none is imaginary.

The mesh's modes are spread as follows, per atom of the crystal. Each mode is divided among the elements by their shares of its kinetic energy.

| Frequency (THz) | All | Cl | K | Rb | Tl | V |
| --- | --- | --- | --- | --- | --- | --- |
| 0.00 to 0.33 | 0.0031 | 0.0011 | 0.0001 | 0.0003 | 0.0010 | 0.0005 |
| 0.33 to 0.67 | 0.0551 | 0.0087 | 0.0013 | 0.0021 | 0.0394 | 0.0036 |
| 0.67 to 1.00 | 0.1279 | 0.0204 | 0.0043 | 0.0083 | 0.0868 | 0.0081 |
| 1.00 to 1.33 | 0.1524 | 0.0391 | 0.0122 | 0.0363 | 0.0522 | 0.0127 |
| 1.33 to 1.67 | 0.1364 | 0.0522 | 0.0241 | 0.0322 | 0.0136 | 0.0143 |
| 1.67 to 2.00 | 0.1531 | 0.0639 | 0.0274 | 0.0421 | 0.0034 | 0.0162 |
| 2.00 to 2.34 | 0.1631 | 0.0697 | 0.0280 | 0.0439 | 0.0017 | 0.0197 |
| 2.34 to 2.67 | 0.1351 | 0.0630 | 0.0266 | 0.0269 | 0.0008 | 0.0179 |
| 2.67 to 3.00 | 0.1093 | 0.0644 | 0.0266 | 0.0039 | 0.0004 | 0.0139 |
| 3.00 to 3.34 | 0.1146 | 0.0758 | 0.0255 | 0.0014 | 0.0002 | 0.0116 |
| 3.34 to 3.67 | 0.1100 | 0.0813 | 0.0167 | 0.0008 | 0.0001 | 0.0112 |
| 3.67 to 4.00 | 0.0572 | 0.0432 | 0.0025 | 0.0003 | 0.0000 | 0.0111 |
| 4.00 to 4.34 | 0.0768 | 0.0537 | 0.0005 | 0.0002 | 0.0000 | 0.0224 |
| 4.34 to 4.67 | 0.1643 | 0.1300 | 0.0009 | 0.0003 | 0.0001 | 0.0332 |
| 4.67 to 5.00 | 0.2272 | 0.1817 | 0.0015 | 0.0005 | 0.0001 | 0.0434 |
| 5.00 to 5.34 | 0.0517 | 0.0451 | 0.0001 | 0.0000 | 0.0000 | 0.0064 |
| 5.34 to 5.67 | 0.0844 | 0.0821 | 0.0004 | 0.0001 | 0.0000 | 0.0018 |
| 5.67 to 6.01 | 0.0640 | 0.0603 | 0.0002 | 0.0001 | 0.0000 | 0.0034 |
| 6.01 to 6.34 | 0.0592 | 0.0542 | 0.0001 | 0.0000 | 0.0000 | 0.0048 |
| 6.34 to 6.67 | 0.0732 | 0.0672 | 0.0001 | 0.0000 | 0.0000 | 0.0059 |
| 6.67 to 7.01 | 0.1096 | 0.1035 | 0.0001 | 0.0000 | 0.0000 | 0.0059 |
| 7.01 to 7.34 | 0.0588 | 0.0542 | 0.0001 | 0.0000 | 0.0000 | 0.0045 |
| 7.34 to 7.67 | 0.0594 | 0.0441 | 0.0001 | 0.0000 | 0.0000 | 0.0153 |
| 7.67 to 8.01 | 0.1379 | 0.0957 | 0.0001 | 0.0001 | 0.0000 | 0.0420 |
| 8.01 to 8.34 | 0.0965 | 0.0477 | 0.0000 | 0.0000 | 0.0000 | 0.0488 |
| 8.34 to 8.68 | 0.0794 | 0.0371 | 0.0000 | 0.0000 | 0.0000 | 0.0422 |
| 8.68 to 9.01 | 0.0737 | 0.0337 | 0.0000 | 0.0000 | 0.0000 | 0.0400 |
| 9.01 to 9.34 | 0.1346 | 0.0625 | 0.0001 | 0.0000 | 0.0000 | 0.0720 |
| 9.34 to 9.68 | 0.0953 | 0.0463 | 0.0001 | 0.0000 | 0.0000 | 0.0488 |
| 9.68 to 10.01 | 0.0367 | 0.0181 | 0.0001 | 0.0000 | 0.0000 | 0.0185 |

#### Heat capacity and entropy

With x = hν/kT, a mode adds k·x²eˣ/(eˣ − 1)² to the heat capacity, k[x/(eˣ − 1) − ln(1 − e⁻ˣ)] to the entropy, and hν/2 + kT ln(1 − e⁻ˣ) to the free energy. These are averaged over the mesh, and given per atom. The mean square frequency is 29.94 THz², which corresponds to a Debye temperature of (h/k)·√(5⟨ν²⟩/3) = 339 K.

| T (K) | Free energy (meV) | Energy (meV) | Entropy (k) | Cv (k) | Cv (J/(g K)) |
| --- | --- | --- | --- | --- | --- |
| 0 | 29.35 | 29.35 | 0.0000 | 0.0000 | 0.0000 |
| 30 | 29.01 | 29.99 | 0.3791 | 0.6314 | 0.0983 |
| 40 | 28.60 | 30.65 | 0.5954 | 0.8806 | 0.1371 |
| 50 | 27.99 | 31.51 | 0.8169 | 1.1103 | 0.1729 |
| 75 | 25.63 | 34.45 | 1.3639 | 1.6004 | 0.2492 |
| 100 | 22.13 | 38.31 | 1.8774 | 1.9669 | 0.3063 |
| 125 | 17.58 | 42.85 | 2.3459 | 2.2268 | 0.3468 |
| 150 | 12.06 | 47.85 | 2.7690 | 2.4087 | 0.3751 |
| 200 | −1.49 | 58.76 | 3.4957 | 2.6303 | 0.4096 |
| 250 | −17.88 | 70.38 | 4.0968 | 2.7506 | 0.4284 |
| 300 | −36.66 | 82.39 | 4.6051 | 2.8216 | 0.4394 |
| 350 | −57.47 | 94.65 | 5.0437 | 2.8665 | 0.4464 |
| 400 | −80.05 | 107.07 | 5.4285 | 2.8965 | 0.4511 |
| 450 | −104.19 | 119.60 | 5.7710 | 2.9176 | 0.4544 |
| 500 | −129.73 | 132.21 | 6.0792 | 2.9328 | 0.4567 |
| 600 | −184.49 | 157.57 | 6.6159 | 2.9530 | 0.4599 |
| 700 | −243.52 | 183.08 | 7.0721 | 2.9653 | 0.4618 |
| 800 | −306.21 | 208.67 | 7.4686 | 2.9733 | 0.4631 |
| 900 | −372.11 | 234.31 | 7.8191 | 2.9789 | 0.4639 |
| 1000 | −440.86 | 260.00 | 8.1332 | 2.9829 | 0.4645 |

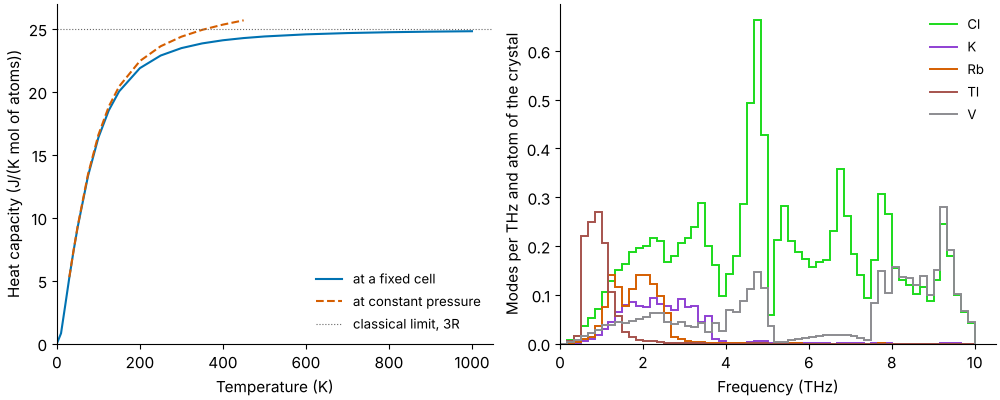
The lattice's heat capacity in ordering F2-648 (left), and the density of the phonons from which it comes, divided among the elements by their shares of each mode's kinetic energy (right). The curve at constant pressure ends before the strain from warming passes 1.7% in the mean or 3% in one direction.

#### Stiffness

The cell was strained by ±0.6% in each of the six Voigt directions, with shears as engineering strains, and its atoms were relaxed each time. x, y and z are the Cartesian axes in which the conventional cell's unit vectors are a = (−1.000, −0.001, −0.020), b = (−0.002, −1.000, 0.000), c = (0.091, 0.001, 0.996). Stresses are in GPa, and positive in tension.

| Strain | xx | yy | zz | yz | xz | xy | Energy (meV/atom) | Largest shift (Å) |
| --- | --- | --- | --- | --- | --- | --- | --- | --- |
| +xx | 0.261 | 0.056 | 0.094 | −0.002 | 0.014 | 0.001 | 0.123 | 0.045 |
| −xx | −0.262 | −0.059 | −0.099 | 0.002 | −0.013 | −0.001 | 0.121 | 0.049 |
| +yy | 0.055 | 0.216 | 0.073 | −0.003 | 0.003 | −0.001 | 0.105 | 0.043 |
| −yy | −0.061 | −0.243 | −0.077 | 0.003 | −0.002 | 0.002 | 0.113 | 0.041 |
| +zz | 0.091 | 0.072 | 0.184 | −0.003 | 0.004 | 0.004 | 0.087 | 0.080 |
| −zz | −0.102 | −0.079 | −0.207 | 0.002 | 0.000 | −0.001 | 0.097 | 0.066 |
| +yz | −0.004 | −0.003 | −0.005 | 0.066 | 0.000 | −0.004 | 0.034 | 0.016 |
| −yz | 0.001 | 0.002 | 0.000 | −0.066 | 0.000 | 0.005 | 0.031 | 0.015 |
| +xz | 0.015 | 0.002 | −0.001 | 0.000 | 0.047 | 0.000 | 0.025 | 0.025 |
| −xz | −0.012 | −0.002 | −0.004 | 0.000 | −0.045 | 0.000 | 0.024 | 0.029 |
| +xy | 0.002 | 0.000 | 0.002 | −0.005 | 0.000 | 0.013 | 0.009 | 0.013 |
| −xy | −0.001 | 0.002 | −0.003 | 0.005 | 0.000 | −0.013 | 0.009 | 0.012 |

Each column of the stiffness is the difference between two such stresses over 0.012. So C₁₁ = (0.261 − (−0.262))/0.012 = 43.6 GPa. Making the matrix symmetric and giving it the relaxed structure's symmetry changes no entry by more than 0.1 GPa.

| C (GPa) | xx | yy | zz | yz | xz | xy |
| --- | --- | --- | --- | --- | --- | --- |
| xx | 43.6 | 9.6 | 16.1 | −0.4 | 2.2 | 0.2 |
| yy | 9.6 | 38.2 | 12.6 | −0.4 | 0.4 | −0.2 |
| zz | 16.1 | 12.6 | 32.6 | −0.4 | 0.3 | 0.4 |
| yz | −0.4 | −0.4 | −0.4 | 11.0 | 0.0 | −0.8 |
| xz | 2.2 | 0.4 | 0.3 | 0.0 | 7.7 | 0.0 |
| xy | 0.2 | −0.2 | 0.4 | −0.8 | 0.0 | 2.2 |

Its least eigenvalue is 2.1 GPa, so it resists every strain. Its inverse is the compliance S, and one over the sum of S's upper left nine entries is the static bulk modulus under even pressure, 20.9 GPa.

#### Grüneisen parameters

The force constants were calculated again in each of the twelve strained cells. A mode with eigenvector e and angular frequency ω then has γᵢ = −⟨e|∂D/∂εᵢ|e⟩/(2ω²) = −∂ln ω/∂εᵢ, where D is the dynamical matrix, and its volume parameter is the mean of γ along x, y and z. The optical modes at Γ are these. Modes within 0.005 THz share their mean. No separate long-range electric term is added to the phonons, so the splitting of longitudinal from transverse optical modes is missing at Γ and rough near it.

| Mode | THz | Mostly | γ xx | γ yy | γ zz | γ volume |
| --- | --- | --- | --- | --- | --- | --- |
| 4 | 0.37 | Cl 37% | −7.32 | 0.94 | 5.79 | −0.19 |
| 5 | 0.42 | Cl 42% | 0.22 | 4.00 | 14.25 | 6.16 |
| 6 | 0.46 | Tl 44% | 2.89 | 3.36 | 7.29 | 4.51 |
| 7 | 0.47 | Cl 42% | 2.51 | 0.00 | 7.29 | 3.27 |
| 8 | 0.53 | Cl 52% | 3.02 | −2.82 | 4.20 | 1.46 |
| 9 | 0.67 | Tl 70% | −0.36 | 1.88 | 3.66 | 1.73 |
| 10 | 0.70 | Tl 59% | 1.50 | 5.16 | 7.06 | 4.57 |
| 11 | 0.73 | Tl 46% | −3.55 | 1.87 | 4.01 | 0.78 |
| 12 | 0.77 | Tl 58% | 1.08 | 2.49 | 1.45 | 1.67 |
| 13 | 0.79 | Tl 77% | −1.68 | 4.16 | 5.92 | 2.80 |
| 14 | 0.84 | Tl 40% | 1.26 | 5.43 | 5.52 | 4.07 |
| 15 | 0.85 | Tl 62% | 2.23 | 8.28 | 4.85 | 5.12 |
| 16 | 0.89 | Tl 37% | −0.79 | 2.17 | 4.45 | 1.94 |
| 17 | 0.91 | Cl 44% | 3.78 | 8.69 | 10.55 | 7.67 |
| 18 | 0.95 | Cl 54% | 0.83 | −1.70 | −0.42 | −0.43 |
| 19 | 0.98 | Cl 43% | −0.30 | 0.73 | 3.58 | 1.34 |
| 20 | 1.00 | Cl 37% | 1.44 | 1.38 | 3.93 | 2.25 |
| 21 | 1.02 | Cl 53% | −2.14 | 0.56 | 4.25 | 0.89 |
| 22 | 1.07 | Cl 49% | −1.47 | 1.07 | 5.19 | 1.59 |
| 23 | 1.09 | Cl 50% | 0.67 | −0.73 | 1.92 | 0.62 |
| 24 | 1.10 | Cl 64% | 0.87 | 2.13 | 3.66 | 2.22 |
| 25 | 1.14 | Tl 92% | −0.89 | 1.61 | 4.13 | 1.61 |
| 26 | 1.18 | Cl 73% | 2.10 | 2.31 | 4.73 | 3.05 |
| 27 | 1.23 | Tl 55% | 0.07 | 1.80 | 4.83 | 2.23 |
| 28 | 1.25 | Cl 69% | 3.02 | 3.08 | 8.03 | 4.71 |
| 29 | 1.34 | Rb 69% | 0.50 | 2.01 | 4.37 | 2.29 |
| 30 | 1.35 | Cl 41% | 1.50 | 6.55 | 5.04 | 4.36 |
| 31 | 1.36 | Rb 46% | 0.97 | 3.87 | 4.20 | 3.01 |
| 32 | 1.44 | Cl 67% | 2.01 | 3.85 | 6.85 | 4.24 |
| 33 | 1.47 | Rb 42% | 0.60 | 1.24 | 4.25 | 2.03 |
| 34 | 1.51 | Rb 44% | 0.51 | 0.96 | 3.64 | 1.70 |
| 35 | 1.53 | Rb 44% | 0.97 | 0.91 | 3.42 | 1.77 |
| 36 | 1.58 | Cl 54% | 1.75 | 2.22 | 5.44 | 3.14 |
| 37 | 1.64 | Cl 32% | −0.03 | 1.14 | 3.61 | 1.57 |
| 38 | 1.66 | K 39% | 1.00 | 0.23 | 3.14 | 1.46 |
| 39 | 1.80 | K 72% | 0.44 | 1.42 | 1.96 | 1.27 |
| 40 | 1.84 | K 44% | 0.70 | −0.20 | 0.81 | 0.44 |
| 41 | 1.90 | Rb 46% | 0.62 | 2.44 | 1.94 | 1.67 |
| 42 | 1.91 | Rb 39% | 1.28 | 3.85 | 2.55 | 2.56 |
| 43 | 1.95 | Rb 42% | 0.46 | 1.56 | 2.21 | 1.41 |
| 44 | 2.02 | Rb 79% | −1.07 | 1.04 | 2.97 | 0.98 |
| 45 | 2.09 | Rb 35% | 1.09 | 3.22 | 2.37 | 2.22 |
| 46 | 2.10 | K 35% | 1.09 | 3.22 | 2.37 | 2.22 |
| 47 | 2.14 | K 45% | 0.91 | 0.87 | 0.02 | 0.60 |
| 48 | 2.23 | K 40% | 1.14 | 2.82 | 1.39 | 1.78 |
| 49 | 2.27 | Rb 59% | 0.47 | 4.21 | 1.86 | 2.18 |
| 50 | 2.28 | K 70% | 0.59 | −1.68 | −6.51 | −2.54 |
| 51 | 2.34 | Cl 49% | 2.55 | 1.99 | 2.83 | 2.46 |
| 52 | 2.43 | K 70% | 0.79 | 1.09 | −2.57 | −0.23 |
| 53 | 2.46 | Rb 65% | 0.54 | 1.26 | 3.01 | 1.60 |
| 54 | 2.53 | Rb 55% | 0.13 | 1.09 | 2.86 | 1.36 |
| 55 | 2.61 | K 50% | 1.31 | 0.10 | −0.60 | 0.27 |
| 56 | 2.65 | Rb 41% | 0.76 | 0.57 | 1.42 | 0.92 |
| 57 | 3.05 | K 62% | 1.22 | 0.94 | 1.40 | 1.19 |
| 58 | 3.07 | K 70% | 0.67 | 1.14 | 2.82 | 1.54 |
| 59 | 3.23 | Cl 81% | 2.13 | 0.01 | 0.16 | 0.77 |
| 60 | 3.27 | Cl 61% | 1.55 | 0.60 | 1.19 | 1.11 |
| 61 | 3.29 | Cl 88% | 2.15 | −0.22 | −1.00 | 0.31 |
| 62 | 3.35 | Cl 66% | 1.81 | 0.29 | 0.45 | 0.85 |
| 63 | 3.43 | Cl 90% | 2.28 | 0.59 | 0.89 | 1.25 |
| 64 | 3.47 | Cl 90% | 2.02 | −0.12 | −1.45 | 0.15 |
| 65 | 3.51 | Cl 94% | 1.51 | 1.28 | 0.56 | 1.12 |
| 66 | 3.56 | Cl 64% | 1.24 | 1.07 | 1.33 | 1.21 |
| 67 | 3.59 | Cl 91% | 1.08 | 0.13 | −0.04 | 0.39 |
| 68 | 3.61 | Cl 80% | 1.81 | 0.89 | 0.74 | 1.15 |
| 69 | 3.73 | Cl 94% | 1.37 | 1.11 | 0.74 | 1.08 |
| 70 | 3.79 | Cl 96% | 0.84 | 1.09 | 0.97 | 0.97 |
| 71 | 3.81 | Cl 91% | 1.01 | 0.78 | −0.46 | 0.44 |
| 72 | 3.83 | Cl 81% | 0.83 | −0.24 | −1.25 | −0.22 |
| 73 | 3.90 | Cl 86% | 0.94 | −0.27 | −1.26 | −0.19 |
| 74 | 3.92 | Cl 76% | 1.27 | 0.48 | 0.23 | 0.66 |
| 75 | 3.94 | Cl 73% | 1.13 | 0.41 | 0.35 | 0.63 |
| 76 | 3.97 | Cl 89% | 0.91 | 0.57 | 0.56 | 0.68 |
| 77 | 3.99 | Cl 64% | 1.09 | −0.45 | 0.31 | 0.32 |
| 78 | 4.01 | Cl 77% | 0.81 | 0.32 | 0.39 | 0.51 |
| 79 | 4.02 | Cl 66% | 1.01 | −0.23 | 0.45 | 0.41 |
| 80 | 4.04 | Cl 68% | 0.89 | 0.16 | 0.51 | 0.52 |
| 81 | 4.04 | Cl 75% | 0.89 | 0.16 | 0.51 | 0.52 |
| 82 | 4.05 | Cl 85% | 0.93 | 0.35 | 0.32 | 0.54 |
| 83 | 4.07 | Cl 67% | 1.01 | −0.11 | 0.43 | 0.44 |
| 84 | 4.08 | Cl 67% | 0.76 | 0.25 | 0.33 | 0.45 |
| 85 | 4.09 | Cl 66% | 1.01 | −0.07 | 0.60 | 0.52 |
| 86 | 4.11 | Cl 67% | 0.88 | 0.23 | 0.18 | 0.43 |
| 87 | 4.15 | Cl 65% | 0.83 | 0.31 | 0.25 | 0.46 |
| 88 | 4.20 | Cl 65% | 0.79 | 0.40 | 0.48 | 0.56 |
| 89 | 4.20 | Cl 66% | 0.79 | 0.40 | 0.48 | 0.56 |
| 90 | 4.23 | Cl 83% | 0.66 | 0.74 | 1.04 | 0.81 |
| 91 | 4.44 | Cl 86% | −0.49 | 0.35 | 0.43 | 0.10 |
| 92 | 4.50 | Cl 86% | −0.30 | 0.19 | 0.52 | 0.14 |
| 93 | 4.58 | Cl 87% | −0.41 | 0.21 | 0.07 | −0.04 |
| 94 | 4.64 | Cl 87% | −0.02 | 0.58 | 0.88 | 0.48 |
| 95 | 4.68 | Cl 87% | −0.13 | 0.17 | 0.28 | 0.11 |
| 96 | 4.76 | Cl 88% | 0.07 | 0.81 | 0.83 | 0.57 |
| 97 | 4.77 | Cl 87% | −0.33 | 1.16 | 0.63 | 0.49 |
| 98 | 4.81 | Cl 77% | −0.85 | 0.27 | 0.71 | 0.04 |
| 99 | 4.83 | Cl 85% | −0.34 | 0.81 | 0.22 | 0.23 |
| 100 | 4.85 | Cl 83% | −0.54 | 0.64 | 0.73 | 0.28 |
| 101 | 4.88 | Cl 84% | −0.31 | 0.67 | 0.69 | 0.35 |
| 102 | 4.88 | Cl 85% | −0.31 | 0.67 | 0.69 | 0.35 |
| 103 | 5.09 | Cl 64% | −1.14 | 1.55 | 0.21 | 0.21 |
| 104 | 5.11 | Cl 57% | −1.21 | 1.36 | 0.31 | 0.15 |
| 105 | 5.11 | Cl 61% | −1.19 | 1.42 | 0.23 | 0.15 |
| 106 | 5.15 | Cl 100% | 0.86 | 0.45 | 0.53 | 0.61 |
| 107 | 5.15 | Cl 93% | −0.14 | 0.86 | 0.57 | 0.43 |
| 108 | 5.16 | Cl 58% | −0.14 | 0.86 | 0.57 | 0.43 |
| 109 | 5.16 | Cl 54% | −1.06 | 0.97 | 0.68 | 0.20 |
| 110 | 5.19 | Cl 99% | 0.78 | 0.53 | 0.55 | 0.62 |
| 111 | 5.20 | Cl 52% | −1.03 | 0.90 | 0.66 | 0.18 |
| 112 | 5.22 | Cl 99% | 0.95 | 0.52 | 0.58 | 0.68 |
| 113 | 5.23 | Cl 99% | 0.85 | 0.58 | 0.72 | 0.72 |
| 114 | 5.25 | Cl 99% | 0.87 | 0.47 | 0.63 | 0.66 |
| 115 | 5.26 | Cl 99% | 0.57 | 0.33 | 0.91 | 0.61 |
| 116 | 5.32 | Cl 99% | 0.86 | 0.38 | 0.92 | 0.72 |
| 117 | 5.36 | Cl 99% | 0.66 | 0.34 | 0.99 | 0.66 |
| 118 | 5.39 | Cl 98% | 0.98 | 0.71 | 1.37 | 1.02 |
| 119 | 5.41 | Cl 97% | 0.74 | 0.63 | 1.47 | 0.95 |
| 120 | 5.46 | Cl 98% | 1.04 | 0.68 | 1.38 | 1.03 |
| 121 | 6.61 | Cl 100% | 0.92 | 0.35 | 0.47 | 0.58 |
| 122 | 6.65 | Cl 100% | 0.84 | 0.38 | 0.47 | 0.56 |
| 123 | 6.67 | Cl 100% | 1.00 | 0.52 | 0.72 | 0.75 |
| 124 | 6.68 | Cl 100% | 0.82 | 0.35 | 0.52 | 0.56 |
| 125 | 6.72 | Cl 99% | 1.01 | 0.62 | 0.81 | 0.81 |
| 126 | 6.73 | Cl 99% | 0.91 | 0.54 | 0.78 | 0.74 |
| 127 | 6.75 | Cl 100% | 1.07 | 0.68 | 0.64 | 0.79 |
| 128 | 6.77 | Cl 100% | 0.99 | 0.79 | 0.92 | 0.90 |
| 129 | 6.79 | Cl 100% | 1.00 | 0.75 | 0.83 | 0.86 |
| 130 | 6.82 | Cl 100% | 1.00 | 0.72 | 0.84 | 0.86 |
| 131 | 6.82 | Cl 100% | 1.02 | 0.68 | 0.80 | 0.83 |
| 132 | 6.86 | Cl 100% | 0.96 | 0.74 | 0.91 | 0.87 |
| 133 | 6.90 | Cl 99% | 0.89 | 0.93 | 0.78 | 0.87 |
| 134 | 7.02 | Cl 99% | 1.00 | 0.91 | 0.99 | 0.97 |
| 135 | 7.04 | Cl 99% | 1.06 | 1.00 | 1.06 | 1.04 |
| 136 | 7.25 | Cl 98% | 1.17 | 0.84 | 1.30 | 1.10 |
| 137 | 7.29 | Cl 98% | 1.20 | 0.89 | 1.34 | 1.14 |
| 138 | 7.39 | Cl 97% | 1.28 | 0.82 | 1.52 | 1.21 |
| 139 | 7.54 | V 59% | 1.41 | 1.02 | 1.21 | 1.21 |
| 140 | 7.55 | V 61% | 1.34 | 0.78 | 0.50 | 0.87 |
| 141 | 7.56 | V 61% | 1.27 | 0.72 | 0.45 | 0.81 |
| 142 | 7.58 | V 61% | 1.26 | 0.72 | 0.41 | 0.80 |
| 143 | 7.59 | V 60% | 1.25 | 0.77 | 0.55 | 0.86 |
| 144 | 7.59 | V 60% | 1.25 | 0.77 | 0.55 | 0.86 |
| 145 | 7.64 | V 58% | 1.19 | 0.49 | 0.74 | 0.81 |
| 146 | 7.67 | V 58% | 1.31 | 0.76 | 0.84 | 0.97 |
| 147 | 7.69 | V 59% | 1.24 | 0.65 | 0.79 | 0.89 |
| 148 | 7.69 | V 57% | 1.24 | 0.65 | 0.79 | 0.89 |
| 149 | 7.70 | V 57% | 1.39 | 0.69 | 0.71 | 0.93 |
| 150 | 7.72 | V 57% | 1.24 | 0.55 | 0.78 | 0.85 |
| 151 | 7.94 | Cl 96% | 0.49 | 1.12 | 0.50 | 0.70 |
| 152 | 7.98 | Cl 94% | 0.54 | 1.07 | 0.70 | 0.77 |
| 153 | 7.99 | Cl 91% | 0.54 | 1.01 | 0.60 | 0.72 |
| 154 | 8.01 | V 61% | 0.58 | 0.64 | 0.61 | 0.61 |
| 155 | 8.05 | V 63% | 0.71 | 0.62 | 0.82 | 0.72 |
| 156 | 8.05 | V 61% | 0.71 | 0.62 | 0.82 | 0.72 |
| 157 | 8.06 | V 63% | 0.67 | 0.60 | 0.81 | 0.69 |
| 158 | 8.06 | V 62% | 0.67 | 0.60 | 0.81 | 0.69 |
| 159 | 8.07 | V 60% | 0.78 | 0.69 | 0.89 | 0.79 |
| 160 | 8.13 | Cl 94% | 0.69 | 1.05 | 0.83 | 0.86 |
| 161 | 8.15 | Cl 94% | 0.69 | 1.05 | 0.95 | 0.90 |
| 162 | 8.32 | Cl 99% | 0.78 | 0.98 | 0.99 | 0.92 |
| 163 | 9.16 | V 55% | 1.17 | 0.54 | 0.32 | 0.68 |
| 164 | 9.22 | V 55% | 1.12 | 0.53 | 0.40 | 0.68 |
| 165 | 9.24 | V 55% | 1.05 | 0.55 | 0.42 | 0.67 |
| 166 | 9.25 | V 55% | 1.13 | 0.54 | 0.37 | 0.68 |
| 167 | 9.27 | V 55% | 1.02 | 0.75 | 0.77 | 0.85 |
| 168 | 9.28 | V 55% | 1.02 | 0.62 | 0.63 | 0.76 |
| 169 | 9.30 | V 55% | 0.98 | 0.66 | 0.60 | 0.74 |
| 170 | 9.35 | V 54% | 0.80 | 0.57 | 0.63 | 0.66 |
| 171 | 9.42 | V 52% | 0.64 | 0.67 | 0.73 | 0.68 |
| 172 | 9.45 | V 52% | 0.68 | 0.72 | 0.75 | 0.72 |
| 173 | 9.60 | Cl 50% | 0.69 | 0.79 | 0.79 | 0.75 |
| 174 | 9.61 | Cl 50% | 0.71 | 0.83 | 0.80 | 0.78 |
| 175 | 9.67 | Cl 51% | 0.72 | 0.84 | 0.90 | 0.82 |
| 176 | 9.73 | V 52% | 1.11 | 0.46 | 0.70 | 0.76 |
| 177 | 9.73 | V 52% | 1.09 | 0.60 | 0.63 | 0.77 |
| 178 | 9.95 | V 51% | 1.09 | 0.59 | 0.54 | 0.74 |
| 179 | 9.97 | V 51% | 1.10 | 0.62 | 0.60 | 0.77 |
| 180 | 10.03 | V 50% | 1.10 | 0.71 | 0.67 | 0.82 |

Over the whole mesh, with the branches numbered by frequency at each wave vector:

| Branch | Range (THz) | Mean γ | Its standard deviation | Heat capacity at 300 K (k) | Mostly |
| --- | --- | --- | --- | --- | --- |
| 1 | 0.17 to 0.64 | 3.05 | 1.69 | 0.999 | Tl 77% |
| 2 | 0.23 to 0.68 | 2.90 | 1.35 | 0.999 | Tl 75% |
| 3 | 0.31 to 0.69 | 3.49 | 0.95 | 0.999 | Tl 79% |
| 4 | 0.36 to 0.74 | 4.01 | 1.46 | 0.999 | Tl 80% |
| 5 | 0.39 to 0.89 | 3.99 | 1.05 | 0.999 | Tl 73% |
| 6 | 0.50 to 0.91 | 3.86 | 1.06 | 0.999 | Tl 73% |
| 7 | 0.55 to 0.93 | 2.94 | 1.30 | 0.999 | Tl 72% |
| 8 | 0.58 to 0.99 | 3.41 | 0.78 | 0.998 | Tl 71% |
| 9 | 0.65 to 1.04 | 2.71 | 1.01 | 0.998 | Tl 58% |
| 10 | 0.69 to 1.10 | 2.74 | 0.93 | 0.998 | Tl 51% |
| 11 | 0.72 to 1.13 | 2.73 | 0.83 | 0.998 | Tl 51% |
| 12 | 0.76 to 1.14 | 2.47 | 0.93 | 0.998 | Tl 50% |
| 13 | 0.79 to 1.18 | 2.40 | 0.74 | 0.998 | Tl 47% |
| 14 | 0.82 to 1.22 | 2.48 | 0.86 | 0.997 | Tl 43% |
| 15 | 0.85 to 1.26 | 2.40 | 0.90 | 0.997 | Tl 37% |
| 16 | 0.91 to 1.32 | 2.11 | 1.09 | 0.997 | Tl 30% |
| 17 | 0.93 to 1.35 | 2.29 | 0.95 | 0.997 | Tl 31% |
| 18 | 0.98 to 1.41 | 1.93 | 0.54 | 0.997 | Cl 28% |
| 19 | 1.01 to 1.48 | 1.87 | 0.66 | 0.996 | Cl 31% |
| 20 | 1.02 to 1.55 | 2.03 | 0.71 | 0.996 | Cl 34% |
| 21 | 1.08 to 1.66 | 1.91 | 0.65 | 0.996 | Cl 37% |
| 22 | 1.09 to 1.72 | 2.05 | 0.52 | 0.996 | Cl 37% |
| 23 | 1.11 to 1.75 | 2.19 | 0.55 | 0.995 | Cl 37% |
| 24 | 1.12 to 1.80 | 2.32 | 0.62 | 0.995 | Cl 38% |
| 25 | 1.15 to 1.83 | 2.13 | 0.57 | 0.995 | Cl 40% |
| 26 | 1.21 to 1.85 | 2.07 | 0.49 | 0.995 | Cl 40% |
| 27 | 1.24 to 1.88 | 2.03 | 0.55 | 0.994 | Cl 41% |
| 28 | 1.27 to 1.91 | 2.01 | 0.63 | 0.994 | Cl 41% |
| 29 | 1.34 to 1.94 | 2.00 | 0.60 | 0.994 | Cl 44% |
| 30 | 1.37 to 1.98 | 2.04 | 0.69 | 0.994 | Cl 44% |
| 31 | 1.38 to 1.99 | 1.95 | 0.58 | 0.994 | Cl 44% |
| 32 | 1.44 to 2.03 | 2.02 | 0.72 | 0.993 | Cl 45% |
| 33 | 1.47 to 2.04 | 1.90 | 0.63 | 0.993 | Cl 45% |
| 34 | 1.51 to 2.07 | 1.86 | 0.62 | 0.993 | Cl 45% |
| 35 | 1.52 to 2.09 | 1.83 | 0.57 | 0.993 | Cl 46% |
| 36 | 1.58 to 2.13 | 1.90 | 0.67 | 0.992 | Cl 48% |
| 37 | 1.62 to 2.14 | 1.77 | 0.54 | 0.992 | Cl 46% |
| 38 | 1.67 to 2.18 | 1.69 | 0.48 | 0.992 | Cl 43% |
| 39 | 1.76 to 2.21 | 1.68 | 0.53 | 0.991 | Cl 42% |
| 40 | 1.81 to 2.24 | 1.57 | 0.49 | 0.991 | Cl 43% |
| 41 | 1.87 to 2.26 | 1.61 | 0.40 | 0.991 | Cl 40% |
| 42 | 1.91 to 2.29 | 1.62 | 0.43 | 0.991 | Cl 43% |
| 43 | 1.95 to 2.33 | 1.46 | 0.43 | 0.990 | Cl 42% |
| 44 | 2.02 to 2.39 | 1.47 | 0.44 | 0.990 | Cl 43% |
| 45 | 2.06 to 2.41 | 1.49 | 0.72 | 0.990 | Cl 47% |
| 46 | 2.12 to 2.44 | 1.54 | 0.57 | 0.989 | Cl 46% |
| 47 | 2.15 to 2.50 | 1.39 | 0.51 | 0.989 | Cl 44% |
| 48 | 2.20 to 2.52 | 1.43 | 0.59 | 0.989 | Cl 43% |
| 49 | 2.24 to 2.55 | 1.20 | 0.62 | 0.988 | Cl 43% |
| 50 | 2.26 to 2.58 | 1.22 | 0.71 | 0.988 | Cl 43% |
| 51 | 2.31 to 2.62 | 0.74 | 0.78 | 0.988 | Cl 42% |
| 52 | 2.39 to 2.64 | 1.09 | 0.51 | 0.987 | Cl 41% |
| 53 | 2.41 to 2.69 | 1.31 | 0.50 | 0.987 | Cl 40% |
| 54 | 2.44 to 2.70 | 1.10 | 0.35 | 0.986 | Cl 36% |
| 55 | 2.47 to 2.75 | 0.92 | 0.34 | 0.985 | Cl 38% |
| 56 | 2.50 to 2.89 | 0.50 | 0.56 | 0.984 | K 45% |
| 57 | 2.52 to 3.05 | 1.00 | 0.64 | 0.983 | K 44% |
| 58 | 2.55 to 3.13 | 0.47 | 0.60 | 0.983 | Cl 50% |
| 59 | 2.57 to 3.32 | 0.58 | 0.36 | 0.981 | Cl 61% |
| 60 | 2.61 to 3.43 | 0.79 | 0.37 | 0.981 | Cl 69% |
| 61 | 2.64 to 3.50 | 0.63 | 0.43 | 0.980 | Cl 73% |
| 62 | 2.66 to 3.53 | 0.68 | 0.43 | 0.980 | Cl 74% |
| 63 | 2.73 to 3.57 | 0.72 | 0.39 | 0.980 | Cl 74% |
| 64 | 2.77 to 3.59 | 0.79 | 0.54 | 0.979 | Cl 76% |
| 65 | 2.82 to 3.63 | 0.72 | 0.47 | 0.979 | Cl 75% |
| 66 | 2.86 to 3.64 | 0.67 | 0.35 | 0.978 | Cl 70% |
| 67 | 2.88 to 3.69 | 0.70 | 0.35 | 0.978 | Cl 77% |
| 68 | 2.92 to 3.74 | 0.70 | 0.42 | 0.978 | Cl 77% |
| 69 | 2.93 to 3.77 | 0.70 | 0.37 | 0.977 | Cl 75% |
| 70 | 2.97 to 3.79 | 0.78 | 0.50 | 0.977 | Cl 74% |
| 71 | 2.99 to 3.83 | 0.86 | 0.48 | 0.976 | Cl 76% |
| 72 | 3.04 to 3.85 | 0.75 | 0.36 | 0.976 | Cl 72% |
| 73 | 3.10 to 3.88 | 0.80 | 0.42 | 0.975 | Cl 75% |
| 74 | 3.13 to 3.90 | 0.83 | 0.35 | 0.975 | Cl 77% |
| 75 | 3.20 to 3.92 | 0.81 | 0.40 | 0.974 | Cl 73% |
| 76 | 3.23 to 3.96 | 0.72 | 0.47 | 0.974 | Cl 73% |
| 77 | 3.31 to 3.97 | 0.97 | 0.41 | 0.973 | Cl 71% |
| 78 | 3.52 to 4.00 | 0.90 | 0.40 | 0.972 | Cl 48% |
| 79 | 3.69 to 4.34 | 0.29 | 0.23 | 0.965 | Cl 70% |
| 80 | 3.70 to 4.37 | 0.28 | 0.19 | 0.964 | Cl 69% |
| 81 | 3.73 to 4.39 | 0.29 | 0.16 | 0.964 | Cl 69% |
| 82 | 3.74 to 4.44 | 0.29 | 0.16 | 0.963 | Cl 69% |
| 83 | 3.79 to 4.45 | 0.33 | 0.17 | 0.963 | Cl 68% |
| 84 | 3.82 to 4.49 | 0.40 | 0.21 | 0.963 | Cl 67% |
| 85 | 4.14 to 4.50 | 0.38 | 0.14 | 0.960 | Cl 77% |
| 86 | 4.17 to 4.56 | 0.37 | 0.14 | 0.959 | Cl 77% |
| 87 | 4.19 to 4.58 | 0.29 | 0.19 | 0.959 | Cl 77% |
| 88 | 4.20 to 4.61 | 0.38 | 0.14 | 0.958 | Cl 79% |
| 89 | 4.22 to 4.64 | 0.30 | 0.16 | 0.958 | Cl 79% |
| 90 | 4.25 to 4.67 | 0.33 | 0.18 | 0.957 | Cl 79% |
| 91 | 4.45 to 4.69 | 0.21 | 0.10 | 0.956 | Cl 81% |
| 92 | 4.50 to 4.71 | 0.20 | 0.10 | 0.956 | Cl 82% |
| 93 | 4.57 to 4.74 | 0.13 | 0.17 | 0.955 | Cl 82% |
| 94 | 4.60 to 4.76 | 0.23 | 0.15 | 0.955 | Cl 82% |
| 95 | 4.61 to 4.78 | 0.25 | 0.15 | 0.954 | Cl 82% |
| 96 | 4.62 to 4.80 | 0.29 | 0.16 | 0.954 | Cl 82% |
| 97 | 4.63 to 4.81 | 0.30 | 0.16 | 0.953 | Cl 81% |
| 98 | 4.64 to 4.83 | 0.31 | 0.16 | 0.953 | Cl 81% |
| 99 | 4.65 to 4.84 | 0.33 | 0.15 | 0.953 | Cl 81% |
| 100 | 4.67 to 4.85 | 0.34 | 0.16 | 0.952 | Cl 82% |
| 101 | 4.71 to 4.89 | 0.33 | 0.12 | 0.952 | Cl 81% |
| 102 | 4.73 to 4.91 | 0.38 | 0.12 | 0.952 | Cl 82% |
| 103 | 4.77 to 5.08 | 0.24 | 0.20 | 0.951 | Cl 74% |
| 104 | 4.80 to 5.09 | 0.26 | 0.18 | 0.950 | Cl 74% |
| 105 | 4.83 to 5.10 | 0.32 | 0.19 | 0.950 | Cl 75% |
| 106 | 4.85 to 5.13 | 0.36 | 0.20 | 0.950 | Cl 75% |
| 107 | 4.87 to 5.15 | 0.38 | 0.18 | 0.949 | Cl 75% |
| 108 | 4.88 to 5.16 | 0.37 | 0.16 | 0.949 | Cl 74% |
| 109 | 5.16 to 5.88 | 0.69 | 0.04 | 0.938 | Cl 97% |
| 110 | 5.17 to 5.92 | 0.78 | 0.11 | 0.938 | Cl 95% |
| 111 | 5.20 to 5.94 | 0.72 | 0.07 | 0.937 | Cl 97% |
| 112 | 5.23 to 5.97 | 0.76 | 0.07 | 0.937 | Cl 97% |
| 113 | 5.24 to 5.99 | 0.79 | 0.05 | 0.937 | Cl 97% |
| 114 | 5.25 to 6.02 | 0.80 | 0.08 | 0.936 | Cl 97% |
| 115 | 5.27 to 6.05 | 0.79 | 0.09 | 0.936 | Cl 96% |
| 116 | 5.32 to 6.06 | 0.80 | 0.07 | 0.935 | Cl 96% |
| 117 | 5.33 to 6.08 | 0.79 | 0.10 | 0.934 | Cl 96% |
| 118 | 5.37 to 6.09 | 0.91 | 0.05 | 0.934 | Cl 96% |
| 119 | 5.38 to 6.10 | 0.93 | 0.04 | 0.933 | Cl 95% |
| 120 | 5.43 to 6.12 | 1.00 | 0.08 | 0.932 | Cl 95% |
| 121 | 6.07 to 6.68 | 0.73 | 0.12 | 0.916 | Cl 94% |
| 122 | 6.07 to 6.71 | 0.80 | 0.14 | 0.915 | Cl 94% |
| 123 | 6.09 to 6.72 | 0.79 | 0.09 | 0.915 | Cl 94% |
| 124 | 6.10 to 6.74 | 0.84 | 0.14 | 0.915 | Cl 94% |
| 125 | 6.12 to 6.75 | 0.84 | 0.08 | 0.914 | Cl 94% |
| 126 | 6.15 to 6.77 | 0.88 | 0.10 | 0.914 | Cl 93% |
| 127 | 6.17 to 6.83 | 0.87 | 0.08 | 0.913 | Cl 93% |
| 128 | 6.19 to 6.85 | 0.89 | 0.10 | 0.912 | Cl 93% |
| 129 | 6.23 to 6.89 | 0.91 | 0.07 | 0.911 | Cl 93% |
| 130 | 6.29 to 6.91 | 0.92 | 0.09 | 0.911 | Cl 92% |
| 131 | 6.31 to 6.96 | 0.92 | 0.12 | 0.910 | Cl 92% |
| 132 | 6.33 to 7.05 | 0.98 | 0.13 | 0.909 | Cl 92% |
| 133 | 6.84 to 7.34 | 0.67 | 0.25 | 0.900 | Cl 93% |
| 134 | 6.87 to 7.39 | 0.71 | 0.24 | 0.899 | Cl 93% |
| 135 | 6.88 to 7.43 | 0.75 | 0.22 | 0.899 | Cl 92% |
| 136 | 6.90 to 7.49 | 0.76 | 0.24 | 0.898 | Cl 92% |
| 137 | 6.92 to 7.49 | 0.78 | 0.22 | 0.897 | Cl 92% |
| 138 | 6.94 to 7.53 | 0.86 | 0.22 | 0.896 | Cl 92% |
| 139 | 7.46 to 7.80 | 0.73 | 0.30 | 0.884 | Cl 76% |
| 140 | 7.48 to 7.82 | 0.70 | 0.16 | 0.884 | Cl 75% |
| 141 | 7.50 to 7.84 | 0.69 | 0.11 | 0.883 | Cl 74% |
| 142 | 7.51 to 7.86 | 0.72 | 0.10 | 0.883 | Cl 73% |
| 143 | 7.52 to 7.91 | 0.73 | 0.11 | 0.882 | Cl 72% |
| 144 | 7.54 to 7.94 | 0.82 | 0.07 | 0.881 | Cl 73% |
| 145 | 7.65 to 8.47 | 0.92 | 0.11 | 0.874 | V 51% |
| 146 | 7.67 to 8.49 | 0.90 | 0.07 | 0.873 | V 51% |
| 147 | 7.69 to 8.51 | 0.84 | 0.06 | 0.873 | Cl 50% |
| 148 | 7.70 to 8.52 | 0.82 | 0.04 | 0.872 | Cl 52% |
| 149 | 7.71 to 8.53 | 0.83 | 0.05 | 0.872 | Cl 52% |
| 150 | 7.71 to 8.54 | 0.86 | 0.03 | 0.872 | Cl 52% |
| 151 | 7.85 to 8.58 | 0.81 | 0.10 | 0.870 | Cl 62% |
| 152 | 7.87 to 8.59 | 0.84 | 0.07 | 0.869 | Cl 63% |
| 153 | 7.88 to 8.62 | 0.82 | 0.07 | 0.868 | Cl 62% |
| 154 | 7.90 to 8.63 | 0.84 | 0.08 | 0.868 | Cl 60% |
| 155 | 7.91 to 8.66 | 0.86 | 0.11 | 0.867 | Cl 60% |
| 156 | 7.92 to 8.67 | 0.86 | 0.06 | 0.866 | Cl 60% |
| 157 | 8.02 to 8.76 | 0.67 | 0.08 | 0.861 | V 57% |
| 158 | 8.07 to 8.78 | 0.74 | 0.04 | 0.861 | V 58% |
| 159 | 8.07 to 8.81 | 0.71 | 0.05 | 0.860 | V 57% |
| 160 | 8.08 to 8.83 | 0.73 | 0.05 | 0.859 | V 55% |
| 161 | 8.08 to 8.93 | 0.73 | 0.06 | 0.857 | V 53% |
| 162 | 8.09 to 8.97 | 0.74 | 0.06 | 0.856 | V 52% |
| 163 | 8.78 to 9.24 | 0.70 | 0.04 | 0.843 | V 54% |
| 164 | 8.79 to 9.26 | 0.72 | 0.04 | 0.842 | V 54% |
| 165 | 8.81 to 9.29 | 0.74 | 0.05 | 0.841 | V 54% |
| 166 | 8.84 to 9.30 | 0.73 | 0.06 | 0.841 | V 54% |
| 167 | 8.88 to 9.31 | 0.73 | 0.06 | 0.840 | V 54% |
| 168 | 8.94 to 9.34 | 0.72 | 0.06 | 0.839 | V 54% |
| 169 | 8.98 to 9.43 | 0.67 | 0.06 | 0.837 | V 53% |
| 170 | 9.02 to 9.45 | 0.69 | 0.04 | 0.836 | V 53% |
| 171 | 9.04 to 9.49 | 0.70 | 0.04 | 0.835 | V 52% |
| 172 | 9.06 to 9.53 | 0.73 | 0.05 | 0.833 | V 52% |
| 173 | 9.10 to 9.57 | 0.74 | 0.05 | 0.832 | V 52% |
| 174 | 9.12 to 9.62 | 0.74 | 0.04 | 0.831 | V 52% |
| 175 | 9.14 to 9.80 | 0.74 | 0.04 | 0.828 | V 51% |
| 176 | 9.18 to 9.84 | 0.74 | 0.04 | 0.827 | V 51% |
| 177 | 9.20 to 9.90 | 0.74 | 0.03 | 0.825 | V 51% |
| 178 | 9.22 to 9.93 | 0.75 | 0.04 | 0.824 | V 51% |
| 179 | 9.26 to 9.98 | 0.81 | 0.05 | 0.823 | V 51% |
| 180 | 9.28 to 10.01 | 0.82 | 0.04 | 0.822 | V 51% |

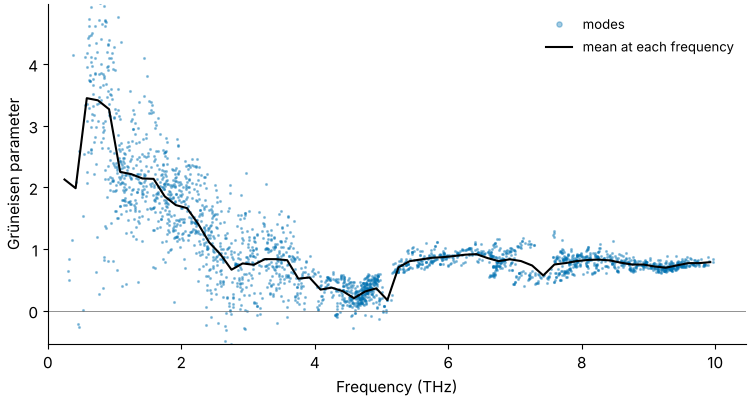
The volume Grüneisen parameters of 2,500 modes of ordering F2-648 picked at random from the mesh, of which 19 lie outside the plot. A positive one softens as the crystal swells. Modes with a negative one hold 1.9% of the heat capacity at 300 K.

#### Expansion to first order

Warming at a fixed cell builds up a thermal pressure, positive in compression, whose slope with temperature is Σ c·γᵢ/V over the modes, where c is a mode's heat capacity. Letting the cell yield turns that into α = S·Σ c·γ/V. At 300 K, Cv = 2.8216 k per atom and V = 24.681 Å³ per atom, so Cv/V = 1.5783 MPa/K.

| Direction | γ, weighted by heat capacity | Thermal pressure's slope (MPa/K) | α (10⁻⁶/K) |
| --- | --- | --- | --- |
| xx | 0.728 | 1.149 | −1.64 |
| yy | 1.276 | 2.014 | 34.69 |
| zz | 1.351 | 2.132 | 53.29 |
| yz | −0.211 | −0.334 | −32.09 |
| xz | 0.089 | 0.140 | 14.79 |
| xy | −0.079 | −0.125 | −74.12 |

The first three add up to a volume coefficient of 86.3×10⁻⁶/K, and the shears are engineering strains. The tensor's principal values are −24.8, 37.9, 73.2×10⁻⁶/K. Zero-point motion alone swells the static cell by 0.73% in volume. The heat capacity at constant pressure adds T·V·α·C·α, which is 0.1092 k per atom at 300 K.

| T (K) | γ = αBV/Cv | α along a (10⁻⁶/K) | along b | along c | α volume | Volume over the static one (%) | Cp (J/(K mol of atoms)) |
| --- | --- | --- | --- | --- | --- | --- | --- |
| 30 | 2.222 | −10.46 | 15.27 | 32.56 | 37.53 | 0.783 | 5.275 |
| 40 | 1.935 | −10.59 | 18.93 | 37.29 | 45.60 | 0.825 | 7.367 |
| 50 | 1.735 | −10.17 | 21.58 | 40.36 | 51.54 | 0.874 | 9.302 |
| 75 | 1.452 | −8.42 | 25.96 | 45.19 | 62.18 | 1.017 | 13.446 |
| 100 | 1.321 | −6.61 | 28.71 | 48.14 | 69.53 | 1.182 | 16.573 |
| 125 | 1.253 | −5.15 | 30.54 | 50.06 | 74.66 | 1.363 | 18.819 |
| 150 | 1.214 | −4.06 | 31.77 | 51.35 | 78.24 | 1.554 | 20.419 |
| 200 | 1.174 | −2.67 | 33.25 | 52.87 | 82.59 | 1.957 | 22.436 |
| 250 | 1.154 | −1.89 | 34.03 | 53.68 | 84.95 | 2.377 | 23.608 |
| 300 | 1.144 | −1.42 | 34.49 | 54.15 | 86.34 | 2.805 | 24.368 |
| 350 | 1.137 | −1.13 | 34.78 | 54.45 | 87.22 | 3.239 | 24.909 |
| 400 | 1.133 | −0.93 | 34.98 | 54.64 | 87.81 | 3.677 | 25.325 |
| 450 | 1.130 | −0.78 | 35.11 | 54.78 | 88.22 | 4.117 | 25.666 |

Under 30 K the mesh is too coarse for the few modes that count. By 500 K the strain from warming has passed 1.7% in the mean or 3% in one direction, and a theory of first order gives no value.

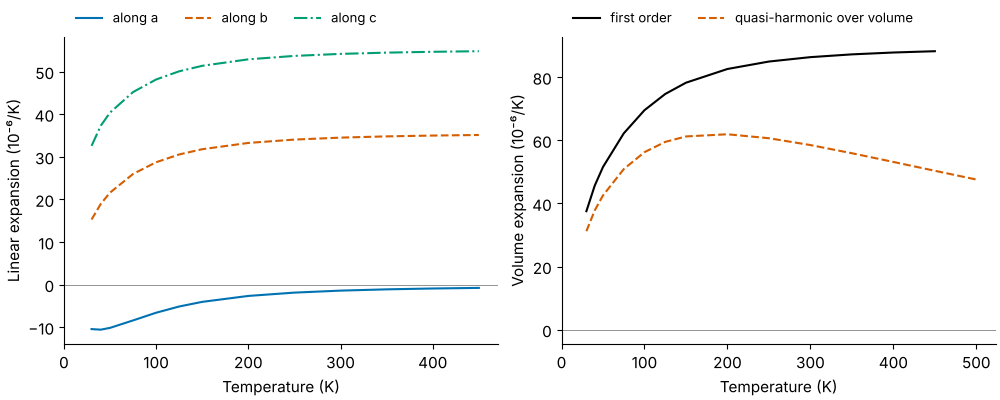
The coefficients of thermal expansion of ordering F2-648, along the conventional cell's axes to first order (left) and of its volume (right). The first-order curves end before the strain from warming passes 1.7% in the mean or 3% in one direction. The quasi-harmonic curve ends where its least free energy leaves the volumes in the fit, or at 1,000 K.

#### The quasi-harmonic approximation over volume

At each of these volumes the cell's shape and the atoms were relaxed in the static potential, and the phonons were calculated again. Energies are in meV per atom, the static one being measured from the static minimum.

| Change (%) | Volume (Å³/atom) | Static energy | Static pressure (GPa) | Lowest mode (THz) | Mean (THz) | Phonons' free energy at 0 K | 300 K | 600 K | 900 K | In the fit |
| --- | --- | --- | --- | --- | --- | --- | --- | --- | --- | --- |
| −3.5 | 23.818 | 2.23 | 0.875 | 0.19 | 4.882 | 30.29 | −33.30 | −177.98 | −362.40 | yes |
| −2.0 | 24.188 | 0.69 | 0.463 | 0.18 | 4.811 | 29.85 | −34.82 | −180.93 | −366.80 | yes |
| −1.0 | 24.435 | 0.17 | 0.222 | 0.18 | 4.771 | 29.59 | −35.73 | −182.68 | −369.41 | yes |
| 0.0 | 24.681 | 0.00 | 0.000 | 0.17 | 4.731 | 29.35 | −36.66 | −184.49 | −372.10 | yes |
| 1.0 | 24.928 | 0.15 | −0.195 | 0.17 | 4.695 | 29.13 | −37.51 | −186.14 | −374.56 | yes |
| 2.0 | 25.175 | 0.58 | −0.360 | 0.16 | 4.667 | 28.95 | −38.15 | −187.37 | −376.40 | yes |
| 3.5 | 25.545 | 1.67 | −0.568 | 0.16 | 4.630 | 28.72 | −38.97 | −188.97 | −378.78 | yes |
| 5.0 | 25.916 | 3.19 | −0.747 | 0.16 | 4.591 | 28.48 | −40.06 | −191.10 | −381.96 | no |
| 7.0 | 26.409 | 5.86 | −0.987 | 0.15 | 4.536 | 28.14 | −41.44 | −193.79 | −385.97 | no |
| 9.5 | 27.026 | 10.19 | −1.245 | 0.24i | 4.466 | 27.70 | −43.32 | −197.33 | −391.14 | no |

Modes that are imaginary or under 0.1 THz are left out of the sums, and take their entropy with them. So the fit uses the longest run of volumes round the static one in which a real lowest mode keeps a third of its frequency, the share that is left out changes by under 0.05%, the cell relaxed, and the results lie on smooth curves.

The static energy is fitted by a third-order Birch–Murnaghan curve, which gives the calculated pressures within 0.01 GPa, and the phonons' free energy by a parabola, which misses it at 300 K by at most 0.073 meV per atom. Their sum F is least at the equilibrium volume. There B = V·∂²F/∂V², α = (∂s/∂V)/B with s the entropy, and Cp = Cv + T·V·B·α².

| T (K) | Volume (Å³/atom) | B (GPa) | α volume (10⁻⁶/K) | The same to first order | Cp (J/(K mol of atoms)) |
| --- | --- | --- | --- | --- | --- |
| 0 | 24.8517 | 20.5 | 0.0 | 0.0 | 0.000 |
| 50 | 24.8810 | 20.4 | 42.5 | 51.5 | 9.315 |
| 75 | 24.9104 | 20.4 | 50.9 | 62.2 | 13.432 |
| 100 | 24.9437 | 20.4 | 56.2 | 69.5 | 16.523 |
| 125 | 24.9799 | 20.5 | 59.5 | 74.7 | 18.723 |
| 150 | 25.0180 | 20.5 | 61.2 | 78.2 | 20.269 |
| 200 | 25.0953 | 20.7 | 61.9 | 82.6 | 22.167 |
| 250 | 25.1721 | 20.9 | 60.6 | 84.9 | 23.209 |
| 300 | 25.2473 | 21.2 | 58.5 | 86.3 | 23.830 |
| 350 | 25.3199 | 21.5 | 55.9 | 87.2 | 24.225 |
| 400 | 25.3890 | 21.9 | 53.1 | 87.8 | 24.489 |
| 450 | 25.4546 | 22.3 | 50.3 | 88.2 | 24.672 |
| 500 | 25.5173 | 22.7 | 47.6 | none | 24.801 |

By 600 K the least free energy has left the volumes in the fit, and no value is given.

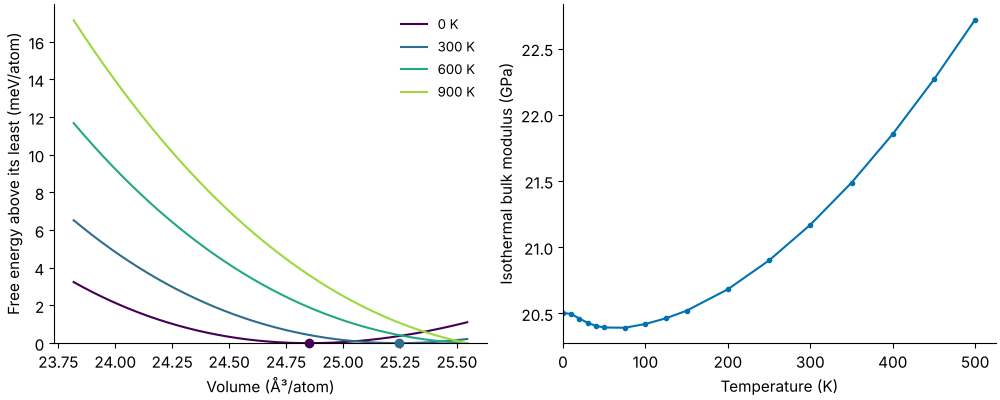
The fitted quasi-harmonic free energy of ordering F2-648 against volume, each curve measured from its own lowest value, with a dot on each minimum that lies inside the range (left). The bulk modulus is the curvature at the minimum (right).

#### Error bars

The first-order calculation was repeated with a supercell of 960 atoms, a mesh of 10×8×2 and strains of ±1.0%. Its lowest mode is 0.20 THz. At 300 K the two runs give the following.

| Run | α along a (10⁻⁶/K) | along b | along c | α volume | γ = αBV/Cv | Static B (GPa) | Cp (J/(K mol of atoms)) | Entropy (J/(K mol of atoms)) |
| --- | --- | --- | --- | --- | --- | --- | --- | --- |
| Main | −1.42 | 34.49 | 54.15 | 86.34 | 1.14 | 20.91 | 24.37 | 38.29 |
| Repeated | −1.95 | 30.79 | 53.74 | 81.30 | 1.07 | 20.86 | 24.23 | 38.29 |

The fit over volume was repeated without an outer volume.

| Fit | B (GPa) | α volume (10⁻⁶/K) |
| --- | --- | --- |
| All volumes | 21.17 | 58.48 |
| Without the smallest | 22.11 | 54.68 |

| Value | Source | Arithmetic | Change |
| --- | --- | --- | --- |
| Volume expansion, first order (10⁻⁶/K) | supercell, mesh and strain | 81.30 − 86.34 | −5.04 |
| Volume expansion, first order (10⁻⁶/K) | the two theories | 58.48 − 86.34 | −27.86 |
| Volume expansion, quasi-harmonic over volume (10⁻⁶/K) | the two theories | 86.34 − 58.48 | 27.86 |
| Volume expansion, quasi-harmonic over volume (10⁻⁶/K) | the fit's range | 54.68 − 58.48 | −3.80 |
| Grüneisen parameter, αBV/Cv | supercell, mesh and strain | 1.07 − 1.14 | −0.07 |
| Grüneisen parameter, αBV/Cv | the two theories | −27.86 × 0.0132, which is BV/Cv in 10⁶ K | −0.37 |
| Cp (J/(K mol of atoms)) | supercell, mesh and strain | 24.23 − 24.37 | −0.14 |
| Cp (J/(K mol of atoms)) | the expansion's bar | 2 × 28.31/135.96 × 0.91, which is Cp − Cv; 135.96 is the sum of the principal expansions without their signs | 0.38 |
| Vibrational entropy (J/(K mol of atoms)) | supercell, mesh and strain | 38.29 − 38.29 | 0.00 |
| Static bulk modulus (GPa) | supercell, mesh and strain | 20.86 − 20.91 | −0.05 |
| Bulk modulus, quasi-harmonic over volume (GPa) | the fit's range | 22.11 − 21.17 | 0.94 |

A value's bar is the root of the sum of the squares of its changes, and at least one in the last place that is printed.

### Ordering F2-169

The ordering (P1, 60 atoms) was taken from DFT and relaxed again in the learned potential, since phonons need a structure at rest in the forces that are used. Its volume went from 24.957 to 24.657 Å³ per atom, a change of −1.2%, and the furthest that an atom moved within the cell was 0.209 Å. The conventional cell is then a = 6.041, b = 6.903 and c = 35.583 Å, with α = 89.9°, β = 85.5° and γ = 89.7°.

The force constants come from moving each of the 60 atoms of the primitive cell by ±0.02 Å along three axes, in a supercell of 1680 atoms. On a mesh of 12×10×2 wave vectors, which avoids Γ, the frequencies reach 10.04 THz and average 4.74 THz. The lowest is 0.17 THz, so none is imaginary.

The mesh's modes are spread as follows, per atom of the crystal. Each mode is divided among the elements by their shares of its kinetic energy.

| Frequency (THz) | All | Cl | Tl | Rb | V | K |
| --- | --- | --- | --- | --- | --- | --- |
| 0.00 to 0.33 | 0.0040 | 0.0014 | 0.0014 | 0.0004 | 0.0007 | 0.0001 |
| 0.33 to 0.67 | 0.0715 | 0.0094 | 0.0544 | 0.0025 | 0.0040 | 0.0013 |
| 0.67 to 1.00 | 0.1417 | 0.0204 | 0.0972 | 0.0109 | 0.0081 | 0.0050 |
| 1.00 to 1.34 | 0.1360 | 0.0421 | 0.0370 | 0.0317 | 0.0137 | 0.0115 |
| 1.34 to 1.67 | 0.1199 | 0.0489 | 0.0057 | 0.0358 | 0.0136 | 0.0158 |
| 1.67 to 2.01 | 0.1475 | 0.0645 | 0.0016 | 0.0367 | 0.0160 | 0.0286 |
| 2.01 to 2.34 | 0.1550 | 0.0680 | 0.0011 | 0.0463 | 0.0186 | 0.0210 |
| 2.34 to 2.68 | 0.1408 | 0.0634 | 0.0010 | 0.0292 | 0.0182 | 0.0291 |
| 2.68 to 3.01 | 0.1018 | 0.0613 | 0.0002 | 0.0027 | 0.0143 | 0.0233 |
| 3.01 to 3.35 | 0.1174 | 0.0764 | 0.0001 | 0.0012 | 0.0122 | 0.0275 |
| 3.35 to 3.68 | 0.1199 | 0.0829 | 0.0001 | 0.0008 | 0.0115 | 0.0247 |
| 3.68 to 4.02 | 0.0632 | 0.0457 | 0.0000 | 0.0003 | 0.0114 | 0.0058 |
| 4.02 to 4.35 | 0.0806 | 0.0568 | 0.0000 | 0.0002 | 0.0227 | 0.0009 |
| 4.35 to 4.69 | 0.1617 | 0.1284 | 0.0001 | 0.0002 | 0.0319 | 0.0011 |
| 4.69 to 5.02 | 0.2299 | 0.1824 | 0.0001 | 0.0005 | 0.0446 | 0.0023 |
| 5.02 to 5.36 | 0.0543 | 0.0496 | 0.0000 | 0.0000 | 0.0045 | 0.0001 |
| 5.36 to 5.69 | 0.0810 | 0.0784 | 0.0000 | 0.0001 | 0.0019 | 0.0005 |
| 5.69 to 6.02 | 0.0615 | 0.0578 | 0.0000 | 0.0000 | 0.0033 | 0.0003 |
| 6.02 to 6.36 | 0.0603 | 0.0552 | 0.0000 | 0.0000 | 0.0049 | 0.0002 |
| 6.36 to 6.69 | 0.0797 | 0.0735 | 0.0000 | 0.0000 | 0.0062 | 0.0001 |
| 6.69 to 7.03 | 0.1047 | 0.0987 | 0.0000 | 0.0000 | 0.0059 | 0.0001 |
| 7.03 to 7.36 | 0.0574 | 0.0529 | 0.0000 | 0.0000 | 0.0044 | 0.0001 |
| 7.36 to 7.70 | 0.0692 | 0.0492 | 0.0000 | 0.0000 | 0.0198 | 0.0001 |
| 7.70 to 8.03 | 0.1322 | 0.0913 | 0.0000 | 0.0000 | 0.0407 | 0.0002 |
| 8.03 to 8.37 | 0.0947 | 0.0462 | 0.0000 | 0.0000 | 0.0485 | 0.0000 |
| 8.37 to 8.70 | 0.0768 | 0.0359 | 0.0000 | 0.0000 | 0.0408 | 0.0000 |
| 8.70 to 9.04 | 0.0726 | 0.0331 | 0.0000 | 0.0000 | 0.0395 | 0.0000 |
| 9.04 to 9.37 | 0.1414 | 0.0658 | 0.0000 | 0.0000 | 0.0755 | 0.0001 |
| 9.37 to 9.71 | 0.0885 | 0.0431 | 0.0000 | 0.0000 | 0.0452 | 0.0001 |
| 9.71 to 10.04 | 0.0350 | 0.0173 | 0.0000 | 0.0000 | 0.0177 | 0.0001 |

#### Heat capacity and entropy

With x = hν/kT, a mode adds k·x²eˣ/(eˣ − 1)² to the heat capacity, k[x/(eˣ − 1) − ln(1 − e⁻ˣ)] to the entropy, and hν/2 + kT ln(1 − e⁻ˣ) to the free energy. These are averaged over the mesh, and given per atom. The mean square frequency is 30.03 THz², which corresponds to a Debye temperature of (h/k)·√(5⟨ν²⟩/3) = 340 K.

| T (K) | Free energy (meV) | Energy (meV) | Entropy (k) | Cv (k) | Cv (J/(g K)) |
| --- | --- | --- | --- | --- | --- |
| 0 | 29.39 | 29.39 | 0.0000 | 0.0000 | 0.0000 |
| 30 | 29.03 | 30.05 | 0.3954 | 0.6311 | 0.0983 |
| 40 | 28.59 | 30.70 | 0.6110 | 0.8773 | 0.1366 |
| 50 | 27.97 | 31.56 | 0.8317 | 1.1063 | 0.1723 |
| 75 | 25.59 | 34.49 | 1.3771 | 1.5969 | 0.2487 |
| 100 | 22.06 | 38.35 | 1.8897 | 1.9643 | 0.3059 |
| 125 | 17.48 | 42.88 | 2.3577 | 2.2248 | 0.3465 |
| 150 | 11.94 | 47.88 | 2.7805 | 2.4072 | 0.3749 |
| 200 | −1.66 | 58.78 | 3.5068 | 2.6293 | 0.4095 |
| 250 | −18.10 | 70.39 | 4.1078 | 2.7499 | 0.4283 |
| 300 | −36.93 | 82.41 | 4.6160 | 2.8211 | 0.4393 |
| 350 | −57.78 | 94.67 | 5.0545 | 2.8661 | 0.4464 |
| 400 | −80.40 | 107.08 | 5.4393 | 2.8962 | 0.4510 |
| 450 | −104.59 | 119.61 | 5.7817 | 2.9173 | 0.4543 |
| 500 | −130.18 | 132.21 | 6.0899 | 2.9326 | 0.4567 |
| 600 | −185.04 | 157.58 | 6.6265 | 2.9528 | 0.4599 |
| 700 | −244.15 | 183.08 | 7.0827 | 2.9652 | 0.4618 |
| 800 | −306.93 | 208.67 | 7.4792 | 2.9733 | 0.4630 |
| 900 | −372.92 | 234.32 | 7.8297 | 2.9788 | 0.4639 |
| 1000 | −441.77 | 260.01 | 8.1438 | 2.9828 | 0.4645 |

#### Stiffness

The cell was strained by ±0.6% in each of the six Voigt directions, with shears as engineering strains, and its atoms were relaxed each time. x, y and z are the Cartesian axes in which the conventional cell's unit vectors are a = (1.000, 0.002, 0.007), b = (0.003, 1.000, 0.000), c = (0.071, 0.001, 0.997). Stresses are in GPa, and positive in tension.

| Strain | xx | yy | zz | yz | xz | xy | Energy (meV/atom) | Largest shift (Å) |
| --- | --- | --- | --- | --- | --- | --- | --- | --- |
| +xx | 0.283 | 0.061 | 0.090 | −0.002 | 0.033 | 0.001 | 0.134 | 0.044 |
| −xx | −0.284 | −0.064 | −0.095 | 0.003 | −0.031 | −0.001 | 0.134 | 0.051 |
| +yy | 0.060 | 0.227 | 0.072 | −0.002 | 0.004 | −0.001 | 0.110 | 0.038 |
| −yy | −0.065 | −0.247 | −0.075 | 0.001 | −0.003 | 0.001 | 0.115 | 0.036 |
| +zz | 0.087 | 0.069 | 0.176 | −0.001 | 0.001 | 0.006 | 0.086 | 0.085 |
| −zz | −0.096 | −0.078 | −0.204 | 0.000 | 0.005 | −0.002 | 0.092 | 0.069 |
| +yz | −0.003 | −0.002 | −0.003 | 0.067 | 0.000 | −0.006 | 0.034 | 0.013 |
| −yz | 0.002 | 0.001 | −0.002 | −0.066 | 0.001 | 0.006 | 0.034 | 0.014 |
| +xz | 0.033 | 0.003 | −0.004 | 0.000 | 0.035 | −0.001 | 0.017 | 0.035 |
| −xz | −0.032 | −0.004 | 0.000 | 0.000 | −0.039 | 0.001 | 0.021 | 0.028 |
| +xy | 0.001 | −0.001 | 0.003 | −0.006 | −0.002 | 0.010 | 0.005 | 0.014 |
| −xy | 0.000 | 0.002 | −0.005 | 0.006 | 0.001 | −0.010 | 0.007 | 0.012 |

Each column of the stiffness is the difference between two such stresses over 0.012. So C₁₁ = (0.283 − (−0.284))/0.012 = 47.2 GPa. Making the matrix symmetric and giving it the relaxed structure's symmetry changes no entry by more than 0.1 GPa.

| C (GPa) | xx | yy | zz | yz | xz | xy |
| --- | --- | --- | --- | --- | --- | --- |
| xx | 47.2 | 10.4 | 15.3 | −0.4 | 5.4 | 0.1 |
| yy | 10.4 | 39.5 | 12.3 | −0.3 | 0.6 | −0.2 |
| zz | 15.3 | 12.3 | 31.6 | −0.1 | −0.3 | 0.7 |
| yz | −0.4 | −0.3 | −0.1 | 11.1 | 0.0 | −1.0 |
| xz | 5.4 | 0.6 | −0.3 | 0.0 | 6.2 | −0.2 |
| xy | 0.1 | −0.2 | 0.7 | −1.0 | −0.2 | 1.6 |

Its least eigenvalue is 1.5 GPa, so it resists every strain. Its inverse is the compliance S, and one over the sum of S's upper left nine entries is the static bulk modulus under even pressure, 20.8 GPa.

#### Grüneisen parameters

The force constants were calculated again in each of the twelve strained cells. A mode with eigenvector e and angular frequency ω then has γᵢ = −⟨e|∂D/∂εᵢ|e⟩/(2ω²) = −∂ln ω/∂εᵢ, where D is the dynamical matrix, and its volume parameter is the mean of γ along x, y and z. The optical modes at Γ are these. Modes within 0.005 THz share their mean. No separate long-range electric term is added to the phonons, so the splitting of longitudinal from transverse optical modes is missing at Γ and rough near it.

| Mode | THz | Mostly | γ xx | γ yy | γ zz | γ volume |
| --- | --- | --- | --- | --- | --- | --- |
| 4 | 0.34 | Cl 41% | −2.05 | 2.04 | 6.56 | 2.18 |
| 5 | 0.36 | Tl 42% | 0.70 | 1.89 | 8.34 | 3.64 |
| 6 | 0.44 | Tl 37% | 2.46 | 2.49 | 7.05 | 4.00 |
| 7 | 0.49 | Cl 38% | 1.60 | 1.95 | 5.39 | 2.98 |
| 8 | 0.52 | Cl 49% | 5.14 | 0.47 | 5.19 | 3.60 |
| 9 | 0.58 | Tl 56% | 1.91 | 2.71 | 10.07 | 4.90 |
| 10 | 0.60 | Tl 87% | 2.43 | 3.38 | 7.30 | 4.37 |
| 11 | 0.67 | Tl 64% | 2.00 | 3.94 | 8.77 | 4.90 |
| 12 | 0.71 | Tl 72% | 2.09 | 5.51 | 2.76 | 3.46 |
| 13 | 0.74 | Tl 48% | 1.80 | 5.36 | 6.82 | 4.66 |
| 14 | 0.76 | Tl 77% | 1.47 | 8.05 | 5.86 | 5.12 |
| 15 | 0.77 | Cl 51% | −0.66 | −0.26 | 1.40 | 0.16 |
| 16 | 0.83 | Tl 42% | −5.67 | 1.21 | 7.23 | 0.93 |
| 17 | 0.86 | Tl 52% | 2.25 | 7.23 | 4.20 | 4.56 |
| 18 | 0.91 | Tl 39% | 2.41 | 2.96 | 5.04 | 3.47 |
| 19 | 0.92 | Tl 38% | 1.73 | 3.68 | 4.79 | 3.40 |
| 20 | 0.93 | Tl 40% | 0.33 | 2.28 | 1.89 | 1.50 |
| 21 | 0.98 | Cl 58% | 0.90 | 2.23 | 4.50 | 2.54 |
| 22 | 1.02 | Cl 58% | 0.12 | 4.30 | 6.18 | 3.53 |
| 23 | 1.04 | Cl 59% | 1.80 | 2.42 | 3.11 | 2.44 |
| 24 | 1.06 | Cl 57% | 0.95 | 6.10 | 3.26 | 3.44 |
| 25 | 1.12 | Cl 65% | 1.71 | 1.81 | 1.03 | 1.52 |
| 26 | 1.14 | Tl 56% | 1.60 | 1.71 | 4.06 | 2.46 |
| 27 | 1.20 | Tl 57% | 0.07 | 2.05 | 4.46 | 2.19 |
| 28 | 1.23 | Cl 73% | 1.88 | 3.80 | 5.69 | 3.79 |
| 29 | 1.25 | Tl 40% | 0.62 | 3.51 | 4.57 | 2.90 |
| 30 | 1.30 | Cl 34% | 1.18 | 1.79 | 3.37 | 2.11 |
| 31 | 1.32 | Cl 53% | 2.64 | 4.43 | 4.25 | 3.77 |
| 32 | 1.39 | Rb 62% | 2.25 | 2.62 | 4.03 | 2.96 |
| 33 | 1.40 | Rb 60% | 2.62 | 2.96 | 5.16 | 3.58 |
| 34 | 1.47 | Rb 55% | 1.60 | 3.01 | 5.57 | 3.39 |
| 35 | 1.51 | Rb 43% | 1.63 | 1.66 | 3.89 | 2.39 |
| 36 | 1.56 | Rb 51% | 0.45 | 1.15 | 4.76 | 2.12 |
| 37 | 1.64 | Cl 65% | 1.86 | 3.37 | 5.01 | 3.41 |
| 38 | 1.79 | K 70% | 0.80 | 1.33 | 1.86 | 1.33 |
| 39 | 1.82 | K 80% | 0.98 | 0.68 | −0.82 | 0.28 |
| 40 | 1.87 | Cl 39% | 1.68 | 2.13 | 3.68 | 2.50 |
| 41 | 1.88 | Rb 52% | 0.99 | 3.96 | 1.56 | 2.17 |
| 42 | 1.94 | K 54% | 1.44 | 0.39 | −1.23 | 0.20 |
| 43 | 1.96 | Cl 40% | 2.03 | 1.85 | 3.40 | 2.43 |
| 44 | 2.00 | K 54% | 1.61 | 1.34 | −0.33 | 0.88 |
| 45 | 2.10 | Rb 65% | 0.82 | 4.19 | 1.64 | 2.22 |
| 46 | 2.17 | K 44% | 1.28 | 1.45 | 0.12 | 0.95 |
| 47 | 2.24 | Rb 61% | 1.17 | 4.24 | 1.83 | 2.41 |
| 48 | 2.32 | Cl 45% | 1.77 | 2.36 | 3.71 | 2.62 |
| 49 | 2.37 | Rb 37% | 1.60 | 0.82 | −0.28 | 0.71 |
| 50 | 2.39 | K 59% | 1.60 | −0.92 | −5.99 | −1.77 |
| 51 | 2.45 | Rb 64% | 0.69 | 0.98 | 2.28 | 1.32 |
| 52 | 2.47 | K 62% | 1.52 | 1.40 | −1.86 | 0.35 |
| 53 | 2.53 | Rb 36% | 0.97 | 1.13 | 1.00 | 1.03 |
| 54 | 2.56 | K 39% | 0.71 | 1.01 | 0.27 | 0.66 |
| 55 | 2.64 | Rb 43% | 0.79 | 0.73 | 2.32 | 1.28 |
| 56 | 2.72 | K 59% | 2.14 | 0.40 | −0.87 | 0.56 |
| 57 | 3.05 | K 73% | 1.87 | 1.23 | 0.13 | 1.07 |
| 58 | 3.19 | K 83% | 1.70 | 1.62 | 2.69 | 2.00 |
| 59 | 3.29 | Cl 91% | 2.47 | −0.24 | −1.11 | 0.37 |
| 60 | 3.33 | Cl 94% | 2.17 | 0.40 | 0.07 | 0.88 |
| 61 | 3.35 | Cl 92% | 2.26 | 0.08 | −0.74 | 0.53 |
| 62 | 3.46 | Cl 88% | 1.38 | 1.10 | 0.78 | 1.09 |
| 63 | 3.51 | Cl 82% | 1.98 | 0.45 | −0.69 | 0.58 |
| 64 | 3.54 | Cl 59% | 1.60 | 0.75 | 0.39 | 0.91 |
| 65 | 3.57 | Cl 59% | 1.39 | 0.57 | 0.40 | 0.79 |
| 66 | 3.62 | Cl 94% | 1.68 | 1.10 | 0.69 | 1.16 |
| 67 | 3.63 | Cl 75% | 2.11 | 0.35 | −0.73 | 0.58 |
| 68 | 3.71 | Cl 82% | 1.38 | −0.01 | −0.73 | 0.21 |
| 69 | 3.72 | Cl 91% | 0.84 | 2.07 | 0.85 | 1.26 |
| 70 | 3.81 | Cl 92% | 1.26 | 1.15 | −0.23 | 0.73 |
| 71 | 3.84 | Cl 96% | 0.81 | 1.16 | 1.06 | 1.01 |
| 72 | 3.90 | Cl 78% | 1.13 | 0.47 | 0.14 | 0.58 |
| 73 | 3.91 | Cl 84% | 1.04 | 0.26 | −0.46 | 0.28 |
| 74 | 3.93 | Cl 84% | 0.94 | −0.04 | −0.89 | 0.01 |
| 75 | 3.95 | Cl 79% | 0.98 | 0.72 | 0.35 | 0.68 |
| 76 | 3.98 | Cl 73% | 1.03 | −0.02 | −0.02 | 0.33 |
| 77 | 3.99 | Cl 71% | 0.97 | −0.13 | 0.09 | 0.31 |
| 78 | 4.00 | Cl 68% | 1.23 | −0.02 | 0.40 | 0.53 |
| 79 | 4.02 | Cl 73% | 1.16 | 0.07 | 0.18 | 0.47 |
| 80 | 4.02 | Cl 70% | 1.16 | 0.07 | 0.18 | 0.47 |
| 81 | 4.05 | Cl 73% | 1.05 | −0.04 | −0.73 | 0.10 |
| 82 | 4.06 | Cl 65% | 1.05 | −0.04 | −0.73 | 0.10 |
| 83 | 4.07 | Cl 68% | 1.00 | 0.18 | 0.22 | 0.47 |
| 84 | 4.08 | Cl 67% | 1.07 | −0.07 | 0.16 | 0.39 |
| 85 | 4.10 | Cl 66% | 1.02 | −0.05 | 0.55 | 0.51 |
| 86 | 4.12 | Cl 79% | 0.99 | 0.30 | 0.08 | 0.46 |
| 87 | 4.14 | Cl 63% | 0.99 | 0.28 | 0.41 | 0.56 |
| 88 | 4.18 | Cl 73% | 0.91 | 0.72 | 0.82 | 0.82 |
| 89 | 4.21 | Cl 80% | 0.62 | 0.67 | 0.71 | 0.67 |
| 90 | 4.25 | Cl 62% | 1.08 | 0.35 | −0.08 | 0.45 |
| 91 | 4.45 | Cl 86% | −0.60 | 0.26 | 0.61 | 0.09 |
| 92 | 4.53 | Cl 86% | −0.34 | −0.02 | 0.16 | −0.06 |
| 93 | 4.59 | Cl 87% | −0.31 | 0.40 | 0.22 | 0.10 |
| 94 | 4.67 | Cl 87% | −0.11 | 0.32 | 0.25 | 0.15 |
| 95 | 4.71 | Cl 88% | −0.16 | 0.61 | 0.53 | 0.33 |
| 96 | 4.74 | Cl 87% | −0.13 | 0.66 | 0.73 | 0.42 |
| 97 | 4.80 | Cl 82% | −0.60 | 0.79 | 0.73 | 0.31 |
| 98 | 4.82 | Cl 82% | −0.53 | 0.83 | 0.62 | 0.31 |
| 99 | 4.83 | Cl 80% | −0.70 | 0.53 | 0.78 | 0.20 |
| 100 | 4.86 | Cl 85% | −0.29 | 0.91 | 0.74 | 0.45 |
| 101 | 4.87 | Cl 87% | −0.25 | 0.90 | 0.44 | 0.36 |
| 102 | 4.89 | Cl 82% | −0.19 | 0.58 | 0.20 | 0.20 |
| 103 | 5.08 | Cl 64% | 0.07 | 1.12 | 0.32 | 0.50 |
| 104 | 5.08 | Cl 99% | 0.07 | 1.12 | 0.32 | 0.50 |
| 105 | 5.09 | Cl 62% | −1.09 | 1.53 | 0.20 | 0.22 |
| 106 | 5.11 | Cl 57% | −1.16 | 1.34 | 0.31 | 0.16 |
| 107 | 5.14 | Cl 76% | −0.40 | 0.93 | 0.70 | 0.41 |
| 108 | 5.15 | Cl 54% | −0.40 | 0.93 | 0.70 | 0.41 |
| 109 | 5.15 | Cl 73% | −0.40 | 0.93 | 0.70 | 0.41 |
| 110 | 5.17 | Cl 99% | 0.82 | 0.48 | 0.60 | 0.63 |
| 111 | 5.18 | Cl 99% | 1.29 | 0.61 | 0.46 | 0.79 |
| 112 | 5.19 | Cl 51% | −1.09 | 0.87 | 0.67 | 0.15 |
| 113 | 5.22 | Cl 100% | 1.22 | 0.37 | 0.83 | 0.81 |
| 114 | 5.26 | Cl 99% | 0.79 | 0.59 | 0.84 | 0.74 |
| 115 | 5.27 | Cl 99% | 1.13 | 0.47 | 0.46 | 0.69 |
| 116 | 5.31 | Cl 99% | 0.57 | 0.27 | 0.92 | 0.59 |
| 117 | 5.31 | Cl 99% | 1.19 | 0.39 | 0.85 | 0.81 |
| 118 | 5.38 | Cl 98% | 1.23 | 0.71 | 1.47 | 1.13 |
| 119 | 5.40 | Cl 97% | 0.74 | 0.57 | 1.52 | 0.94 |
| 120 | 5.49 | Cl 97% | 1.28 | 0.74 | 1.28 | 1.10 |
| 121 | 6.60 | Cl 100% | 1.11 | 0.39 | 0.46 | 0.65 |
| 122 | 6.63 | Cl 100% | 1.17 | 0.42 | 0.41 | 0.66 |
| 123 | 6.64 | Cl 100% | 0.83 | 0.35 | 0.46 | 0.55 |
| 124 | 6.67 | Cl 99% | 1.09 | 0.50 | 0.70 | 0.76 |
| 125 | 6.73 | Cl 99% | 0.77 | 0.47 | 0.74 | 0.66 |
| 126 | 6.75 | Cl 100% | 0.97 | 0.70 | 0.66 | 0.78 |
| 127 | 6.76 | Cl 100% | 1.07 | 0.66 | 0.82 | 0.85 |
| 128 | 6.78 | Cl 100% | 0.90 | 0.81 | 0.98 | 0.90 |
| 129 | 6.80 | Cl 100% | 1.06 | 0.71 | 0.74 | 0.84 |
| 130 | 6.82 | Cl 100% | 1.04 | 0.69 | 0.72 | 0.82 |
| 131 | 6.84 | Cl 100% | 0.91 | 0.78 | 0.96 | 0.88 |
| 132 | 6.88 | Cl 100% | 0.93 | 0.75 | 0.98 | 0.89 |
| 133 | 6.91 | Cl 100% | 1.00 | 0.93 | 0.73 | 0.89 |
| 134 | 7.01 | Cl 99% | 0.96 | 0.90 | 0.96 | 0.94 |
| 135 | 7.08 | Cl 99% | 1.19 | 0.99 | 1.07 | 1.08 |
| 136 | 7.27 | Cl 98% | 1.17 | 0.82 | 1.32 | 1.10 |
| 137 | 7.29 | Cl 98% | 1.15 | 0.92 | 1.43 | 1.17 |
| 138 | 7.40 | Cl 99% | 1.19 | 0.76 | 1.54 | 1.16 |
| 139 | 7.54 | V 59% | 1.35 | 1.04 | 1.53 | 1.31 |
| 140 | 7.57 | V 61% | 1.35 | 0.77 | 0.39 | 0.84 |
| 141 | 7.57 | V 62% | 1.35 | 0.77 | 0.39 | 0.84 |
| 142 | 7.58 | V 61% | 1.30 | 0.81 | 0.56 | 0.89 |
| 143 | 7.60 | V 61% | 1.28 | 0.74 | 0.42 | 0.81 |
| 144 | 7.61 | V 60% | 1.16 | 0.76 | 0.66 | 0.86 |
| 145 | 7.64 | V 60% | 1.45 | 0.47 | 0.71 | 0.88 |
| 146 | 7.66 | V 60% | 1.35 | 0.63 | 0.63 | 0.87 |
| 147 | 7.68 | V 58% | 1.27 | 0.65 | 0.85 | 0.93 |
| 148 | 7.68 | V 59% | 1.27 | 0.65 | 0.85 | 0.93 |
| 149 | 7.73 | V 57% | 1.24 | 0.67 | 1.02 | 0.98 |
| 150 | 7.74 | V 57% | 1.50 | 0.66 | 0.52 | 0.89 |
| 151 | 7.94 | Cl 99% | 0.55 | 1.15 | 0.43 | 0.71 |
| 152 | 7.98 | Cl 93% | 0.56 | 1.05 | 0.55 | 0.72 |
| 153 | 7.99 | Cl 76% | 0.60 | 0.96 | 0.72 | 0.76 |
| 154 | 8.00 | Cl 50% | 0.72 | 0.76 | 0.62 | 0.70 |
| 155 | 8.03 | V 65% | 0.65 | 0.53 | 0.65 | 0.61 |
| 156 | 8.03 | V 64% | 0.67 | 0.50 | 0.68 | 0.62 |
| 157 | 8.05 | V 61% | 0.82 | 0.72 | 0.96 | 0.83 |
| 158 | 8.07 | V 60% | 0.60 | 0.69 | 0.89 | 0.73 |
| 159 | 8.09 | V 64% | 0.87 | 0.67 | 0.86 | 0.80 |
| 160 | 8.13 | Cl 96% | 0.67 | 1.09 | 1.02 | 0.93 |
| 161 | 8.15 | Cl 96% | 0.69 | 1.04 | 0.85 | 0.86 |
| 162 | 8.32 | Cl 100% | 0.71 | 1.05 | 1.01 | 0.92 |
| 163 | 9.21 | V 56% | 1.04 | 0.57 | 0.35 | 0.65 |
| 164 | 9.24 | V 55% | 1.18 | 0.56 | 0.36 | 0.70 |
| 165 | 9.26 | V 56% | 0.98 | 0.70 | 0.77 | 0.82 |
| 166 | 9.27 | V 55% | 1.09 | 0.58 | 0.49 | 0.72 |
| 167 | 9.28 | V 55% | 0.96 | 0.68 | 0.73 | 0.79 |
| 168 | 9.30 | V 55% | 0.97 | 0.58 | 0.56 | 0.70 |
| 169 | 9.31 | V 55% | 0.89 | 0.59 | 0.57 | 0.68 |
| 170 | 9.35 | V 54% | 0.87 | 0.56 | 0.64 | 0.69 |
| 171 | 9.43 | V 52% | 0.60 | 0.67 | 0.73 | 0.66 |
| 172 | 9.47 | V 52% | 0.65 | 0.68 | 0.76 | 0.69 |
| 173 | 9.61 | Cl 50% | 0.67 | 0.69 | 0.86 | 0.74 |
| 174 | 9.62 | Cl 50% | 0.61 | 0.85 | 0.83 | 0.76 |
| 175 | 9.68 | Cl 51% | 0.66 | 0.84 | 0.93 | 0.81 |
| 176 | 9.73 | V 52% | 1.07 | 0.51 | 0.69 | 0.75 |
| 177 | 9.75 | V 52% | 1.05 | 0.68 | 0.54 | 0.76 |
| 178 | 9.96 | V 50% | 1.08 | 0.59 | 0.55 | 0.74 |
| 179 | 9.98 | V 51% | 1.05 | 0.62 | 0.57 | 0.75 |
| 180 | 10.06 | V 51% | 1.06 | 0.69 | 0.69 | 0.81 |

Over the whole mesh, with the branches numbered by frequency at each wave vector:

| Branch | Range (THz) | Mean γ | Its standard deviation | Heat capacity at 300 K (k) | Mostly |
| --- | --- | --- | --- | --- | --- |
| 1 | 0.17 to 0.53 | 6.31 | 2.37 | 1.000 | Tl 79% |
| 2 | 0.22 to 0.59 | 3.05 | 0.84 | 0.999 | Tl 79% |
| 3 | 0.28 to 0.67 | 2.80 | 1.19 | 0.999 | Tl 80% |
| 4 | 0.34 to 0.71 | 3.46 | 0.96 | 0.999 | Tl 80% |
| 5 | 0.40 to 0.83 | 3.59 | 0.75 | 0.999 | Tl 78% |
| 6 | 0.43 to 0.87 | 4.30 | 1.13 | 0.999 | Tl 79% |
| 7 | 0.53 to 0.88 | 4.44 | 0.99 | 0.999 | Tl 78% |
| 8 | 0.56 to 0.94 | 3.85 | 1.04 | 0.999 | Tl 74% |
| 9 | 0.58 to 0.96 | 3.62 | 1.07 | 0.998 | Tl 70% |
| 10 | 0.61 to 0.99 | 3.21 | 0.88 | 0.998 | Tl 63% |
| 11 | 0.69 to 1.05 | 2.65 | 1.23 | 0.998 | Tl 62% |
| 12 | 0.71 to 1.11 | 3.09 | 0.74 | 0.998 | Tl 45% |
| 13 | 0.74 to 1.14 | 2.88 | 0.73 | 0.998 | Tl 45% |
| 14 | 0.76 to 1.19 | 2.96 | 0.67 | 0.998 | Tl 43% |
| 15 | 0.79 to 1.24 | 2.56 | 0.67 | 0.997 | Tl 33% |
| 16 | 0.83 to 1.31 | 2.45 | 0.77 | 0.997 | Tl 29% |
| 17 | 0.86 to 1.37 | 2.57 | 0.83 | 0.997 | Cl 31% |
| 18 | 0.89 to 1.40 | 2.47 | 0.70 | 0.997 | Rb 30% |
| 19 | 0.94 to 1.48 | 2.58 | 0.83 | 0.997 | Cl 33% |
| 20 | 1.00 to 1.56 | 2.32 | 0.65 | 0.996 | Cl 35% |
| 21 | 1.02 to 1.65 | 2.18 | 0.70 | 0.996 | Cl 37% |
| 22 | 1.05 to 1.70 | 2.23 | 0.54 | 0.996 | Cl 37% |
| 23 | 1.07 to 1.74 | 2.24 | 0.62 | 0.996 | Cl 40% |
| 24 | 1.09 to 1.79 | 2.25 | 0.68 | 0.995 | Cl 40% |
| 25 | 1.13 to 1.83 | 1.94 | 0.62 | 0.995 | Cl 41% |
| 26 | 1.16 to 1.87 | 2.03 | 0.72 | 0.995 | Cl 42% |
| 27 | 1.19 to 1.91 | 2.00 | 0.70 | 0.995 | Cl 44% |
| 28 | 1.23 to 1.92 | 1.99 | 0.68 | 0.994 | Cl 43% |
| 29 | 1.25 to 1.95 | 1.94 | 0.62 | 0.994 | Cl 44% |
| 30 | 1.32 to 1.97 | 1.99 | 0.69 | 0.994 | Cl 45% |
| 31 | 1.35 to 1.99 | 1.99 | 0.71 | 0.994 | Cl 46% |
| 32 | 1.37 to 2.01 | 1.93 | 0.72 | 0.993 | Cl 45% |
| 33 | 1.42 to 2.05 | 1.89 | 0.49 | 0.993 | Cl 43% |
| 34 | 1.48 to 2.07 | 1.92 | 0.81 | 0.993 | Cl 49% |
| 35 | 1.52 to 2.11 | 1.80 | 0.67 | 0.992 | Cl 48% |
| 36 | 1.58 to 2.14 | 1.90 | 0.66 | 0.992 | Cl 49% |
| 37 | 1.64 to 2.18 | 1.95 | 0.65 | 0.992 | Cl 50% |
| 38 | 1.75 to 2.22 | 1.73 | 0.48 | 0.991 | Cl 46% |
| 39 | 1.78 to 2.24 | 1.59 | 0.59 | 0.991 | Cl 45% |
| 40 | 1.81 to 2.27 | 1.62 | 0.48 | 0.991 | Cl 43% |
| 41 | 1.89 to 2.30 | 1.65 | 0.49 | 0.991 | Cl 44% |
| 42 | 1.92 to 2.33 | 1.43 | 0.56 | 0.990 | Cl 44% |
| 43 | 1.98 to 2.36 | 1.50 | 0.42 | 0.990 | Cl 45% |
| 44 | 2.03 to 2.38 | 1.49 | 0.41 | 0.990 | Cl 45% |
| 45 | 2.11 to 2.42 | 1.55 | 0.45 | 0.989 | Cl 46% |
| 46 | 2.17 to 2.46 | 1.32 | 0.42 | 0.989 | Cl 44% |
| 47 | 2.22 to 2.51 | 1.49 | 0.53 | 0.988 | Cl 43% |
| 48 | 2.25 to 2.57 | 1.35 | 0.53 | 0.988 | Cl 43% |
| 49 | 2.33 to 2.60 | 1.39 | 0.53 | 0.988 | Cl 42% |
| 50 | 2.36 to 2.63 | 1.08 | 0.69 | 0.987 | Cl 41% |
| 51 | 2.40 to 2.66 | 1.13 | 0.68 | 0.987 | Cl 41% |
| 52 | 2.43 to 2.69 | 1.04 | 0.54 | 0.987 | Cl 41% |
| 53 | 2.46 to 2.72 | 1.26 | 0.69 | 0.986 | Cl 42% |
| 54 | 2.49 to 2.73 | 0.90 | 0.52 | 0.986 | K 40% |
| 55 | 2.50 to 2.79 | 0.67 | 0.59 | 0.985 | K 42% |
| 56 | 2.53 to 2.91 | 0.70 | 0.48 | 0.984 | K 47% |
| 57 | 2.57 to 3.14 | 0.86 | 0.74 | 0.982 | Cl 48% |
| 58 | 2.60 to 3.29 | 0.91 | 0.58 | 0.981 | Cl 56% |
| 59 | 2.61 to 3.45 | 0.57 | 0.39 | 0.981 | Cl 68% |
| 60 | 2.64 to 3.49 | 0.59 | 0.44 | 0.980 | Cl 71% |
| 61 | 2.68 to 3.55 | 0.77 | 0.47 | 0.980 | Cl 74% |
| 62 | 2.71 to 3.58 | 0.75 | 0.46 | 0.979 | Cl 71% |
| 63 | 2.73 to 3.62 | 0.72 | 0.45 | 0.979 | Cl 70% |
| 64 | 2.83 to 3.63 | 0.78 | 0.33 | 0.979 | Cl 72% |
| 65 | 2.85 to 3.65 | 0.73 | 0.34 | 0.978 | Cl 72% |
| 66 | 2.88 to 3.70 | 0.58 | 0.48 | 0.978 | Cl 72% |
| 67 | 2.92 to 3.73 | 0.71 | 0.42 | 0.977 | Cl 76% |
| 68 | 2.95 to 3.76 | 0.53 | 0.59 | 0.977 | Cl 72% |
| 69 | 2.97 to 3.78 | 0.90 | 0.51 | 0.976 | Cl 72% |
| 70 | 2.98 to 3.82 | 0.80 | 0.55 | 0.976 | Cl 74% |
| 71 | 3.02 to 3.84 | 0.85 | 0.50 | 0.976 | Cl 72% |
| 72 | 3.08 to 3.89 | 0.79 | 0.31 | 0.975 | Cl 75% |
| 73 | 3.16 to 3.91 | 0.95 | 0.57 | 0.975 | Cl 74% |
| 74 | 3.22 to 3.93 | 0.90 | 0.56 | 0.974 | Cl 74% |
| 75 | 3.25 to 3.94 | 0.98 | 0.49 | 0.974 | Cl 73% |
| 76 | 3.31 to 3.98 | 0.80 | 0.48 | 0.973 | Cl 68% |
| 77 | 3.44 to 4.00 | 0.33 | 0.72 | 0.972 | Cl 53% |
| 78 | 3.60 to 4.02 | 0.34 | 0.59 | 0.970 | Cl 49% |
| 79 | 3.66 to 4.34 | 0.38 | 0.35 | 0.965 | Cl 68% |
| 80 | 3.68 to 4.37 | 0.31 | 0.20 | 0.965 | Cl 68% |
| 81 | 3.70 to 4.40 | 0.34 | 0.19 | 0.964 | Cl 70% |
| 82 | 3.74 to 4.44 | 0.41 | 0.22 | 0.964 | Cl 68% |
| 83 | 3.81 to 4.45 | 0.40 | 0.21 | 0.963 | Cl 68% |
| 84 | 3.86 to 4.46 | 0.43 | 0.23 | 0.963 | Cl 68% |
| 85 | 4.14 to 4.51 | 0.40 | 0.12 | 0.960 | Cl 77% |
| 86 | 4.16 to 4.55 | 0.32 | 0.17 | 0.959 | Cl 77% |
| 87 | 4.19 to 4.57 | 0.41 | 0.10 | 0.959 | Cl 78% |
| 88 | 4.22 to 4.59 | 0.36 | 0.11 | 0.958 | Cl 79% |
| 89 | 4.23 to 4.66 | 0.33 | 0.17 | 0.958 | Cl 79% |
| 90 | 4.28 to 4.68 | 0.20 | 0.15 | 0.957 | Cl 78% |
| 91 | 4.46 to 4.70 | 0.25 | 0.13 | 0.956 | Cl 82% |
| 92 | 4.53 to 4.71 | 0.14 | 0.14 | 0.956 | Cl 82% |
| 93 | 4.58 to 4.75 | 0.25 | 0.11 | 0.955 | Cl 82% |
| 94 | 4.60 to 4.76 | 0.21 | 0.14 | 0.955 | Cl 82% |
| 95 | 4.61 to 4.78 | 0.23 | 0.14 | 0.954 | Cl 82% |
| 96 | 4.62 to 4.80 | 0.24 | 0.19 | 0.954 | Cl 82% |
| 97 | 4.63 to 4.82 | 0.29 | 0.14 | 0.953 | Cl 81% |
| 98 | 4.65 to 4.83 | 0.34 | 0.16 | 0.953 | Cl 81% |
| 99 | 4.66 to 4.85 | 0.34 | 0.15 | 0.953 | Cl 81% |
| 100 | 4.69 to 4.86 | 0.36 | 0.16 | 0.952 | Cl 82% |
| 101 | 4.72 to 4.93 | 0.35 | 0.15 | 0.952 | Cl 81% |
| 102 | 4.75 to 4.93 | 0.30 | 0.18 | 0.951 | Cl 81% |
| 103 | 4.78 to 5.06 | 0.27 | 0.20 | 0.951 | Cl 74% |
| 104 | 4.81 to 5.07 | 0.28 | 0.18 | 0.950 | Cl 75% |
| 105 | 4.84 to 5.09 | 0.32 | 0.17 | 0.950 | Cl 75% |
| 106 | 4.86 to 5.09 | 0.37 | 0.18 | 0.950 | Cl 76% |
| 107 | 4.88 to 5.12 | 0.37 | 0.18 | 0.949 | Cl 75% |
| 108 | 4.89 to 5.14 | 0.24 | 0.13 | 0.949 | Cl 72% |
| 109 | 5.12 to 5.85 | 0.78 | 0.14 | 0.939 | Cl 95% |
| 110 | 5.16 to 5.91 | 0.85 | 0.09 | 0.938 | Cl 96% |
| 111 | 5.18 to 5.92 | 0.77 | 0.08 | 0.938 | Cl 97% |
| 112 | 5.19 to 5.96 | 0.83 | 0.05 | 0.937 | Cl 97% |
| 113 | 5.23 to 5.99 | 0.85 | 0.04 | 0.937 | Cl 97% |
| 114 | 5.27 to 6.02 | 0.78 | 0.12 | 0.936 | Cl 97% |
| 115 | 5.28 to 6.05 | 0.85 | 0.07 | 0.936 | Cl 97% |
| 116 | 5.31 to 6.06 | 0.82 | 0.10 | 0.935 | Cl 96% |
| 117 | 5.32 to 6.07 | 0.85 | 0.06 | 0.935 | Cl 96% |
| 118 | 5.36 to 6.09 | 1.01 | 0.07 | 0.934 | Cl 96% |
| 119 | 5.38 to 6.09 | 0.96 | 0.04 | 0.933 | Cl 95% |
| 120 | 5.47 to 6.13 | 1.05 | 0.08 | 0.932 | Cl 95% |
| 121 | 6.05 to 6.68 | 0.76 | 0.10 | 0.916 | Cl 94% |
| 122 | 6.07 to 6.71 | 0.81 | 0.11 | 0.916 | Cl 94% |
| 123 | 6.09 to 6.71 | 0.78 | 0.16 | 0.915 | Cl 94% |
| 124 | 6.10 to 6.72 | 0.86 | 0.10 | 0.915 | Cl 94% |
| 125 | 6.11 to 6.75 | 0.88 | 0.13 | 0.914 | Cl 93% |
| 126 | 6.14 to 6.77 | 0.89 | 0.10 | 0.914 | Cl 93% |
| 127 | 6.18 to 6.83 | 0.88 | 0.07 | 0.913 | Cl 93% |
| 128 | 6.20 to 6.86 | 0.89 | 0.08 | 0.912 | Cl 93% |
| 129 | 6.25 to 6.90 | 0.92 | 0.09 | 0.911 | Cl 93% |
| 130 | 6.28 to 6.93 | 0.94 | 0.08 | 0.911 | Cl 92% |
| 131 | 6.32 to 6.99 | 0.95 | 0.12 | 0.910 | Cl 92% |
| 132 | 6.35 to 7.07 | 1.00 | 0.14 | 0.909 | Cl 92% |
| 133 | 6.85 to 7.33 | 0.69 | 0.23 | 0.901 | Cl 92% |
| 134 | 6.88 to 7.38 | 0.71 | 0.23 | 0.900 | Cl 92% |
| 135 | 6.91 to 7.44 | 0.78 | 0.26 | 0.899 | Cl 92% |
| 136 | 6.92 to 7.48 | 0.82 | 0.20 | 0.898 | Cl 92% |
| 137 | 6.94 to 7.49 | 0.80 | 0.21 | 0.897 | Cl 92% |
| 138 | 6.95 to 7.52 | 0.86 | 0.22 | 0.896 | Cl 92% |
| 139 | 7.45 to 7.79 | 0.80 | 0.34 | 0.884 | Cl 76% |
| 140 | 7.46 to 7.82 | 0.67 | 0.14 | 0.884 | Cl 75% |
| 141 | 7.48 to 7.85 | 0.70 | 0.13 | 0.883 | Cl 74% |
| 142 | 7.50 to 7.87 | 0.76 | 0.12 | 0.882 | Cl 73% |
| 143 | 7.53 to 7.90 | 0.75 | 0.11 | 0.882 | Cl 72% |
| 144 | 7.55 to 7.94 | 0.83 | 0.07 | 0.881 | Cl 73% |
| 145 | 7.65 to 8.45 | 0.90 | 0.07 | 0.874 | V 51% |
| 146 | 7.66 to 8.48 | 0.95 | 0.15 | 0.873 | V 50% |
| 147 | 7.68 to 8.51 | 0.87 | 0.07 | 0.873 | Cl 51% |
| 148 | 7.69 to 8.52 | 0.83 | 0.03 | 0.872 | Cl 51% |
| 149 | 7.72 to 8.54 | 0.87 | 0.06 | 0.872 | Cl 51% |
| 150 | 7.76 to 8.55 | 0.86 | 0.05 | 0.871 | Cl 53% |
| 151 | 7.85 to 8.58 | 0.82 | 0.09 | 0.870 | Cl 62% |
| 152 | 7.87 to 8.61 | 0.82 | 0.08 | 0.869 | Cl 62% |
| 153 | 7.89 to 8.63 | 0.86 | 0.08 | 0.868 | Cl 60% |
| 154 | 7.90 to 8.66 | 0.84 | 0.09 | 0.868 | Cl 60% |
| 155 | 7.92 to 8.67 | 0.86 | 0.09 | 0.867 | Cl 59% |
| 156 | 7.93 to 8.69 | 0.89 | 0.09 | 0.866 | Cl 59% |
| 157 | 8.01 to 8.77 | 0.70 | 0.05 | 0.862 | V 56% |
| 158 | 8.05 to 8.80 | 0.69 | 0.05 | 0.861 | V 57% |
| 159 | 8.05 to 8.84 | 0.73 | 0.06 | 0.860 | V 56% |
| 160 | 8.06 to 8.85 | 0.74 | 0.06 | 0.859 | V 55% |
| 161 | 8.08 to 8.96 | 0.75 | 0.05 | 0.857 | V 53% |
| 162 | 8.09 to 8.98 | 0.76 | 0.06 | 0.856 | V 52% |
| 163 | 8.78 to 9.25 | 0.68 | 0.05 | 0.842 | V 55% |
| 164 | 8.80 to 9.28 | 0.71 | 0.03 | 0.841 | V 54% |
| 165 | 8.83 to 9.30 | 0.74 | 0.05 | 0.841 | V 54% |
| 166 | 8.87 to 9.32 | 0.72 | 0.06 | 0.840 | V 54% |
| 167 | 8.92 to 9.33 | 0.72 | 0.06 | 0.839 | V 54% |
| 168 | 8.96 to 9.35 | 0.71 | 0.06 | 0.838 | V 54% |
| 169 | 9.00 to 9.45 | 0.68 | 0.06 | 0.837 | V 53% |
| 170 | 9.03 to 9.46 | 0.69 | 0.04 | 0.836 | V 53% |
| 171 | 9.07 to 9.50 | 0.69 | 0.04 | 0.834 | V 52% |
| 172 | 9.08 to 9.55 | 0.72 | 0.04 | 0.833 | V 52% |
| 173 | 9.10 to 9.58 | 0.72 | 0.05 | 0.831 | V 52% |
| 174 | 9.13 to 9.63 | 0.72 | 0.04 | 0.830 | V 51% |
| 175 | 9.15 to 9.82 | 0.72 | 0.05 | 0.828 | V 51% |
| 176 | 9.17 to 9.87 | 0.73 | 0.04 | 0.827 | V 51% |
| 177 | 9.20 to 9.91 | 0.74 | 0.04 | 0.825 | V 51% |
| 178 | 9.21 to 9.94 | 0.71 | 0.04 | 0.824 | V 51% |
| 179 | 9.27 to 10.00 | 0.81 | 0.05 | 0.822 | V 51% |
| 180 | 9.33 to 10.04 | 0.81 | 0.04 | 0.821 | V 51% |

#### Expansion to first order

Warming at a fixed cell builds up a thermal pressure, positive in compression, whose slope with temperature is Σ c·γᵢ/V over the modes, where c is a mode's heat capacity. Letting the cell yield turns that into α = S·Σ c·γ/V. At 300 K, Cv = 2.8211 k per atom and V = 24.657 Å³ per atom, so Cv/V = 1.5796 MPa/K.

| Direction | γ, weighted by heat capacity | Thermal pressure's slope (MPa/K) | α (10⁻⁶/K) |
| --- | --- | --- | --- |
| xx | 0.927 | 1.464 | −1.89 |
| yy | 1.369 | 2.163 | 38.36 |
| zz | 1.241 | 1.961 | 49.48 |
| yz | −0.208 | −0.329 | −31.59 |
| xz | 0.286 | 0.452 | 72.15 |
| xy | −0.014 | −0.022 | −38.65 |

The first three add up to a volume coefficient of 86.0×10⁻⁶/K, and the shears are engineering strains. The tensor's principal values are −22.3, 27.5, 80.7×10⁻⁶/K. Zero-point motion alone swells the static cell by 0.72% in volume. The heat capacity at constant pressure adds T·V·α·C·α, which is 0.1185 k per atom at 300 K.

| T (K) | γ = αBV/Cv | α along a (10⁻⁶/K) | along b | along c | α volume | Volume over the static one (%) | Cp (J/(K mol of atoms)) |
| --- | --- | --- | --- | --- | --- | --- | --- |
| 30 | 2.288 | −11.90 | 17.17 | 37.01 | 38.90 | 0.777 | 5.277 |
| 40 | 1.963 | −11.64 | 21.37 | 40.60 | 46.42 | 0.820 | 7.347 |
| 50 | 1.744 | −10.93 | 24.40 | 42.79 | 51.98 | 0.869 | 9.277 |
| 75 | 1.444 | −8.78 | 29.32 | 46.38 | 62.14 | 1.012 | 13.432 |
| 100 | 1.309 | −6.80 | 32.29 | 48.81 | 69.31 | 1.177 | 16.573 |
| 125 | 1.240 | −5.27 | 34.20 | 50.50 | 74.36 | 1.357 | 18.831 |
| 150 | 1.201 | −4.14 | 35.48 | 51.67 | 77.90 | 1.548 | 20.441 |
| 200 | 1.160 | −2.72 | 36.99 | 53.09 | 82.22 | 1.949 | 22.477 |
| 250 | 1.141 | −1.93 | 37.79 | 53.85 | 84.57 | 2.367 | 23.665 |
| 300 | 1.131 | −1.46 | 38.25 | 54.30 | 85.95 | 2.793 | 24.440 |
| 350 | 1.124 | −1.16 | 38.55 | 54.58 | 86.83 | 3.225 | 24.996 |
| 400 | 1.120 | −0.95 | 38.74 | 54.77 | 87.42 | 3.661 | 25.427 |

Under 30 K the mesh is too coarse for the few modes that count. By 450 K the strain from warming has passed 1.7% in the mean or 3% in one direction, and a theory of first order gives no value.

#### The quasi-harmonic approximation over volume

At each of these volumes the cell's shape and the atoms were relaxed in the static potential, and the phonons were calculated again. Energies are in meV per atom, the static one being measured from the static minimum.

| Change (%) | Volume (Å³/atom) | Static energy | Static pressure (GPa) | Lowest mode (THz) | Mean (THz) | Phonons' free energy at 0 K | 300 K | 600 K | 900 K | In the fit |
| --- | --- | --- | --- | --- | --- | --- | --- | --- | --- | --- |
| −3.5 | 23.794 | 2.22 | 0.872 | 0.19 | 4.885 | 30.30 | −33.60 | −178.60 | −363.33 | yes |
| −2.0 | 24.164 | 0.69 | 0.464 | 0.18 | 4.817 | 29.88 | −35.07 | −181.45 | −367.57 | yes |
| −1.0 | 24.411 | 0.17 | 0.221 | 0.18 | 4.776 | 29.63 | −36.02 | −183.28 | −370.30 | yes |
| 0.0 | 24.657 | 0.00 | 0.000 | 0.17 | 4.737 | 29.39 | −36.93 | −185.04 | −372.93 | yes |
| 1.0 | 24.904 | 0.15 | −0.193 | 0.16 | 4.703 | 29.18 | −37.75 | −186.63 | −375.30 | yes |
| 2.0 | 25.150 | 0.58 | −0.361 | 0.16 | 4.675 | 29.00 | −38.37 | −187.83 | −377.09 | yes |
| 3.5 | 25.520 | 1.67 | −0.579 | 0.16 | 4.633 | 28.74 | −39.54 | −190.11 | −380.49 | yes |
| 5.0 | 25.890 | 3.23 | −0.772 | 0.16 | 4.592 | 28.49 | −40.62 | −192.23 | −383.65 | yes |
| 7.0 | 26.383 | 5.97 | −1.011 | 0.15 | 4.538 | 28.15 | −42.07 | −195.06 | −387.88 | yes |
| 9.5 | 27.000 | 10.32 | −1.094 | 0.11i | 4.523 | 28.06 | −42.06 | −194.98 | −387.74 | no |

Modes that are imaginary or under 0.1 THz are left out of the sums, and take their entropy with them. So the fit uses the longest run of volumes round the static one in which a real lowest mode keeps a third of its frequency, the share that is left out changes by under 0.05%, the cell relaxed, and the results lie on smooth curves.

The static energy is fitted by a third-order Birch–Murnaghan curve, which gives the calculated pressures within 0.04 GPa, and the phonons' free energy by a parabola, which misses it at 300 K by at most 0.098 meV per atom. Their sum F is least at the equilibrium volume. There B = V·∂²F/∂V², α = (∂s/∂V)/B with s the entropy, and Cp = Cv + T·V·B·α².

| T (K) | Volume (Å³/atom) | B (GPa) | α volume (10⁻⁶/K) | The same to first order | Cp (J/(K mol of atoms)) |
| --- | --- | --- | --- | --- | --- |
| 0 | 24.8407 | 19.9 | 0.0 | 0.0 | 0.000 |
| 50 | 24.8757 | 19.7 | 50.1 | 52.0 | 9.283 |
| 75 | 24.9106 | 19.5 | 60.7 | 62.1 | 13.422 |
| 100 | 24.9508 | 19.2 | 68.2 | 69.3 | 16.541 |
| 125 | 24.9954 | 19.0 | 73.6 | 74.4 | 18.768 |
| 150 | 25.0427 | 18.8 | 77.5 | 77.9 | 20.344 |
| 200 | 25.1430 | 18.3 | 82.5 | 82.2 | 22.305 |
| 250 | 25.2491 | 17.9 | 85.5 | 84.6 | 23.418 |
| 300 | 25.3585 | 17.5 | 87.5 | 86.0 | 24.117 |
| 350 | 25.4705 | 17.0 | 88.9 | 86.8 | 24.596 |
| 400 | 25.5851 | 16.6 | 90.0 | 87.4 | 24.948 |
| 450 | 25.7009 | 16.3 | 90.7 | none | 25.221 |
| 500 | 25.8181 | 15.9 | 91.3 | none | 25.442 |
| 600 | 26.0556 | 15.2 | 91.8 | none | 25.782 |
| 700 | 26.2957 | 14.6 | 91.6 | none | 26.033 |

By 800 K the least free energy has left the volumes in the fit, and no value is given.

#### Error bars

The first-order calculation was repeated with a supercell of 960 atoms, a mesh of 10×8×2 and strains of ±1.0%. Its lowest mode is 0.21 THz. At 300 K the two runs give the following.

| Run | α along a (10⁻⁶/K) | along b | along c | α volume | γ = αBV/Cv | Static B (GPa) | Cp (J/(K mol of atoms)) | Entropy (J/(K mol of atoms)) |
| --- | --- | --- | --- | --- | --- | --- | --- | --- |
| Main | −1.46 | 38.25 | 54.30 | 85.95 | 1.13 | 20.78 | 24.44 | 38.38 |
| Repeated | 0.78 | 39.69 | 47.78 | 82.77 | 1.09 | 20.80 | 24.37 | 38.38 |

The fit over volume was repeated without an outer volume.

| Fit | B (GPa) | α volume (10⁻⁶/K) |
| --- | --- | --- |
| All volumes | 17.46 | 87.53 |
| Without the smallest | 16.95 | 89.86 |
| Without the largest | 17.95 | 82.02 |

| Value | Source | Arithmetic | Change |
| --- | --- | --- | --- |
| Volume expansion, first order (10⁻⁶/K) | supercell, mesh and strain | 82.77 − 85.95 | −3.18 |
| Volume expansion, first order (10⁻⁶/K) | the two theories | 87.53 − 85.95 | 1.58 |
| Volume expansion, quasi-harmonic over volume (10⁻⁶/K) | the two theories | 85.95 − 87.53 | −1.58 |
| Volume expansion, quasi-harmonic over volume (10⁻⁶/K) | the fit's range | 82.02 − 87.53 | −5.51 |
| Grüneisen parameter, αBV/Cv | supercell, mesh and strain | 1.09 − 1.13 | −0.04 |
| Grüneisen parameter, αBV/Cv | the two theories | 1.58 × 0.0132, which is BV/Cv in 10⁶ K | 0.02 |
| Cp (J/(K mol of atoms)) | supercell, mesh and strain | 24.37 − 24.44 | −0.07 |
| Cp (J/(K mol of atoms)) | the expansion's bar | 2 × 3.55/130.53 × 0.98, which is Cp − Cv; 130.53 is the sum of the principal expansions without their signs | 0.05 |
| Vibrational entropy (J/(K mol of atoms)) | supercell, mesh and strain | 38.38 − 38.38 | 0.00 |
| Static bulk modulus (GPa) | supercell, mesh and strain | 20.80 − 20.78 | 0.02 |
| Bulk modulus, quasi-harmonic over volume (GPa) | the fit's range | 16.95 − 17.46 | −0.51 |

A value's bar is the root of the sum of the squares of its changes, and at least one in the last place that is printed.

### The polymorph's values

| At 300 K | Value | Error bar | The bar covers | Spread among orderings |
| --- | --- | --- | --- | --- |
| Volume expansion, first order (10⁻⁶/K) | 86.2 | ±22.0 | supercell, mesh and strain; the two theories | 0.2 |
| Volume expansion, quasi-harmonic over volume (10⁻⁶/K) | 65.9 | ±22.4 | the two theories; the fit's range | 12.7 |
| Grüneisen parameter, αBV/Cv | 1.14 | ±0.29 | supercell, mesh and strain; the two theories | 0.01 |
| Cp (J/(K mol of atoms)) | 24.39 | ±0.32 | supercell, mesh and strain; the expansion's bar | 0.03 |
| Vibrational entropy (J/(K mol of atoms)) | 38.31 | ±0.01 | supercell, mesh and strain | 0.04 |
| Static bulk modulus (GPa) | 20.9 | ±0.1 | supercell, mesh and strain | 0.1 |
| Bulk modulus, quasi-harmonic over volume (GPa) | 20.2 | ±0.8 | the fit's range | 1.6 |
| Cp (J/(g K)) | 0.457 | ±0.006 | supercell, mesh and strain; the expansion's bar | 0.001 |
| Debye temperature of the hot limit, from the mean square frequency (K) | 339 | not calculated | nothing | 0 |

The linear expansion of ordering F2-648 at 300 K, to first order and in 10⁻⁶/K, is:

| Run | Along a | Along b | Along c | Least principal value | Middle | Greatest |
| --- | --- | --- | --- | --- | --- | --- |
| Main | −1.4 | 34.5 | 54.2 | −24.8 | 37.9 | 73.2 |
| Repeated with other settings | −1.9 | 30.8 | 53.7 | −13.0 | 32.8 | 61.5 |

As a test, six supercells were drawn from the harmonic phonons' own distribution of displacements, with zero-point motion. This is the rms force that the harmonic constants miss in them, as a share of the whole, at the first of 100, 300 and 600 K where it passes 40%. The test's supercell is smaller than the phonons', and has harmonic constants of its own. A large share need not shift an element's mean frequency much.

| T (K) | All atoms of ordering F2-648 | Cl | K | Rb | Tl | V |
| --- | --- | --- | --- | --- | --- | --- |
| 300 | 31% | 31% | 58% | 41% | 57% | 24% |
| 600 | 46% | 45% | 75% | 62% | 68% | 35% |

| T (K) | All atoms of ordering F2-169 | Cl | Tl | Rb | V | K |
| --- | --- | --- | --- | --- | --- | --- |
| 100 | 19% | 19% | 40% | 25% | 18% | 32% |
| 600 | 56% | 54% | 85% | 60% | 35% | 87% |

Ordering F2-1593's thermal expansion couldn't be calculated. To first order, warming to 300 K would strain it by 0.7% in the mean and 4.2% along one direction, and that theory is used only up to 1.7% and 3%. Each error bar is the weighted mean of the orderings' own. No bar covers anharmonicity beyond the quasi-harmonic level or the functional's error. For these phonons DFT's structure of ordering F2-648 was relaxed afresh in the learned potential, which changed it by −1.2% in volume and up to 0.60 Å in an atom's place. The phonons are those of the result, which can differ from the search's structure too. As relaxed in the potential, ordering F2-648 has only the symmetry P1 within the tolerance used, so tensors' entries that DFT's Pm forbids, and small differences between its equal sites, shouldn't be trusted. The potential has no spins, so magnetic order, its heat capacity and its coupling to the lattice are left out. In ordering F2-648 46% of the rms force at 600 K isn't harmonic, so its values at that temperature and above are rough. For K in ordering F2-648 58% of the rms force isn't harmonic at 300 K, so that element's motion is rough from there. In ordering F2-169 56% of the rms force at 600 K isn't harmonic, so its values at that temperature and above are rough. For Tl in ordering F2-169 40% of the rms force isn't harmonic at 100 K, so that element's motion is rough from there. No separate long-range electric term is added to the phonons, so the splitting of longitudinal from transverse optical modes is missing at Γ and rough near it. Values above room temperature assume that the phase survives.

The route over volume fits a parabola to the phonons' free energy and entropy. On the same volumes, other polynomials give:

| T (K) | Fit | Volume expansion (10⁻⁶/K) | Bulk modulus (GPa) |
| --- | --- | --- | --- |
| 300 | Parabola, as above | 65.9 | 20.2 |
| 300 | Cubic | 58.2 | 22.8 |
| 300 | Quartic | 58.2 | 22.7 |
| 400 | Parabola, as above | 62.5 | 20.5 |
| 400 | Cubic | 54.7 | 24.5 |
| 400 | Quartic | 55.0 | 24.1 |



The quasi-harmonic bulk modulus rises on warming here, which is suspect. The scan over volume keeps the shape of least static energy at each volume, and not that of least free energy. In another structure, where that was tested by freeing all six strains, it had left the expansion above 300 K too low. So the quasi-harmonic values are rough, most of all when hot.

## Thermal conductivity of the lattice of polymorph F2

The phonons here are calculated in the learned interatomic potential that was used for the structure search.

Phonons carry heat in two ways. Each mode travels as a particle until it is scattered, which gives κ = Σ c·v·v·τ/V from its heat capacity c, group velocity v and lifetime τ. Where branches lie closer together than their widths, heat also passes between them like a wave. That second part, the coherence, comes from the terms of the Green–Kubo formula that join two different branches at one wave vector, each weighted by a Lorentzian of their difference in frequency with the sum of their widths. It is negligible in simple crystals, but its share grows with temperature, and it can dominate in large or soft cells. Both need the modes' widths, and so the cubic part of the energy.

Polymorph F2 is an ensemble of orderings. The values are for ordering F2-648 (Pm, 60 atoms), ordering F2-1593 (P1, 60 atoms) and ordering F2-169 (P1, 60 atoms), which stand for 54%, 24% and 19% of its weight at 300 K, each for itself and for any uncalculated orderings that are assigned to it. Its values are their averages with those weights, scaled to add up to one, at every temperature, and a spread is their weighted standard deviation. Each is a periodic ordering, so disorder within a crystal isn't included.

### Ordering F2-648

The structure (60 atoms in the primitive cell) is at rest in the potential, and its harmonic constants come from a supercell of 1680 atoms.

#### How anharmonic it is

Six supercells were drawn at each temperature from the harmonic phonons' own distribution of displacements, with zero-point motion and without modes under 0.3 THz. The measure is the rms of the force that the harmonic constants miss, over the rms of the whole force. The test's supercell is smaller than the phonons', and has harmonic constants of its own. Perturbation theory is taken here to be rough where that passes 0.4.

| T (K) | All atoms | Cl | K | Rb | Tl | V |
| --- | --- | --- | --- | --- | --- | --- |
| 100 | 0.194 | 0.200 | 0.379 | 0.263 | 0.321 | 0.173 |
| 300 | 0.313 | 0.306 | 0.583 | 0.412 | 0.570 | 0.242 |
| 600 | 0.464 | 0.448 | 0.748 | 0.624 | 0.677 | 0.355 |

#### Third-order force constants

Each atom of the primitive cell was moved by ±0.03 Å along each axis, together with each atom within 6.57 Å of it, in a supercell of 300 atoms. That took 106,128 supercells. From the force F on a third atom, Φ = −[F(+,+) − F(+,−) − F(−,+) + F(−,−)]/(4h²), where h is the step. The constants were kept for the 74,964 ordered sets of three atoms, the first in the primitive cell, that all lie within that range of one another. They should not depend on the order of the three, and averaging over the orders changed them by 2.34%. They should also sum to zero over any one atom, since moving the whole crystal costs nothing. The cut-off breaks that rule slightly, and restoring it changed them by 0.87%.

#### Widths

A mode decays into two others, or merges with one, at a rate given by the golden rule, and its width is that rate over 2π. The sum runs over a mesh of 108 wave vectors, of which 56 are distinct, with tetrahedra for the conservation of energy. Natural isotopes add a width that doesn't depend on temperature. Widths here are full widths in THz, and a lifetime is τ = 1/(2π × width). These are the optical modes at Γ. The rule fails for a mode that is wider than its frequency, and overstates the isotopes' width in a flat branch. No separate long-range electric term is added to the phonons, so the splitting of longitudinal from transverse optical modes is missing at Γ and rough near it.

| Mode | THz | Width at 100 K | 300 K | 600 K | From isotopes | Lifetime at 300 K (ps) |
| --- | --- | --- | --- | --- | --- | --- |
| 4 | 0.37 | 0.0088 | 0.0278 | 0.0558 | 0.0000 | 5.73 |
| 5 | 0.42 | 0.0189 | 0.0594 | 0.1194 | 0.0000 | 2.68 |
| 6 | 0.46 | 0.0106 | 0.0332 | 0.0667 | 0.0000 | 4.79 |
| 7 | 0.47 | 0.0143 | 0.0455 | 0.0914 | 0.0000 | 3.50 |
| 8 | 0.53 | 0.0546 | 0.1733 | 0.3486 | 0.0000 | 0.918 |
| 9 | 0.67 | 0.0227 | 0.0712 | 0.1429 | 0.0000 | 2.24 |
| 10 | 0.70 | 0.0377 | 0.1176 | 0.2362 | 0.0000 | 1.35 |
| 11 | 0.73 | 0.0277 | 0.0865 | 0.1738 | 0.0000 | 1.84 |
| 12 | 0.77 | 0.0379 | 0.1189 | 0.2388 | 0.0000 | 1.34 |
| 13 | 0.79 | 0.0296 | 0.0920 | 0.1846 | 0.0000 | 1.73 |
| 14 | 0.84 | 0.0492 | 0.1537 | 0.3085 | 0.0000 | 1.04 |
| 15 | 0.85 | 0.0472 | 0.1466 | 0.2943 | 0.0001 | 1.08 |
| 16 | 0.89 | 0.0284 | 0.0884 | 0.1775 | 0.0000 | 1.80 |
| 17 | 0.91 | 0.0939 | 0.2913 | 0.5845 | 0.0000 | 0.546 |
| 18 | 0.95 | 0.0803 | 0.2515 | 0.5052 | 0.0000 | 0.633 |
| 19 | 0.98 | 0.0432 | 0.1366 | 0.2746 | 0.0000 | 1.16 |
| 20 | 1.00 | 0.0317 | 0.1001 | 0.2012 | 0.0000 | 1.59 |
| 21 | 1.02 | 0.0687 | 0.2130 | 0.4274 | 0.0000 | 0.747 |
| 22 | 1.07 | 0.0421 | 0.1324 | 0.2661 | 0.0000 | 1.20 |
| 23 | 1.09 | 0.0527 | 0.1671 | 0.3360 | 0.0001 | 0.952 |
| 24 | 1.10 | 0.1201 | 0.3741 | 0.7510 | 0.0001 | 0.425 |
| 25 | 1.14 | 0.0387 | 0.1197 | 0.2402 | 0.0001 | 1.33 |
| 26 | 1.18 | 0.0878 | 0.2793 | 0.5619 | 0.0001 | 0.570 |
| 27 | 1.23 | 0.0465 | 0.1447 | 0.2905 | 0.0001 | 1.10 |
| 28 | 1.25 | 0.0921 | 0.2873 | 0.5770 | 0.0001 | 0.554 |
| 29 | 1.34 | 0.0554 | 0.1739 | 0.3494 | 0.0004 | 0.913 |
| 30 | 1.35 | 0.1072 | 0.3314 | 0.6648 | 0.0002 | 0.480 |
| 31 | 1.36 | 0.0754 | 0.2334 | 0.4684 | 0.0002 | 0.681 |
| 32 | 1.44 | 0.1606 | 0.4920 | 0.9862 | 0.0003 | 0.323 |
| 33 | 1.47 | 0.0391 | 0.1241 | 0.2496 | 0.0002 | 1.28 |
| 34 | 1.51 | 0.0645 | 0.2043 | 0.4109 | 0.0005 | 0.777 |
| 35 | 1.53 | 0.0535 | 0.1692 | 0.3404 | 0.0002 | 0.939 |
| 36 | 1.58 | 0.0834 | 0.2596 | 0.5213 | 0.0003 | 0.612 |
| 37 | 1.64 | 0.0729 | 0.2240 | 0.4491 | 0.0002 | 0.710 |
| 38 | 1.66 | 0.0818 | 0.2572 | 0.5169 | 0.0005 | 0.618 |
| 39 | 1.80 | 0.0719 | 0.2327 | 0.4689 | 0.0010 | 0.681 |
| 40 | 1.84 | 0.0888 | 0.2813 | 0.5658 | 0.0007 | 0.565 |
| 41 | 1.90 | 0.0609 | 0.1909 | 0.3836 | 0.0006 | 0.831 |
| 42 | 1.91 | 0.0754 | 0.2367 | 0.4756 | 0.0006 | 0.671 |
| 43 | 1.95 | 0.0720 | 0.2262 | 0.4547 | 0.0006 | 0.702 |
| 44 | 2.02 | 0.0565 | 0.1795 | 0.3611 | 0.0009 | 0.882 |
| 45 | 2.09 | 0.0964 | 0.2974 | 0.5967 | 0.0010 | 0.533 |
| 46 | 2.10 | 0.0906 | 0.2819 | 0.5661 | 0.0009 | 0.563 |
| 47 | 2.14 | 0.0798 | 0.2554 | 0.5143 | 0.0006 | 0.622 |
| 48 | 2.23 | 0.0863 | 0.2684 | 0.5389 | 0.0012 | 0.590 |
| 49 | 2.27 | 0.0546 | 0.1737 | 0.3496 | 0.0008 | 0.912 |
| 50 | 2.28 | 0.1169 | 0.3735 | 0.7521 | 0.0010 | 0.425 |
| 51 | 2.34 | 0.0785 | 0.2450 | 0.4926 | 0.0006 | 0.648 |
| 52 | 2.43 | 0.1100 | 0.3510 | 0.7068 | 0.0017 | 0.451 |
| 53 | 2.46 | 0.0624 | 0.1972 | 0.3969 | 0.0011 | 0.802 |
| 54 | 2.53 | 0.0760 | 0.2394 | 0.4818 | 0.0013 | 0.661 |
| 55 | 2.61 | 0.0984 | 0.3098 | 0.6230 | 0.0011 | 0.512 |
| 56 | 2.65 | 0.0835 | 0.2615 | 0.5258 | 0.0008 | 0.607 |
| 57 | 3.05 | 0.1276 | 0.3892 | 0.7803 | 0.0026 | 0.406 |
| 58 | 3.07 | 0.1349 | 0.4099 | 0.8215 | 0.0020 | 0.386 |
| 59 | 3.23 | 0.1487 | 0.4449 | 0.8899 | 0.0034 | 0.355 |
| 60 | 3.27 | 0.1338 | 0.4019 | 0.8043 | 0.0034 | 0.393 |
| 61 | 3.29 | 0.1382 | 0.4142 | 0.8287 | 0.0037 | 0.381 |
| 62 | 3.35 | 0.1419 | 0.4249 | 0.8501 | 0.0035 | 0.372 |
| 63 | 3.43 | 0.1407 | 0.4207 | 0.8416 | 0.0042 | 0.375 |
| 64 | 3.47 | 0.1232 | 0.3675 | 0.7351 | 0.0040 | 0.428 |
| 65 | 3.51 | 0.1324 | 0.4038 | 0.8094 | 0.0032 | 0.391 |
| 66 | 3.56 | 0.1228 | 0.3682 | 0.7369 | 0.0036 | 0.428 |
| 67 | 3.59 | 0.1423 | 0.4252 | 0.8505 | 0.0026 | 0.372 |
| 68 | 3.61 | 0.1299 | 0.3878 | 0.7757 | 0.0033 | 0.407 |
| 69 | 3.73 | 0.1208 | 0.3584 | 0.7164 | 0.0019 | 0.442 |
| 70 | 3.79 | 0.1007 | 0.3026 | 0.6057 | 0.0014 | 0.524 |
| 71 | 3.81 | 0.1062 | 0.3115 | 0.6220 | 0.0021 | 0.508 |
| 72 | 3.83 | 0.1169 | 0.3440 | 0.6872 | 0.0017 | 0.460 |
| 73 | 3.90 | 0.1292 | 0.3791 | 0.7571 | 0.0014 | 0.418 |
| 74 | 3.92 | 0.0674 | 0.2040 | 0.4093 | 0.0012 | 0.776 |
| 75 | 3.94 | 0.0494 | 0.1540 | 0.3102 | 0.0008 | 1.03 |
| 76 | 3.97 | 0.1197 | 0.3531 | 0.7056 | 0.0007 | 0.450 |
| 77 | 3.99 | 0.0436 | 0.1424 | 0.2887 | 0.0008 | 1.11 |
| 78 | 4.01 | 0.0858 | 0.2583 | 0.5179 | 0.0004 | 0.615 |
| 79 | 4.02 | 0.0468 | 0.1511 | 0.3058 | 0.0005 | 1.05 |
| 80 | 4.04 | 0.0456 | 0.1448 | 0.2924 | 0.0004 | 1.10 |
| 81 | 4.04 | 0.0816 | 0.2469 | 0.4953 | 0.0006 | 0.643 |
| 82 | 4.05 | 0.1101 | 0.3239 | 0.6474 | 0.0006 | 0.490 |
| 83 | 4.07 | 0.0546 | 0.1687 | 0.3395 | 0.0006 | 0.940 |
| 84 | 4.08 | 0.0440 | 0.1393 | 0.2812 | 0.0013 | 1.13 |
| 85 | 4.09 | 0.0442 | 0.1390 | 0.2804 | 0.0008 | 1.14 |
| 86 | 4.11 | 0.0503 | 0.1565 | 0.3153 | 0.0013 | 1.01 |
| 87 | 4.15 | 0.0490 | 0.1525 | 0.3073 | 0.0013 | 1.03 |
| 88 | 4.20 | 0.0536 | 0.1643 | 0.3303 | 0.0020 | 0.957 |
| 89 | 4.20 | 0.0576 | 0.1760 | 0.3536 | 0.0020 | 0.894 |
| 90 | 4.23 | 0.0917 | 0.2721 | 0.5443 | 0.0029 | 0.579 |
| 91 | 4.44 | 0.0646 | 0.1854 | 0.3695 | 0.0067 | 0.828 |
| 92 | 4.50 | 0.0697 | 0.1996 | 0.3976 | 0.0089 | 0.763 |
| 93 | 4.58 | 0.0868 | 0.2461 | 0.4897 | 0.0045 | 0.635 |
| 94 | 4.64 | 0.0620 | 0.1784 | 0.3557 | 0.0129 | 0.832 |
| 95 | 4.68 | 0.0833 | 0.2367 | 0.4711 | 0.0171 | 0.627 |
| 96 | 4.76 | 0.0536 | 0.1542 | 0.3074 | 0.0131 | 0.951 |
| 97 | 4.77 | 0.0443 | 0.1288 | 0.2571 | 0.0145 | 1.11 |
| 98 | 4.81 | 0.0466 | 0.1329 | 0.2646 | 0.0088 | 1.12 |
| 99 | 4.83 | 0.0855 | 0.2433 | 0.4844 | 0.0140 | 0.619 |
| 100 | 4.85 | 0.0617 | 0.1759 | 0.3504 | 0.0110 | 0.851 |
| 101 | 4.88 | 0.0887 | 0.2526 | 0.5030 | 0.0146 | 0.596 |
| 102 | 4.88 | 0.0798 | 0.2273 | 0.4527 | 0.0108 | 0.668 |
| 103 | 5.09 | 0.0391 | 0.1119 | 0.2230 | 0.0005 | 1.42 |
| 104 | 5.11 | 0.0533 | 0.1510 | 0.3005 | 0.0004 | 1.05 |
| 105 | 5.11 | 0.0362 | 0.1031 | 0.2053 | 0.0004 | 1.54 |
| 106 | 5.15 | 0.0244 | 0.0796 | 0.1611 | 0.0002 | 1.99 |
| 107 | 5.15 | 0.0422 | 0.1308 | 0.2632 | 0.0006 | 1.21 |
| 108 | 5.16 | 0.0317 | 0.0917 | 0.1829 | 0.0000 | 1.74 |
| 109 | 5.16 | 0.0363 | 0.1044 | 0.2082 | 0.0000 | 1.52 |
| 110 | 5.19 | 0.0240 | 0.0840 | 0.1715 | 0.0030 | 1.83 |
| 111 | 5.20 | 0.0320 | 0.0921 | 0.1837 | 0.0002 | 1.72 |
| 112 | 5.22 | 0.0581 | 0.1788 | 0.3596 | 0.0003 | 0.889 |
| 113 | 5.23 | 0.0498 | 0.1546 | 0.3113 | 0.0019 | 1.02 |
| 114 | 5.25 | 0.0321 | 0.1076 | 0.2184 | 0.0004 | 1.47 |
| 115 | 5.26 | 0.0288 | 0.0958 | 0.1943 | 0.0184 | 1.39 |
| 116 | 5.32 | 0.0366 | 0.1192 | 0.2414 | 0.0121 | 1.21 |
| 117 | 5.36 | 0.0368 | 0.1195 | 0.2418 | 0.0178 | 1.16 |
| 118 | 5.39 | 0.0412 | 0.1339 | 0.2710 | 0.0152 | 1.07 |
| 119 | 5.41 | 0.0454 | 0.1446 | 0.2918 | 0.0182 | 0.978 |
| 120 | 5.46 | 0.0502 | 0.1574 | 0.3171 | 0.0178 | 0.908 |
| 121 | 6.61 | 0.0389 | 0.1116 | 0.2224 | 0.0357 | 1.08 |
| 122 | 6.65 | 0.0367 | 0.1028 | 0.2043 | 0.0411 | 1.11 |
| 123 | 6.67 | 0.0396 | 0.1132 | 0.2255 | 0.0453 | 1.00 |
| 124 | 6.68 | 0.0422 | 0.1193 | 0.2372 | 0.0407 | 0.995 |
| 125 | 6.72 | 0.0455 | 0.1276 | 0.2537 | 0.0232 | 1.06 |
| 126 | 6.73 | 0.0523 | 0.1442 | 0.2862 | 0.0184 | 0.978 |
| 127 | 6.75 | 0.0329 | 0.0965 | 0.1928 | 0.0133 | 1.45 |
| 128 | 6.77 | 0.0347 | 0.1011 | 0.2020 | 0.0090 | 1.44 |
| 129 | 6.79 | 0.0372 | 0.1079 | 0.2155 | 0.0096 | 1.35 |
| 130 | 6.82 | 0.0370 | 0.1072 | 0.2140 | 0.0120 | 1.34 |
| 131 | 6.82 | 0.0379 | 0.1109 | 0.2215 | 0.0874 | 0.803 |
| 132 | 6.86 | 0.0399 | 0.1154 | 0.2304 | 0.0178 | 1.19 |
| 133 | 6.90 | 0.0403 | 0.1165 | 0.2325 | 0.0079 | 1.28 |
| 134 | 7.02 | 0.0424 | 0.1234 | 0.2465 | 0.0118 | 1.18 |
| 135 | 7.04 | 0.0448 | 0.1301 | 0.2598 | 0.0125 | 1.12 |
| 136 | 7.25 | 0.0493 | 0.1428 | 0.2851 | 0.0072 | 1.06 |
| 137 | 7.29 | 0.0517 | 0.1498 | 0.2991 | 0.0066 | 1.02 |
| 138 | 7.39 | 0.0537 | 0.1557 | 0.3109 | 0.0043 | 0.995 |
| 139 | 7.54 | 0.0414 | 0.1200 | 0.2395 | 0.0010 | 1.32 |
| 140 | 7.55 | 0.0328 | 0.0963 | 0.1925 | 0.0009 | 1.64 |
| 141 | 7.56 | 0.0332 | 0.0967 | 0.1930 | 0.0009 | 1.63 |
| 142 | 7.58 | 0.0392 | 0.1123 | 0.2238 | 0.0009 | 1.41 |
| 143 | 7.59 | 0.0382 | 0.1130 | 0.2260 | 0.0013 | 1.39 |
| 144 | 7.59 | 0.0391 | 0.1136 | 0.2267 | 0.0017 | 1.38 |
| 145 | 7.64 | 0.0345 | 0.0999 | 0.1993 | 0.0061 | 1.50 |
| 146 | 7.67 | 0.0490 | 0.1386 | 0.2758 | 0.0065 | 1.10 |
| 147 | 7.69 | 0.0450 | 0.1287 | 0.2564 | 0.0057 | 1.18 |
| 148 | 7.69 | 0.0433 | 0.1235 | 0.2460 | 0.0058 | 1.23 |
| 149 | 7.70 | 0.0483 | 0.1365 | 0.2715 | 0.0071 | 1.11 |
| 150 | 7.72 | 0.0424 | 0.1232 | 0.2459 | 0.0065 | 1.23 |
| 151 | 7.94 | 0.0374 | 0.1063 | 0.2116 | 0.0237 | 1.22 |
| 152 | 7.98 | 0.0392 | 0.1102 | 0.2191 | 0.0195 | 1.23 |
| 153 | 7.99 | 0.0366 | 0.1026 | 0.2040 | 0.0171 | 1.33 |
| 154 | 8.01 | 0.0316 | 0.0909 | 0.1812 | 0.0048 | 1.66 |
| 155 | 8.05 | 0.0261 | 0.0759 | 0.1516 | 0.0034 | 2.01 |
| 156 | 8.05 | 0.0297 | 0.0864 | 0.1725 | 0.0033 | 1.78 |
| 157 | 8.06 | 0.0352 | 0.0991 | 0.1972 | 0.0031 | 1.56 |
| 158 | 8.06 | 0.0273 | 0.0793 | 0.1582 | 0.0031 | 1.93 |
| 159 | 8.07 | 0.0318 | 0.0905 | 0.1803 | 0.0032 | 1.70 |
| 160 | 8.13 | 0.0382 | 0.1077 | 0.2143 | 0.0094 | 1.36 |
| 161 | 8.15 | 0.0394 | 0.1128 | 0.2248 | 0.0097 | 1.30 |
| 162 | 8.32 | 0.0442 | 0.1226 | 0.2434 | 0.0107 | 1.19 |
| 163 | 9.16 | 0.0509 | 0.1277 | 0.2502 | 0.0167 | 1.10 |
| 164 | 9.22 | 0.0455 | 0.1141 | 0.2236 | 0.0162 | 1.22 |
| 165 | 9.24 | 0.0403 | 0.1004 | 0.1964 | 0.0182 | 1.34 |
| 166 | 9.25 | 0.0394 | 0.0991 | 0.1942 | 0.0200 | 1.34 |
| 167 | 9.27 | 0.0439 | 0.1084 | 0.2119 | 0.0199 | 1.24 |
| 168 | 9.28 | 0.0434 | 0.1083 | 0.2121 | 0.0139 | 1.30 |
| 169 | 9.30 | 0.0399 | 0.0986 | 0.1927 | 0.0133 | 1.42 |
| 170 | 9.35 | 0.0578 | 0.1420 | 0.2775 | 0.0122 | 1.03 |
| 171 | 9.42 | 0.0669 | 0.1622 | 0.3165 | 0.0111 | 0.918 |
| 172 | 9.45 | 0.0656 | 0.1595 | 0.3113 | 0.0116 | 0.930 |
| 173 | 9.60 | 0.0811 | 0.1947 | 0.3792 | 0.0054 | 0.795 |
| 174 | 9.61 | 0.0875 | 0.2092 | 0.4073 | 0.0058 | 0.740 |
| 175 | 9.67 | 0.0869 | 0.2082 | 0.4054 | 0.0049 | 0.747 |
| 176 | 9.73 | 0.0516 | 0.1259 | 0.2456 | 0.0055 | 1.21 |
| 177 | 9.73 | 0.0527 | 0.1277 | 0.2491 | 0.0049 | 1.20 |
| 178 | 9.95 | 0.0556 | 0.1377 | 0.2691 | 0.0015 | 1.14 |
| 179 | 9.97 | 0.0587 | 0.1444 | 0.2820 | 0.0008 | 1.10 |
| 180 | 10.03 | 0.0606 | 0.1478 | 0.2882 | 0.0000 | 1.08 |

Over the whole mesh at 300 K, with the branches numbered by frequency and the means weighted by heat capacity:

| Branch | Mean THz | Heat capacity (kJ/(m³ K)) | Mean speed (km/s) | Mean width (THz) | Particle conductivity (mW/(m K)) |
| --- | --- | --- | --- | --- | --- |
| 1 | 0.53 | 9.2 | 0.402 | 0.0734 | 6.9 |
| 2 | 0.58 | 9.2 | 0.359 | 0.0661 | 10.2 |
| 3 | 0.61 | 9.2 | 0.346 | 0.0727 | 3.7 |
| 4 | 0.66 | 9.3 | 0.256 | 0.1056 | 1.3 |
| 5 | 0.75 | 9.3 | 0.391 | 0.1364 | 3.0 |
| 6 | 0.78 | 9.3 | 0.318 | 0.1258 | 0.8 |
| 7 | 0.81 | 9.3 | 0.338 | 0.1027 | 1.0 |
| 8 | 0.86 | 9.3 | 0.338 | 0.1410 | 0.9 |
| 9 | 0.90 | 9.3 | 0.381 | 0.1040 | 1.4 |
| 10 | 0.94 | 9.3 | 0.445 | 0.1068 | 1.5 |
| 11 | 0.99 | 9.3 | 0.383 | 0.1073 | 1.2 |
| 12 | 1.02 | 9.3 | 0.403 | 0.1130 | 1.3 |
| 13 | 1.06 | 9.3 | 0.469 | 0.1064 | 1.9 |
| 14 | 1.10 | 9.3 | 0.424 | 0.1190 | 1.5 |
| 15 | 1.13 | 9.3 | 0.431 | 0.1320 | 1.2 |
| 16 | 1.17 | 9.3 | 0.485 | 0.1341 | 1.2 |
| 17 | 1.21 | 9.3 | 0.490 | 0.1486 | 1.2 |
| 18 | 1.24 | 9.3 | 0.398 | 0.1379 | 0.9 |
| 19 | 1.29 | 9.3 | 0.532 | 0.1712 | 1.3 |
| 20 | 1.33 | 9.3 | 0.580 | 0.1712 | 1.5 |
| 21 | 1.38 | 9.3 | 0.636 | 0.1673 | 1.6 |
| 22 | 1.41 | 9.3 | 0.644 | 0.2130 | 1.4 |
| 23 | 1.45 | 9.3 | 0.740 | 0.2135 | 2.0 |
| 24 | 1.49 | 9.3 | 0.703 | 0.2164 | 1.7 |
| 25 | 1.52 | 9.3 | 0.663 | 0.2133 | 1.6 |
| 26 | 1.56 | 9.3 | 0.738 | 0.2148 | 2.2 |
| 27 | 1.60 | 9.3 | 0.754 | 0.2272 | 1.8 |
| 28 | 1.63 | 9.3 | 0.720 | 0.2047 | 1.9 |
| 29 | 1.67 | 9.3 | 0.685 | 0.2267 | 1.5 |
| 30 | 1.70 | 9.3 | 0.711 | 0.2544 | 1.4 |
| 31 | 1.74 | 9.3 | 0.670 | 0.2601 | 1.1 |
| 32 | 1.77 | 9.3 | 0.695 | 0.2962 | 1.5 |
| 33 | 1.80 | 9.3 | 0.732 | 0.2851 | 1.6 |
| 34 | 1.83 | 9.3 | 0.694 | 0.2948 | 1.4 |
| 35 | 1.86 | 9.3 | 0.608 | 0.2873 | 0.9 |
| 36 | 1.89 | 9.3 | 0.596 | 0.2928 | 1.0 |
| 37 | 1.93 | 9.2 | 0.569 | 0.2993 | 0.8 |
| 38 | 1.96 | 9.2 | 0.506 | 0.2691 | 0.6 |
| 39 | 2.00 | 9.2 | 0.515 | 0.2896 | 0.6 |
| 40 | 2.04 | 9.2 | 0.447 | 0.2783 | 0.6 |
| 41 | 2.08 | 9.2 | 0.475 | 0.2663 | 0.6 |
| 42 | 2.11 | 9.2 | 0.329 | 0.2506 | 0.3 |
| 43 | 2.14 | 9.2 | 0.343 | 0.2587 | 0.3 |
| 44 | 2.19 | 9.2 | 0.372 | 0.2648 | 0.3 |
| 45 | 2.22 | 9.2 | 0.375 | 0.2846 | 0.3 |
| 46 | 2.26 | 9.2 | 0.384 | 0.2589 | 0.4 |
| 47 | 2.30 | 9.2 | 0.381 | 0.2642 | 0.4 |
| 48 | 2.34 | 9.2 | 0.392 | 0.2697 | 0.6 |
| 49 | 2.38 | 9.2 | 0.483 | 0.2629 | 1.2 |
| 50 | 2.41 | 9.2 | 0.604 | 0.2797 | 1.7 |
| 51 | 2.45 | 9.2 | 0.820 | 0.2872 | 3.5 |
| 52 | 2.49 | 9.2 | 0.637 | 0.2519 | 2.4 |
| 53 | 2.53 | 9.2 | 0.520 | 0.2390 | 1.1 |
| 54 | 2.58 | 9.2 | 0.451 | 0.2746 | 0.6 |
| 55 | 2.62 | 9.2 | 0.512 | 0.2926 | 0.8 |
| 56 | 2.70 | 9.2 | 0.459 | 0.3399 | 0.5 |
| 57 | 2.79 | 9.2 | 0.349 | 0.3564 | 0.2 |
| 58 | 2.86 | 9.2 | 0.563 | 0.3412 | 0.7 |
| 59 | 2.96 | 9.1 | 0.872 | 0.3340 | 1.9 |
| 60 | 3.00 | 9.1 | 0.807 | 0.3398 | 1.5 |
| 61 | 3.03 | 9.1 | 0.994 | 0.3564 | 2.3 |
| 62 | 3.06 | 9.1 | 0.861 | 0.3411 | 1.8 |
| 63 | 3.09 | 9.1 | 0.894 | 0.3355 | 1.8 |
| 64 | 3.12 | 9.1 | 0.929 | 0.3352 | 1.9 |
| 65 | 3.15 | 9.1 | 0.934 | 0.3312 | 2.0 |
| 66 | 3.18 | 9.1 | 0.997 | 0.3297 | 2.2 |
| 67 | 3.21 | 9.1 | 1.074 | 0.3328 | 2.7 |
| 68 | 3.24 | 9.1 | 1.127 | 0.3198 | 2.9 |
| 69 | 3.28 | 9.1 | 0.950 | 0.3369 | 2.1 |
| 70 | 3.33 | 9.1 | 0.868 | 0.3560 | 2.0 |
| 71 | 3.36 | 9.1 | 0.893 | 0.3544 | 1.5 |
| 72 | 3.41 | 9.1 | 0.874 | 0.3476 | 1.6 |
| 73 | 3.47 | 9.1 | 0.722 | 0.2962 | 1.1 |
| 74 | 3.50 | 9.1 | 0.893 | 0.2948 | 1.9 |
| 75 | 3.53 | 9.1 | 0.820 | 0.3111 | 1.4 |
| 76 | 3.57 | 9.1 | 0.779 | 0.3292 | 1.3 |
| 77 | 3.60 | 9.1 | 0.807 | 0.3309 | 1.4 |
| 78 | 3.68 | 9.1 | 0.492 | 0.3407 | 0.7 |
| 79 | 4.08 | 9.0 | 1.108 | 0.1415 | 9.7 |
| 80 | 4.10 | 9.0 | 1.001 | 0.1605 | 5.5 |
| 81 | 4.12 | 9.0 | 1.077 | 0.1650 | 7.9 |
| 82 | 4.16 | 9.0 | 1.049 | 0.1584 | 6.0 |
| 83 | 4.18 | 9.0 | 1.042 | 0.1764 | 6.7 |
| 84 | 4.22 | 9.0 | 0.967 | 0.1857 | 6.0 |
| 85 | 4.38 | 9.0 | 0.586 | 0.1704 | 1.9 |
| 86 | 4.41 | 8.9 | 0.568 | 0.1812 | 1.1 |
| 87 | 4.44 | 8.9 | 0.459 | 0.1913 | 0.7 |
| 88 | 4.46 | 8.9 | 0.466 | 0.1893 | 0.8 |
| 89 | 4.50 | 8.9 | 0.489 | 0.1949 | 0.9 |
| 90 | 4.52 | 8.9 | 0.450 | 0.2035 | 0.7 |
| 91 | 4.59 | 8.9 | 0.309 | 0.1984 | 0.4 |
| 92 | 4.61 | 8.9 | 0.355 | 0.2060 | 0.5 |
| 93 | 4.65 | 8.9 | 0.207 | 0.2172 | 0.1 |
| 94 | 4.67 | 8.9 | 0.233 | 0.1947 | 0.2 |
| 95 | 4.70 | 8.9 | 0.298 | 0.1905 | 0.5 |
| 96 | 4.72 | 8.9 | 0.241 | 0.1928 | 0.2 |
| 97 | 4.75 | 8.9 | 0.414 | 0.1891 | 0.8 |
| 98 | 4.76 | 8.9 | 0.386 | 0.1858 | 0.8 |
| 99 | 4.78 | 8.9 | 0.333 | 0.2035 | 0.5 |
| 100 | 4.79 | 8.9 | 0.402 | 0.1941 | 0.7 |
| 101 | 4.81 | 8.9 | 0.361 | 0.1999 | 0.5 |
| 102 | 4.83 | 8.9 | 0.391 | 0.1943 | 0.7 |
| 103 | 4.87 | 8.9 | 0.346 | 0.1820 | 0.8 |
| 104 | 4.89 | 8.9 | 0.362 | 0.1788 | 0.7 |
| 105 | 4.92 | 8.9 | 0.304 | 0.1797 | 0.4 |
| 106 | 4.93 | 8.9 | 0.321 | 0.1664 | 0.5 |
| 107 | 4.95 | 8.9 | 0.275 | 0.1749 | 0.3 |
| 108 | 4.96 | 8.8 | 0.295 | 0.1880 | 0.4 |
| 109 | 5.48 | 8.7 | 0.715 | 0.0965 | 3.7 |
| 110 | 5.50 | 8.7 | 0.751 | 0.1241 | 3.0 |
| 111 | 5.53 | 8.7 | 0.753 | 0.1048 | 3.6 |
| 112 | 5.55 | 8.7 | 0.745 | 0.1292 | 2.9 |
| 113 | 5.56 | 8.7 | 0.735 | 0.1492 | 2.6 |
| 114 | 5.57 | 8.7 | 0.740 | 0.1350 | 2.6 |
| 115 | 5.59 | 8.7 | 0.763 | 0.1296 | 3.0 |
| 116 | 5.63 | 8.7 | 0.743 | 0.1359 | 2.6 |
| 117 | 5.65 | 8.7 | 0.810 | 0.1352 | 3.0 |
| 118 | 5.68 | 8.7 | 0.770 | 0.1409 | 2.8 |
| 119 | 5.70 | 8.7 | 0.806 | 0.1488 | 2.9 |
| 120 | 5.74 | 8.7 | 0.782 | 0.1649 | 2.4 |
| 121 | 6.44 | 8.5 | 0.779 | 0.1253 | 3.3 |
| 122 | 6.46 | 8.5 | 0.787 | 0.1299 | 3.1 |
| 123 | 6.48 | 8.5 | 0.730 | 0.1266 | 2.9 |
| 124 | 6.50 | 8.5 | 0.730 | 0.1363 | 2.6 |
| 125 | 6.51 | 8.5 | 0.696 | 0.1354 | 2.6 |
| 126 | 6.53 | 8.5 | 0.719 | 0.1375 | 2.6 |
| 127 | 6.57 | 8.5 | 0.635 | 0.1257 | 2.3 |
| 128 | 6.59 | 8.5 | 0.633 | 0.1299 | 2.3 |
| 129 | 6.62 | 8.5 | 0.592 | 0.1315 | 2.1 |
| 130 | 6.65 | 8.5 | 0.608 | 0.1327 | 2.1 |
| 131 | 6.67 | 8.5 | 0.652 | 0.1420 | 2.1 |
| 132 | 6.70 | 8.5 | 0.700 | 0.1474 | 2.1 |
| 133 | 7.06 | 8.4 | 0.703 | 0.1161 | 2.7 |
| 134 | 7.09 | 8.4 | 0.738 | 0.1226 | 2.7 |
| 135 | 7.12 | 8.4 | 0.812 | 0.1284 | 3.1 |
| 136 | 7.15 | 8.4 | 0.903 | 0.1302 | 3.4 |
| 137 | 7.18 | 8.4 | 0.986 | 0.1313 | 4.0 |
| 138 | 7.20 | 8.4 | 1.012 | 0.1351 | 4.1 |
| 139 | 7.64 | 8.2 | 0.556 | 0.1157 | 1.7 |
| 140 | 7.66 | 8.2 | 0.623 | 0.1167 | 1.9 |
| 141 | 7.68 | 8.2 | 0.589 | 0.1201 | 1.7 |
| 142 | 7.70 | 8.2 | 0.584 | 0.1199 | 1.8 |
| 143 | 7.72 | 8.2 | 0.587 | 0.1199 | 1.7 |
| 144 | 7.73 | 8.2 | 0.605 | 0.1201 | 1.8 |
| 145 | 8.00 | 8.1 | 0.668 | 0.1150 | 2.9 |
| 146 | 8.02 | 8.1 | 0.661 | 0.1217 | 2.9 |
| 147 | 8.04 | 8.1 | 0.719 | 0.1173 | 3.1 |
| 148 | 8.06 | 8.1 | 0.752 | 0.1168 | 3.4 |
| 149 | 8.07 | 8.1 | 0.759 | 0.1213 | 3.2 |
| 150 | 8.08 | 8.1 | 0.772 | 0.1209 | 3.3 |
| 151 | 8.14 | 8.1 | 0.749 | 0.1199 | 3.3 |
| 152 | 8.16 | 8.1 | 0.822 | 0.1214 | 3.5 |
| 153 | 8.19 | 8.1 | 0.808 | 0.1214 | 3.4 |
| 154 | 8.21 | 8.1 | 0.796 | 0.1222 | 3.5 |
| 155 | 8.23 | 8.1 | 0.881 | 0.1206 | 3.7 |
| 156 | 8.24 | 8.1 | 0.940 | 0.1187 | 4.1 |
| 157 | 8.42 | 8.0 | 0.928 | 0.0834 | 6.6 |
| 158 | 8.44 | 8.0 | 0.920 | 0.0873 | 6.1 |
| 159 | 8.47 | 8.0 | 0.948 | 0.0853 | 6.6 |
| 160 | 8.51 | 8.0 | 0.966 | 0.0915 | 6.7 |
| 161 | 8.55 | 8.0 | 0.997 | 0.0946 | 7.3 |
| 162 | 8.59 | 8.0 | 1.070 | 0.0918 | 9.0 |
| 163 | 9.03 | 7.9 | 0.556 | 0.1203 | 1.6 |
| 164 | 9.06 | 7.8 | 0.522 | 0.1180 | 1.6 |
| 165 | 9.08 | 7.8 | 0.556 | 0.1194 | 1.6 |
| 166 | 9.10 | 7.8 | 0.531 | 0.1240 | 1.6 |
| 167 | 9.12 | 7.8 | 0.553 | 0.1226 | 1.6 |
| 168 | 9.16 | 7.8 | 0.492 | 0.1282 | 1.2 |
| 169 | 9.21 | 7.8 | 0.524 | 0.1319 | 1.0 |
| 170 | 9.25 | 7.8 | 0.528 | 0.1374 | 1.0 |
| 171 | 9.29 | 7.8 | 0.589 | 0.1378 | 1.3 |
| 172 | 9.33 | 7.8 | 0.547 | 0.1383 | 1.1 |
| 173 | 9.37 | 7.8 | 0.636 | 0.1404 | 1.5 |
| 174 | 9.41 | 7.7 | 0.676 | 0.1396 | 1.7 |
| 175 | 9.48 | 7.7 | 0.739 | 0.1409 | 2.1 |
| 176 | 9.53 | 7.7 | 0.751 | 0.1366 | 2.1 |
| 177 | 9.58 | 7.7 | 0.794 | 0.1333 | 2.3 |
| 178 | 9.61 | 7.7 | 0.777 | 0.1353 | 2.2 |
| 179 | 9.65 | 7.7 | 0.778 | 0.1408 | 2.1 |
| 180 | 9.68 | 7.7 | 0.707 | 0.1463 | 1.8 |

The heat capacity comes to 1.58 MJ/(m³ K), and the last column to 0.387 W/(m K). The mean mode moves at 0.63 km/s and has a width of 0.19 THz, against a mean spacing between branches of 10.01/180 = 0.056 THz. Weighted by the particle conductivity, the median speed is 1.30 km/s, the median lifetime 1.3 ps and the median mean free path 1.5 nm.

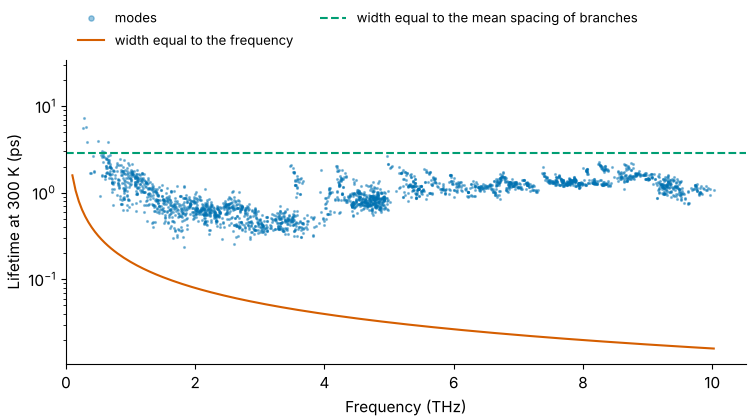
The lifetimes at 300 K of 2,500 modes of ordering F2-648, picked at random from the mesh's distinct wave vectors. Modes below the dashed line overlap their neighbours, as do some above it where branches crowd. Below the solid line a mode would hardly oscillate, and none of those drawn lies there.

#### The conductivity

Conductivities are in W/(m K). x, y and z are the Cartesian axes in which the conventional cell's unit vectors are a = (−1.000, −0.001, −0.020), b = (−0.002, −1.000, 0.000), c = (0.091, 0.001, 0.996).

| T (K) | xx | yy | zz | yz | xz | xy | Mean as particles | Mean between branches | Mean in total | Width ÷ frequency, capped at 100%, mean by heat capacity |
| --- | --- | --- | --- | --- | --- | --- | --- | --- | --- | --- |
| 50 | 1.964 | 0.448 | 0.463 | −0.010 | 0.033 | −0.003 | 0.755 | 0.203 | 0.958 | 1.7% |
| 100 | 2.479 | 0.346 | 0.331 | −0.005 | 0.035 | 0.000 | 0.698 | 0.354 | 1.052 | 2.8% |
| 150 | 2.400 | 0.314 | 0.306 | −0.003 | 0.030 | 0.001 | 0.612 | 0.394 | 1.007 | 3.7% |
| 200 | 2.175 | 0.292 | 0.290 | −0.003 | 0.025 | 0.001 | 0.522 | 0.397 | 0.919 | 4.8% |
| 300 | 1.761 | 0.262 | 0.265 | −0.002 | 0.019 | 0.001 | 0.387 | 0.375 | 0.763 | 6.9% |
| 400 | 1.471 | 0.244 | 0.249 | −0.002 | 0.015 | 0.000 | 0.303 | 0.351 | 0.655 | 9.0% |
| 500 | 1.268 | 0.233 | 0.238 | −0.001 | 0.013 | 0.000 | 0.248 | 0.332 | 0.580 | 11.2% |
| 600 | 1.120 | 0.226 | 0.231 | −0.001 | 0.011 | 0.000 | 0.209 | 0.316 | 0.526 | 13.4% |
| 750 | 0.962 | 0.220 | 0.225 | −0.001 | 0.009 | 0.000 | 0.169 | 0.299 | 0.469 | 16.7% |
| 900 | 0.850 | 0.217 | 0.223 | −0.001 | 0.008 | 0.000 | 0.142 | 0.288 | 0.430 | 20.0% |

At 300 K the principal values are 0.261, 0.266 and 1.76, and the terms between branches give 49% of the mean. From 300 to 600 K the mean goes as T to the power −0.54, where particles with a classical heat capacity would give −1. The value at 50 K hangs on few modes, and is the least sure.

With the heat capacity C, the mean conductivity gives the diffusivity κ/C, which sets how fast a change of temperature spreads, and the effusivity √(κC), which sets how much heat a surface takes up.

| T (K) | κ (W/(m K)) | C (MJ/(m³ K)) | Diffusivity (mm²/s) | Effusivity (W √s/(m² K)) |
| --- | --- | --- | --- | --- |
| 100 | 1.05 | 1.10 | 0.956 | 1080 |
| 300 | 0.763 | 1.58 | 0.483 | 1100 |
| 600 | 0.526 | 1.65 | 0.318 | 930 |

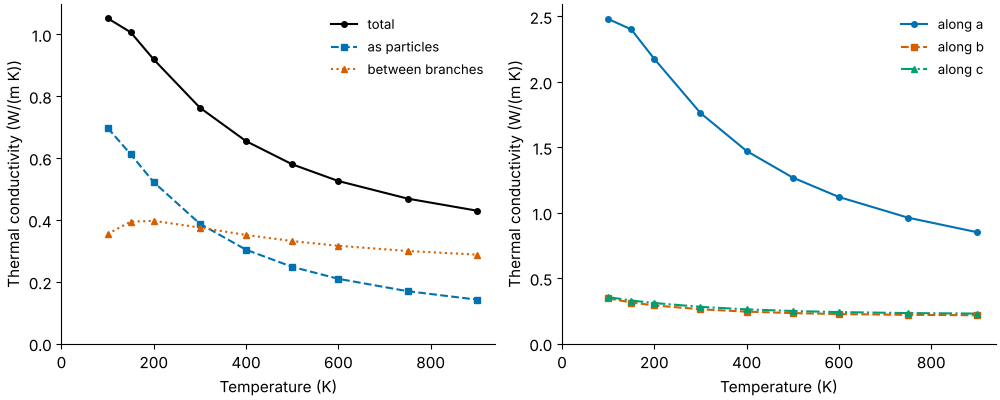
The lattice's thermal conductivity of ordering F2-648, from the first run (on a mesh, with Lorentzian lines), as the mean over directions with its two parts (left), and in total along the conventional cell's axes (right).

#### Which phonons carry it

| Frequency (THz) | Particle conductivity at 300 K (mW/(m K)) |
| --- | --- |
| 0.00 to 0.50 | 21.0 |
| 0.50 to 1.00 | 12.5 |
| 1.00 to 1.50 | 19.8 |
| 1.50 to 2.01 | 17.3 |
| 2.01 to 2.51 | 4.8 |
| 2.51 to 3.01 | 20.5 |
| 3.01 to 3.51 | 20.9 |
| 3.51 to 4.01 | 6.6 |
| 4.01 to 4.51 | 46.6 |
| 4.51 to 5.01 | 9.5 |
| 5.01 to 5.52 | 10.0 |
| 5.52 to 6.02 | 25.2 |
| 6.02 to 6.52 | 16.3 |
| 6.52 to 7.02 | 20.5 |
| 7.02 to 7.52 | 13.7 |
| 7.52 to 8.02 | 18.8 |
| 8.02 to 8.52 | 54.1 |
| 8.52 to 9.03 | 25.8 |
| 9.03 to 9.53 | 16.6 |
| 9.53 to 10.03 | 7.1 |

| Mean free path up to (nm) | Share of the particle conductivity |
| --- | --- |
| 0.24 | 1.1% |
| 0.48 | 5.6% |
| 0.96 | 24.2% |
| 1.9 | 68.0% |
| 3.9 | 90.5% |
| 7.7 | 96.2% |
| 15 | 96.7% |
| 31 | 97.2% |
| 62 | 98.0% |

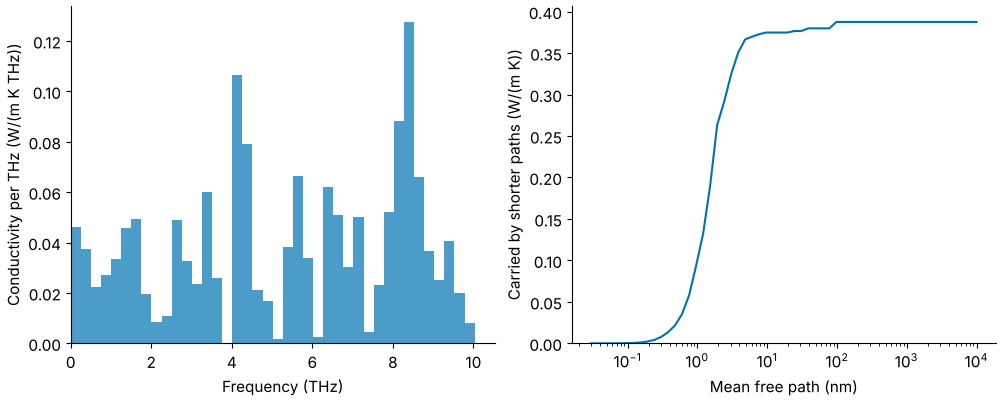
Which phonons of ordering F2-648 carry the particle part of the conductivity at 300 K, by frequency (left) and accumulated over mean free path (right). Half of it comes from under 5.6 THz, and half from paths shorter than 1.5 nm.

Walls a distance L apart add a rate of about v/L to each mode. This is the mean conductivity with them, taking the terms between branches as unchanged, beside that of an isotopically pure crystal.

| T (K) | Large crystal | L = 10 nm | L = 30 nm | L = 100 nm | L = 1,000 nm | No isotopes |
| --- | --- | --- | --- | --- | --- | --- |
| 100 | 1.05 | 0.817 | 0.930 | 0.996 | 1.04 | 1.10 |
| 300 | 0.763 | 0.698 | 0.734 | 0.752 | 0.761 | 0.777 |
| 600 | 0.526 | 0.505 | 0.517 | 0.522 | 0.525 | 0.530 |

#### Convergence

At 300 K, as means over directions in W/(m K):

| Run | Wave vectors | Range of the constants (Å) | As particles | Between branches | Total |
| --- | --- | --- | --- | --- | --- |
| Main | 108 | 6.57 | 0.387 | 0.375 | 0.763 |
| Coarser mesh | 25 | 6.57 | 0.429 | 0.303 | 0.732 |
| Coarser mesh and shorter range | 25 | 5.39 | 0.440 | 0.305 | 0.745 |

The runs' differences give an error bar on the mean at 300 K. Where the finer mesh gives more, what a mesh misses is taken to go as its spacing.

| Source | Arithmetic | Change (W/(m K)) |
| --- | --- | --- |
| Mesh, carried on to an endless one | (0.763 − 0.732)/(∛(108/25) − 1) | 0.049 |
| Range of the constants | 0.745 − 0.732 | 0.013 |

The root of the sum of their squares is 0.051 W/(m K).

A finite mesh misses the longest sound waves, and relaxation times treat collisions that keep the crystal momentum as if they resisted the flow. Both tend to make the value too low, and leaving out four-phonon scattering and defects makes it too high.

### Ordering F2-1593

The structure (60 atoms in the primitive cell) is at rest in the potential, and its harmonic constants come from a supercell of 1680 atoms.

#### How anharmonic it is

Six supercells were drawn at each temperature from the harmonic phonons' own distribution of displacements, with zero-point motion and without modes under 0.3 THz. The measure is the rms of the force that the harmonic constants miss, over the rms of the whole force. The test's supercell is smaller than the phonons', and has harmonic constants of its own. Perturbation theory is taken here to be rough where that passes 0.4.

| T (K) | All atoms | Cl | Rb | K | Tl | V |
| --- | --- | --- | --- | --- | --- | --- |
| 100 | 0.202 | 0.202 | 0.302 | 0.404 | 0.333 | 0.188 |
| 300 | 0.314 | 0.307 | 0.439 | 0.565 | 0.592 | 0.245 |
| 600 | 0.513 | 0.498 | 0.604 | 0.811 | 0.794 | 0.345 |

#### Third-order force constants

Each atom of the primitive cell was moved by ±0.03 Å along each axis, together with each atom within 6.37 Å of it, in a supercell of 240 atoms. That took 98,928 supercells. From the force F on a third atom, Φ = −[F(+,+) − F(+,−) − F(−,+) + F(−,−)]/(4h²), where h is the step. The constants were kept for the 69,564 ordered sets of three atoms, the first in the primitive cell, that all lie within that range of one another. They should not depend on the order of the three, and averaging over the orders changed them by 2.36%. They should also sum to zero over any one atom, since moving the whole crystal costs nothing. The cut-off breaks that rule slightly, and restoring it changed them by 0.92%.

#### Widths

A mode decays into two others, or merges with one, at a rate given by the golden rule, and its width is that rate over 2π. The sum runs over a mesh of 108 wave vectors, of which 56 are distinct, with tetrahedra for the conservation of energy. Natural isotopes add a width that doesn't depend on temperature. Widths here are full widths in THz, and a lifetime is τ = 1/(2π × width). These are the optical modes at Γ. The rule fails for a mode that is wider than its frequency, and overstates the isotopes' width in a flat branch. No separate long-range electric term is added to the phonons, so the splitting of longitudinal from transverse optical modes is missing at Γ and rough near it.

| Mode | THz | Width at 100 K | 300 K | 600 K | From isotopes | Lifetime at 300 K (ps) |
| --- | --- | --- | --- | --- | --- | --- |
| 5 | 0.37 | 0.0121 | 0.0377 | 0.0758 | 0.0000 | 4.22 |
| 6 | 0.39 | 0.0149 | 0.0462 | 0.0927 | 0.0000 | 3.44 |
| 7 | 0.46 | 0.0104 | 0.0333 | 0.0671 | 0.0000 | 4.78 |
| 8 | 0.50 | 0.0095 | 0.0299 | 0.0601 | 0.0000 | 5.32 |
| 9 | 0.60 | 0.0450 | 0.1373 | 0.2751 | 0.0000 | 1.16 |
| 10 | 0.66 | 0.0271 | 0.0834 | 0.1672 | 0.0000 | 1.91 |
| 11 | 0.69 | 0.0748 | 0.2313 | 0.4641 | 0.0000 | 0.688 |
| 12 | 0.73 | 0.1617 | 0.5042 | overdamped | 0.0000 | 0.316 |
| 13 | 0.75 | 0.0381 | 0.1188 | 0.2384 | 0.0000 | 1.34 |
| 14 | 0.77 | 0.0597 | 0.1860 | 0.3734 | 0.0000 | 0.855 |
| 15 | 0.79 | 0.0477 | 0.1483 | 0.2977 | 0.0000 | 1.07 |
| 16 | 0.83 | 0.0431 | 0.1329 | 0.2666 | 0.0000 | 1.20 |
| 17 | 0.88 | 0.0421 | 0.1313 | 0.2635 | 0.0000 | 1.21 |
| 18 | 0.88 | 0.0317 | 0.0990 | 0.1988 | 0.0000 | 1.61 |
| 19 | 0.94 | 0.0438 | 0.1353 | 0.2713 | 0.0000 | 1.18 |
| 20 | 0.98 | 0.1043 | 0.3272 | 0.6573 | 0.0000 | 0.486 |
| 21 | 1.00 | 0.0535 | 0.1654 | 0.3319 | 0.0000 | 0.962 |
| 22 | 1.05 | 0.0802 | 0.2479 | 0.4974 | 0.0000 | 0.642 |
| 23 | 1.10 | 0.0864 | 0.2655 | 0.5324 | 0.0001 | 0.599 |
| 24 | 1.12 | 0.1411 | 0.4387 | 0.8806 | 0.0001 | 0.363 |
| 25 | 1.19 | 0.0607 | 0.1894 | 0.3804 | 0.0001 | 0.840 |
| 26 | 1.20 | 0.0719 | 0.2246 | 0.4511 | 0.0001 | 0.708 |
| 27 | 1.21 | 0.0619 | 0.1916 | 0.3843 | 0.0002 | 0.830 |
| 28 | 1.31 | 0.1642 | 0.5088 | 1.0209 | 0.0002 | 0.313 |
| 29 | 1.33 | 0.1478 | 0.4563 | 0.9153 | 0.0002 | 0.349 |
| 30 | 1.36 | 0.0512 | 0.1595 | 0.3204 | 0.0003 | 0.996 |
| 31 | 1.38 | 0.0537 | 0.1679 | 0.3374 | 0.0003 | 0.946 |
| 32 | 1.41 | 0.0570 | 0.1780 | 0.3576 | 0.0003 | 0.893 |
| 33 | 1.43 | 0.0482 | 0.1517 | 0.3049 | 0.0003 | 1.05 |
| 34 | 1.47 | 0.0961 | 0.3019 | 0.6067 | 0.0002 | 0.527 |
| 35 | 1.49 | 0.0655 | 0.2056 | 0.4132 | 0.0003 | 0.773 |
| 36 | 1.52 | 0.0745 | 0.2362 | 0.4750 | 0.0006 | 0.672 |
| 37 | 1.61 | 0.1202 | 0.3708 | 0.7439 | 0.0003 | 0.429 |
| 38 | 1.63 | 0.0609 | 0.1903 | 0.3822 | 0.0003 | 0.835 |
| 39 | 1.69 | 0.0858 | 0.2680 | 0.5382 | 0.0009 | 0.592 |
| 40 | 1.78 | 0.0828 | 0.2581 | 0.5184 | 0.0010 | 0.614 |
| 41 | 1.85 | 0.1044 | 0.3235 | 0.6492 | 0.0009 | 0.491 |
| 42 | 1.87 | 0.0776 | 0.2449 | 0.4924 | 0.0006 | 0.648 |
| 43 | 1.89 | 0.0684 | 0.2133 | 0.4284 | 0.0006 | 0.744 |
| 44 | 1.96 | 0.0834 | 0.2560 | 0.5134 | 0.0005 | 0.621 |
| 45 | 2.00 | 0.0744 | 0.2315 | 0.4649 | 0.0012 | 0.684 |
| 46 | 2.07 | 0.0810 | 0.2489 | 0.4992 | 0.0004 | 0.638 |
| 47 | 2.08 | 0.0729 | 0.2251 | 0.4515 | 0.0010 | 0.704 |
| 48 | 2.14 | 0.0897 | 0.2795 | 0.5612 | 0.0026 | 0.564 |
| 49 | 2.21 | 0.1132 | 0.3550 | 0.7134 | 0.0016 | 0.446 |
| 50 | 2.31 | 0.0908 | 0.2855 | 0.5740 | 0.0012 | 0.555 |
| 51 | 2.31 | 0.0747 | 0.2353 | 0.4732 | 0.0015 | 0.672 |
| 52 | 2.35 | 0.0841 | 0.2621 | 0.5269 | 0.0006 | 0.606 |
| 53 | 2.42 | 0.0794 | 0.2491 | 0.5009 | 0.0019 | 0.634 |
| 54 | 2.44 | 0.0756 | 0.2376 | 0.4781 | 0.0016 | 0.665 |
| 55 | 2.51 | 0.0948 | 0.2937 | 0.5897 | 0.0013 | 0.540 |
| 56 | 2.53 | 0.0858 | 0.2678 | 0.5384 | 0.0009 | 0.592 |
| 57 | 2.88 | 0.1497 | 0.4587 | 0.9203 | 0.0012 | 0.346 |
| 58 | 3.05 | 0.1715 | 0.5191 | 1.0398 | 0.0009 | 0.306 |
| 59 | 3.11 | 0.1991 | 0.5893 | 1.1774 | 0.0035 | 0.268 |
| 60 | 3.20 | 0.1928 | 0.5705 | 1.1397 | 0.0033 | 0.277 |
| 61 | 3.23 | 0.1494 | 0.4518 | 0.9051 | 0.0024 | 0.350 |
| 62 | 3.28 | 0.1600 | 0.4813 | 0.9634 | 0.0028 | 0.329 |
| 63 | 3.30 | 0.1713 | 0.5072 | 1.0134 | 0.0039 | 0.311 |
| 64 | 3.39 | 0.1350 | 0.4015 | 0.8027 | 0.0043 | 0.392 |
| 65 | 3.41 | 0.1420 | 0.4230 | 0.8457 | 0.0050 | 0.372 |
| 66 | 3.51 | 0.1302 | 0.3917 | 0.7841 | 0.0033 | 0.403 |
| 67 | 3.57 | 0.1166 | 0.3545 | 0.7103 | 0.0028 | 0.445 |
| 68 | 3.61 | 0.1432 | 0.4247 | 0.8490 | 0.0024 | 0.373 |
| 69 | 3.63 | 0.1130 | 0.3378 | 0.6759 | 0.0025 | 0.468 |
| 70 | 3.75 | 0.1081 | 0.3267 | 0.6542 | 0.0023 | 0.484 |
| 71 | 3.76 | 0.1157 | 0.3406 | 0.6804 | 0.0020 | 0.465 |
| 72 | 3.80 | 0.1424 | 0.4236 | 0.8470 | 0.0015 | 0.374 |
| 73 | 3.85 | 0.1279 | 0.3771 | 0.7533 | 0.0011 | 0.421 |
| 74 | 3.90 | 0.0820 | 0.2435 | 0.4871 | 0.0012 | 0.650 |
| 75 | 3.91 | 0.1607 | 0.4774 | 0.9543 | 0.0008 | 0.333 |
| 76 | 3.93 | 0.0393 | 0.1268 | 0.2563 | 0.0010 | 1.25 |
| 77 | 3.97 | 0.1336 | 0.3917 | 0.7825 | 0.0004 | 0.406 |
| 78 | 3.98 | 0.0559 | 0.1749 | 0.3525 | 0.0006 | 0.907 |
| 79 | 3.99 | 0.1133 | 0.3354 | 0.6708 | 0.0003 | 0.474 |
| 80 | 4.00 | 0.0462 | 0.1472 | 0.2974 | 0.0005 | 1.08 |
| 81 | 4.04 | 0.0399 | 0.1311 | 0.2659 | 0.0004 | 1.21 |
| 82 | 4.04 | 0.0403 | 0.1301 | 0.2634 | 0.0006 | 1.22 |
| 83 | 4.07 | 0.0638 | 0.1965 | 0.3951 | 0.0009 | 0.806 |
| 84 | 4.07 | 0.0488 | 0.1532 | 0.3090 | 0.0007 | 1.03 |
| 85 | 4.08 | 0.0715 | 0.2176 | 0.4371 | 0.0010 | 0.728 |
| 86 | 4.10 | 0.0405 | 0.1288 | 0.2603 | 0.0016 | 1.22 |
| 87 | 4.13 | 0.0630 | 0.1952 | 0.3929 | 0.0015 | 0.809 |
| 88 | 4.16 | 0.0638 | 0.1967 | 0.3955 | 0.0019 | 0.802 |
| 89 | 4.17 | 0.0864 | 0.2613 | 0.5240 | 0.0019 | 0.605 |
| 90 | 4.21 | 0.0622 | 0.1882 | 0.3777 | 0.0021 | 0.836 |
| 91 | 4.42 | 0.0654 | 0.1874 | 0.3733 | 0.0045 | 0.829 |
| 92 | 4.49 | 0.0642 | 0.1848 | 0.3683 | 0.0067 | 0.831 |
| 93 | 4.56 | 0.0667 | 0.1904 | 0.3792 | 0.0057 | 0.812 |
| 94 | 4.64 | 0.0613 | 0.1767 | 0.3523 | 0.0126 | 0.841 |
| 95 | 4.69 | 0.0559 | 0.1610 | 0.3210 | 0.0133 | 0.913 |
| 96 | 4.73 | 0.0507 | 0.1467 | 0.2927 | 0.0131 | 0.996 |
| 97 | 4.78 | 0.0557 | 0.1610 | 0.3212 | 0.0136 | 0.911 |
| 98 | 4.79 | 0.0635 | 0.1804 | 0.3591 | 0.0109 | 0.832 |
| 99 | 4.81 | 0.0769 | 0.2188 | 0.4357 | 0.0112 | 0.692 |
| 100 | 4.84 | 0.0920 | 0.2596 | 0.5163 | 0.0112 | 0.588 |
| 101 | 4.85 | 0.0800 | 0.2276 | 0.4530 | 0.0092 | 0.672 |
| 102 | 4.87 | 0.0590 | 0.1705 | 0.3401 | 0.0090 | 0.887 |
| 103 | 5.10 | 0.0448 | 0.1283 | 0.2557 | 0.0004 | 1.24 |
| 104 | 5.11 | 0.0325 | 0.0932 | 0.1858 | 0.0003 | 1.70 |
| 105 | 5.12 | 0.0289 | 0.0868 | 0.1740 | 0.0012 | 1.81 |
| 106 | 5.12 | 0.0284 | 0.0868 | 0.1744 | 0.0014 | 1.80 |
| 107 | 5.14 | 0.0599 | 0.1868 | 0.3763 | 0.0010 | 0.848 |
| 108 | 5.15 | 0.0395 | 0.1244 | 0.2508 | 0.0000 | 1.28 |
| 109 | 5.17 | 0.0285 | 0.0816 | 0.1625 | 0.0002 | 1.95 |
| 110 | 5.17 | 0.0262 | 0.0756 | 0.1508 | 0.0002 | 2.10 |
| 111 | 5.20 | 0.0490 | 0.1582 | 0.3199 | 0.0025 | 0.991 |
| 112 | 5.22 | 0.0296 | 0.0855 | 0.1705 | 0.0004 | 1.85 |
| 113 | 5.23 | 0.0299 | 0.1005 | 0.2042 | 0.0024 | 1.55 |
| 114 | 5.26 | 0.0358 | 0.1149 | 0.2323 | 0.0170 | 1.21 |
| 115 | 5.27 | 0.0513 | 0.1620 | 0.3267 | 0.0042 | 0.958 |
| 116 | 5.28 | 0.0351 | 0.1131 | 0.2286 | 0.0139 | 1.25 |
| 117 | 5.35 | 0.0357 | 0.1191 | 0.2418 | 0.0148 | 1.19 |
| 118 | 5.40 | 0.0608 | 0.1865 | 0.3749 | 0.0196 | 0.772 |
| 119 | 5.43 | 0.0411 | 0.1340 | 0.2713 | 0.0177 | 1.05 |
| 120 | 5.45 | 0.0440 | 0.1419 | 0.2870 | 0.0164 | 1.01 |
| 121 | 6.61 | 0.0346 | 0.0976 | 0.1941 | 0.0330 | 1.22 |
| 122 | 6.63 | 0.0412 | 0.1163 | 0.2314 | 0.0406 | 1.01 |
| 123 | 6.67 | 0.0389 | 0.1104 | 0.2198 | 0.0390 | 1.07 |
| 124 | 6.71 | 0.0422 | 0.1205 | 0.2401 | 0.0210 | 1.12 |
| 125 | 6.72 | 0.0380 | 0.1083 | 0.2158 | 0.0261 | 1.18 |
| 126 | 6.75 | 0.0474 | 0.1323 | 0.2628 | 0.0174 | 1.06 |
| 127 | 6.76 | 0.0375 | 0.1095 | 0.2188 | 0.0097 | 1.34 |
| 128 | 6.78 | 0.0364 | 0.1081 | 0.2165 | 0.0125 | 1.32 |
| 129 | 6.79 | 0.0389 | 0.1143 | 0.2285 | 0.0124 | 1.26 |
| 130 | 6.82 | 0.0366 | 0.1081 | 0.2162 | 0.0126 | 1.32 |
| 131 | 6.83 | 0.0385 | 0.1135 | 0.2271 | 0.0344 | 1.08 |
| 132 | 6.88 | 0.0424 | 0.1228 | 0.2452 | 0.0161 | 1.15 |
| 133 | 6.91 | 0.0397 | 0.1144 | 0.2281 | 0.0079 | 1.30 |
| 134 | 7.04 | 0.0409 | 0.1192 | 0.2381 | 0.0113 | 1.22 |
| 135 | 7.05 | 0.0396 | 0.1164 | 0.2329 | 0.0126 | 1.23 |
| 136 | 7.28 | 0.0478 | 0.1399 | 0.2797 | 0.0075 | 1.08 |
| 137 | 7.32 | 0.0514 | 0.1504 | 0.3005 | 0.0068 | 1.01 |
| 138 | 7.43 | 0.0556 | 0.1605 | 0.3204 | 0.0027 | 0.975 |
| 139 | 7.56 | 0.0437 | 0.1269 | 0.2532 | 0.0008 | 1.25 |
| 140 | 7.56 | 0.0404 | 0.1201 | 0.2404 | 0.0012 | 1.31 |
| 141 | 7.57 | 0.0380 | 0.1097 | 0.2187 | 0.0011 | 1.44 |
| 142 | 7.57 | 0.0353 | 0.1032 | 0.2063 | 0.0007 | 1.53 |
| 143 | 7.60 | 0.0313 | 0.0927 | 0.1855 | 0.0009 | 1.70 |
| 144 | 7.62 | 0.0416 | 0.1238 | 0.2478 | 0.0012 | 1.27 |
| 145 | 7.65 | 0.0369 | 0.1053 | 0.2098 | 0.0063 | 1.43 |
| 146 | 7.65 | 0.0449 | 0.1281 | 0.2551 | 0.0061 | 1.19 |
| 147 | 7.68 | 0.0461 | 0.1311 | 0.2610 | 0.0056 | 1.16 |
| 148 | 7.69 | 0.0495 | 0.1396 | 0.2777 | 0.0061 | 1.09 |
| 149 | 7.72 | 0.0419 | 0.1206 | 0.2405 | 0.0055 | 1.26 |
| 150 | 7.74 | 0.0414 | 0.1185 | 0.2362 | 0.0068 | 1.27 |
| 151 | 7.95 | 0.0391 | 0.1123 | 0.2239 | 0.0251 | 1.16 |
| 152 | 8.00 | 0.0309 | 0.0882 | 0.1756 | 0.0118 | 1.59 |
| 153 | 8.01 | 0.0358 | 0.1021 | 0.2035 | 0.0153 | 1.35 |
| 154 | 8.02 | 0.0277 | 0.0797 | 0.1588 | 0.0059 | 1.86 |
| 155 | 8.02 | 0.0331 | 0.0945 | 0.1882 | 0.0086 | 1.54 |
| 156 | 8.05 | 0.0267 | 0.0766 | 0.1526 | 0.0045 | 1.96 |
| 157 | 8.08 | 0.0278 | 0.0823 | 0.1647 | 0.0029 | 1.87 |
| 158 | 8.09 | 0.0315 | 0.0912 | 0.1820 | 0.0036 | 1.68 |
| 159 | 8.11 | 0.0283 | 0.0818 | 0.1632 | 0.0034 | 1.87 |
| 160 | 8.15 | 0.0402 | 0.1136 | 0.2261 | 0.0101 | 1.29 |
| 161 | 8.17 | 0.0427 | 0.1197 | 0.2379 | 0.0105 | 1.22 |
| 162 | 8.35 | 0.0496 | 0.1353 | 0.2680 | 0.0112 | 1.09 |
| 163 | 9.20 | 0.0459 | 0.1155 | 0.2265 | 0.0168 | 1.20 |
| 164 | 9.23 | 0.0513 | 0.1276 | 0.2498 | 0.0188 | 1.09 |
| 165 | 9.24 | 0.0381 | 0.0961 | 0.1883 | 0.0187 | 1.39 |
| 166 | 9.26 | 0.0390 | 0.0988 | 0.1937 | 0.0174 | 1.37 |
| 167 | 9.31 | 0.0406 | 0.1010 | 0.1975 | 0.0156 | 1.37 |
| 168 | 9.31 | 0.0491 | 0.1221 | 0.2389 | 0.0127 | 1.18 |
| 169 | 9.32 | 0.0406 | 0.1006 | 0.1967 | 0.0141 | 1.39 |
| 170 | 9.34 | 0.0575 | 0.1433 | 0.2804 | 0.0128 | 1.02 |
| 171 | 9.45 | 0.0674 | 0.1634 | 0.3188 | 0.0120 | 0.907 |
| 172 | 9.46 | 0.0706 | 0.1713 | 0.3341 | 0.0115 | 0.871 |
| 173 | 9.62 | 0.0827 | 0.1998 | 0.3895 | 0.0055 | 0.775 |
| 174 | 9.63 | 0.0880 | 0.2121 | 0.4133 | 0.0051 | 0.733 |
| 175 | 9.70 | 0.0907 | 0.2176 | 0.4239 | 0.0052 | 0.714 |
| 176 | 9.75 | 0.0537 | 0.1320 | 0.2580 | 0.0051 | 1.16 |
| 177 | 9.76 | 0.0578 | 0.1404 | 0.2739 | 0.0058 | 1.09 |
| 178 | 9.96 | 0.0597 | 0.1492 | 0.2919 | 0.0016 | 1.06 |
| 179 | 10.00 | 0.0577 | 0.1422 | 0.2777 | 0.0009 | 1.11 |
| 180 | 10.05 | 0.0638 | 0.1565 | 0.3056 | 0.0000 | 1.02 |

Over the whole mesh at 300 K, with the branches numbered by frequency and the means weighted by heat capacity:

| Branch | Mean THz | Heat capacity (kJ/(m³ K)) | Mean speed (km/s) | Mean width (THz) | Particle conductivity (mW/(m K)) |
| --- | --- | --- | --- | --- | --- |
| 1 | 0.47 | 9.1 | 0.289 | 0.1183 | 2.3 |
| 2 | 0.54 | 9.2 | 0.302 | 0.0648 | 4.8 |
| 3 | 0.63 | 9.2 | 0.391 | 0.1290 | 2.5 |
| 4 | 0.67 | 9.2 | 0.313 | 0.0773 | 2.8 |
| 5 | 0.73 | 9.3 | 0.467 | 0.1251 | 10.1 |
| 6 | 0.76 | 9.3 | 0.352 | 0.1396 | 2.1 |
| 7 | 0.81 | 9.3 | 0.499 | 0.1754 | 1.4 |
| 8 | 0.85 | 9.3 | 0.382 | 0.1554 | 1.0 |
| 9 | 0.88 | 9.3 | 0.322 | 0.1590 | 0.8 |
| 10 | 0.91 | 9.3 | 0.382 | 0.1707 | 0.7 |
| 11 | 0.98 | 9.3 | 0.480 | 0.1391 | 1.4 |
| 12 | 1.02 | 9.3 | 0.487 | 0.1786 | 1.1 |
| 13 | 1.05 | 9.3 | 0.478 | 0.1841 | 0.9 |
| 14 | 1.09 | 9.3 | 0.528 | 0.1710 | 1.4 |
| 15 | 1.13 | 9.3 | 0.393 | 0.1997 | 0.6 |
| 16 | 1.17 | 9.3 | 0.452 | 0.1657 | 1.2 |
| 17 | 1.21 | 9.3 | 0.509 | 0.2159 | 1.0 |
| 18 | 1.25 | 9.3 | 0.573 | 0.1949 | 1.4 |
| 19 | 1.29 | 9.3 | 0.649 | 0.2369 | 1.2 |
| 20 | 1.33 | 9.3 | 0.614 | 0.2263 | 1.3 |
| 21 | 1.38 | 9.3 | 0.654 | 0.2484 | 1.3 |
| 22 | 1.41 | 9.3 | 0.598 | 0.2560 | 1.2 |
| 23 | 1.45 | 9.3 | 0.669 | 0.2255 | 1.5 |
| 24 | 1.49 | 9.3 | 0.817 | 0.2712 | 2.1 |
| 25 | 1.53 | 9.3 | 0.866 | 0.2689 | 1.9 |
| 26 | 1.57 | 9.3 | 0.762 | 0.2668 | 1.6 |
| 27 | 1.61 | 9.3 | 0.893 | 0.2700 | 2.6 |
| 28 | 1.64 | 9.3 | 0.829 | 0.3135 | 1.5 |
| 29 | 1.66 | 9.3 | 0.655 | 0.2912 | 1.1 |
| 30 | 1.70 | 9.3 | 0.765 | 0.2741 | 1.4 |
| 31 | 1.73 | 9.3 | 0.725 | 0.2919 | 1.3 |
| 32 | 1.75 | 9.3 | 0.733 | 0.2960 | 1.4 |
| 33 | 1.79 | 9.3 | 0.686 | 0.3109 | 1.3 |
| 34 | 1.82 | 9.3 | 0.727 | 0.3496 | 1.3 |
| 35 | 1.84 | 9.3 | 0.579 | 0.2988 | 0.8 |
| 36 | 1.87 | 9.3 | 0.596 | 0.2843 | 1.0 |
| 37 | 1.90 | 9.3 | 0.553 | 0.3190 | 0.7 |
| 38 | 1.93 | 9.3 | 0.573 | 0.3019 | 0.8 |
| 39 | 1.97 | 9.3 | 0.578 | 0.3318 | 0.7 |
| 40 | 2.01 | 9.3 | 0.474 | 0.3160 | 0.5 |
| 41 | 2.05 | 9.3 | 0.556 | 0.3135 | 0.8 |
| 42 | 2.09 | 9.2 | 0.364 | 0.3092 | 0.3 |
| 43 | 2.12 | 9.2 | 0.360 | 0.3098 | 0.3 |
| 44 | 2.14 | 9.2 | 0.351 | 0.3344 | 0.3 |
| 45 | 2.17 | 9.2 | 0.303 | 0.3198 | 0.2 |
| 46 | 2.21 | 9.2 | 0.397 | 0.3313 | 0.4 |
| 47 | 2.24 | 9.2 | 0.333 | 0.3279 | 0.2 |
| 48 | 2.30 | 9.2 | 0.421 | 0.2941 | 0.4 |
| 49 | 2.34 | 9.2 | 0.264 | 0.3117 | 0.2 |
| 50 | 2.38 | 9.2 | 0.486 | 0.2835 | 0.8 |
| 51 | 2.41 | 9.2 | 0.628 | 0.3211 | 1.4 |
| 52 | 2.44 | 9.2 | 0.686 | 0.2837 | 2.1 |
| 53 | 2.47 | 9.2 | 0.545 | 0.3222 | 1.1 |
| 54 | 2.50 | 9.2 | 0.422 | 0.3450 | 0.6 |
| 55 | 2.57 | 9.2 | 0.631 | 0.3273 | 1.2 |
| 56 | 2.61 | 9.2 | 0.536 | 0.3366 | 0.7 |
| 57 | 2.70 | 9.2 | 0.387 | 0.3696 | 0.6 |
| 58 | 2.76 | 9.2 | 0.420 | 0.3963 | 0.3 |
| 59 | 2.86 | 9.2 | 0.565 | 0.4111 | 0.6 |
| 60 | 2.89 | 9.2 | 0.624 | 0.4119 | 0.8 |
| 61 | 2.95 | 9.2 | 0.875 | 0.4167 | 1.5 |
| 62 | 2.99 | 9.2 | 0.907 | 0.4021 | 1.9 |
| 63 | 3.02 | 9.2 | 0.877 | 0.3960 | 1.5 |
| 64 | 3.05 | 9.1 | 0.908 | 0.3669 | 1.7 |
| 65 | 3.09 | 9.1 | 1.015 | 0.3879 | 1.8 |
| 66 | 3.12 | 9.1 | 1.043 | 0.3655 | 2.1 |
| 67 | 3.16 | 9.1 | 1.003 | 0.3530 | 2.3 |
| 68 | 3.19 | 9.1 | 1.000 | 0.3558 | 2.0 |
| 69 | 3.22 | 9.1 | 0.880 | 0.3561 | 1.6 |
| 70 | 3.26 | 9.1 | 0.991 | 0.3201 | 2.5 |
| 71 | 3.30 | 9.1 | 0.970 | 0.3664 | 2.2 |
| 72 | 3.33 | 9.1 | 0.817 | 0.3718 | 1.5 |
| 73 | 3.42 | 9.1 | 0.917 | 0.3317 | 1.9 |
| 74 | 3.46 | 9.1 | 0.802 | 0.3263 | 1.4 |
| 75 | 3.48 | 9.1 | 0.907 | 0.3097 | 1.9 |
| 76 | 3.51 | 9.1 | 0.825 | 0.3249 | 1.8 |
| 77 | 3.55 | 9.1 | 0.788 | 0.3183 | 1.4 |
| 78 | 3.58 | 9.1 | 0.824 | 0.3113 | 1.3 |
| 79 | 4.07 | 9.0 | 1.051 | 0.1475 | 8.3 |
| 80 | 4.10 | 9.0 | 1.029 | 0.1616 | 6.8 |
| 81 | 4.12 | 9.0 | 1.018 | 0.1602 | 6.2 |
| 82 | 4.14 | 9.0 | 1.043 | 0.1502 | 7.2 |
| 83 | 4.17 | 9.0 | 1.054 | 0.1604 | 6.7 |
| 84 | 4.19 | 9.0 | 0.989 | 0.1642 | 6.2 |
| 85 | 4.37 | 9.0 | 0.612 | 0.1847 | 2.1 |
| 86 | 4.40 | 9.0 | 0.515 | 0.1993 | 0.9 |
| 87 | 4.43 | 9.0 | 0.490 | 0.1923 | 0.8 |
| 88 | 4.44 | 9.0 | 0.511 | 0.1964 | 0.9 |
| 89 | 4.47 | 8.9 | 0.435 | 0.2049 | 0.7 |
| 90 | 4.50 | 8.9 | 0.379 | 0.1936 | 0.5 |
| 91 | 4.57 | 8.9 | 0.314 | 0.1915 | 0.4 |
| 92 | 4.60 | 8.9 | 0.326 | 0.1895 | 0.4 |
| 93 | 4.63 | 8.9 | 0.190 | 0.1841 | 0.1 |
| 94 | 4.65 | 8.9 | 0.227 | 0.1842 | 0.2 |
| 95 | 4.68 | 8.9 | 0.248 | 0.1876 | 0.2 |
| 96 | 4.70 | 8.9 | 0.258 | 0.1935 | 0.2 |
| 97 | 4.73 | 8.9 | 0.358 | 0.1998 | 0.4 |
| 98 | 4.75 | 8.9 | 0.325 | 0.1888 | 0.4 |
| 99 | 4.77 | 8.9 | 0.335 | 0.1884 | 0.5 |
| 100 | 4.78 | 8.9 | 0.330 | 0.1840 | 0.5 |
| 101 | 4.80 | 8.9 | 0.341 | 0.1853 | 0.5 |
| 102 | 4.82 | 8.9 | 0.359 | 0.1734 | 0.6 |
| 103 | 4.87 | 8.9 | 0.465 | 0.1555 | 1.2 |
| 104 | 4.88 | 8.9 | 0.375 | 0.1555 | 0.8 |
| 105 | 4.91 | 8.9 | 0.385 | 0.1496 | 0.8 |
| 106 | 4.93 | 8.9 | 0.319 | 0.1581 | 0.5 |
| 107 | 4.94 | 8.9 | 0.295 | 0.1589 | 0.5 |
| 108 | 4.96 | 8.9 | 0.297 | 0.1644 | 0.4 |
| 109 | 5.47 | 8.8 | 0.736 | 0.1068 | 3.4 |
| 110 | 5.49 | 8.8 | 0.741 | 0.1071 | 3.5 |
| 111 | 5.51 | 8.8 | 0.773 | 0.1501 | 2.8 |
| 112 | 5.54 | 8.7 | 0.760 | 0.1338 | 2.9 |
| 113 | 5.55 | 8.7 | 0.750 | 0.1138 | 3.4 |
| 114 | 5.58 | 8.7 | 0.752 | 0.1279 | 3.0 |
| 115 | 5.60 | 8.7 | 0.757 | 0.1306 | 3.0 |
| 116 | 5.62 | 8.7 | 0.773 | 0.1342 | 3.1 |
| 117 | 5.65 | 8.7 | 0.774 | 0.1351 | 3.0 |
| 118 | 5.68 | 8.7 | 0.762 | 0.1577 | 2.5 |
| 119 | 5.71 | 8.7 | 0.797 | 0.1529 | 2.6 |
| 120 | 5.74 | 8.7 | 0.788 | 0.1512 | 2.6 |
| 121 | 6.45 | 8.5 | 0.811 | 0.1213 | 3.5 |
| 122 | 6.46 | 8.5 | 0.802 | 0.1261 | 3.5 |
| 123 | 6.49 | 8.5 | 0.711 | 0.1279 | 2.8 |
| 124 | 6.50 | 8.5 | 0.716 | 0.1275 | 2.9 |
| 125 | 6.52 | 8.5 | 0.750 | 0.1320 | 3.0 |
| 126 | 6.54 | 8.5 | 0.683 | 0.1385 | 2.6 |
| 127 | 6.58 | 8.5 | 0.598 | 0.1296 | 2.3 |
| 128 | 6.60 | 8.5 | 0.592 | 0.1364 | 2.2 |
| 129 | 6.63 | 8.5 | 0.603 | 0.1338 | 2.2 |
| 130 | 6.65 | 8.5 | 0.603 | 0.1406 | 2.2 |
| 131 | 6.69 | 8.5 | 0.590 | 0.1375 | 2.0 |
| 132 | 6.73 | 8.5 | 0.654 | 0.1371 | 2.2 |
| 133 | 7.06 | 8.4 | 0.727 | 0.1162 | 2.9 |
| 134 | 7.10 | 8.4 | 0.762 | 0.1219 | 3.0 |
| 135 | 7.13 | 8.4 | 0.810 | 0.1249 | 3.2 |
| 136 | 7.16 | 8.4 | 0.909 | 0.1294 | 3.5 |
| 137 | 7.19 | 8.4 | 0.980 | 0.1321 | 4.0 |
| 138 | 7.22 | 8.4 | 0.985 | 0.1377 | 3.9 |
| 139 | 7.64 | 8.3 | 0.501 | 0.1080 | 1.6 |
| 140 | 7.67 | 8.2 | 0.569 | 0.1182 | 1.7 |
| 141 | 7.69 | 8.2 | 0.558 | 0.1166 | 1.7 |
| 142 | 7.72 | 8.2 | 0.594 | 0.1194 | 1.9 |
| 143 | 7.74 | 8.2 | 0.559 | 0.1199 | 1.6 |
| 144 | 7.76 | 8.2 | 0.504 | 0.1254 | 1.2 |
| 145 | 8.01 | 8.2 | 0.773 | 0.1162 | 3.4 |
| 146 | 8.03 | 8.1 | 0.762 | 0.1224 | 3.2 |
| 147 | 8.05 | 8.1 | 0.713 | 0.1181 | 3.2 |
| 148 | 8.06 | 8.1 | 0.693 | 0.1229 | 3.0 |
| 149 | 8.08 | 8.1 | 0.748 | 0.1154 | 3.3 |
| 150 | 8.10 | 8.1 | 0.777 | 0.1193 | 3.3 |
| 151 | 8.15 | 8.1 | 0.746 | 0.1191 | 3.2 |
| 152 | 8.17 | 8.1 | 0.811 | 0.1204 | 3.6 |
| 153 | 8.20 | 8.1 | 0.801 | 0.1252 | 3.4 |
| 154 | 8.22 | 8.1 | 0.812 | 0.1253 | 3.4 |
| 155 | 8.24 | 8.1 | 0.754 | 0.1222 | 3.2 |
| 156 | 8.26 | 8.1 | 0.920 | 0.1228 | 4.1 |
| 157 | 8.41 | 8.0 | 0.918 | 0.0909 | 6.1 |
| 158 | 8.45 | 8.0 | 0.937 | 0.0922 | 5.9 |
| 159 | 8.48 | 8.0 | 0.929 | 0.0931 | 6.2 |
| 160 | 8.52 | 8.0 | 0.928 | 0.0926 | 6.6 |
| 161 | 8.57 | 8.0 | 1.009 | 0.0959 | 7.3 |
| 162 | 8.62 | 8.0 | 1.047 | 0.0971 | 8.4 |
| 163 | 9.06 | 7.9 | 0.538 | 0.1224 | 1.5 |
| 164 | 9.08 | 7.9 | 0.528 | 0.1241 | 1.5 |
| 165 | 9.10 | 7.8 | 0.516 | 0.1249 | 1.4 |
| 166 | 9.12 | 7.8 | 0.515 | 0.1274 | 1.4 |
| 167 | 9.15 | 7.8 | 0.557 | 0.1285 | 1.5 |
| 168 | 9.18 | 7.8 | 0.522 | 0.1313 | 1.3 |
| 169 | 9.23 | 7.8 | 0.515 | 0.1310 | 1.0 |
| 170 | 9.27 | 7.8 | 0.543 | 0.1360 | 1.1 |
| 171 | 9.31 | 7.8 | 0.607 | 0.1359 | 1.4 |
| 172 | 9.35 | 7.8 | 0.580 | 0.1437 | 1.1 |
| 173 | 9.40 | 7.8 | 0.637 | 0.1413 | 1.5 |
| 174 | 9.43 | 7.7 | 0.702 | 0.1399 | 1.8 |
| 175 | 9.51 | 7.7 | 0.747 | 0.1415 | 2.1 |
| 176 | 9.55 | 7.7 | 0.737 | 0.1399 | 2.0 |
| 177 | 9.60 | 7.7 | 0.773 | 0.1341 | 2.2 |
| 178 | 9.63 | 7.7 | 0.766 | 0.1356 | 2.1 |
| 179 | 9.68 | 7.7 | 0.737 | 0.1416 | 2.0 |
| 180 | 9.71 | 7.7 | 0.732 | 0.1522 | 1.8 |

The heat capacity comes to 1.58 MJ/(m³ K), and the last column to 0.374 W/(m K). The mean mode moves at 0.64 km/s and has a width of 0.21 THz, against a mean spacing between branches of 10.03/180 = 0.056 THz. Weighted by the particle conductivity, the median speed is 1.32 km/s, the median lifetime 1.3 ps and the median mean free path 1.6 nm.

#### The conductivity

Conductivities are in W/(m K). x, y and z are the Cartesian axes in which the conventional cell's unit vectors are a = (−1.000, 0.001, −0.003), b = (0.000, 1.000, 0.000), c = (−0.086, 0.000, −0.996).

| T (K) | xx | yy | zz | yz | xz | xy | Mean as particles | Mean between branches | Mean in total | Width ÷ frequency, capped at 100%, mean by heat capacity |
| --- | --- | --- | --- | --- | --- | --- | --- | --- | --- | --- |
| 50 | 1.808 | 0.417 | 0.443 | −0.001 | 0.049 | −0.003 | 0.687 | 0.202 | 0.889 | 2.1% |
| 100 | 2.332 | 0.340 | 0.327 | 0.000 | 0.018 | −0.002 | 0.662 | 0.338 | 1.000 | 3.3% |
| 150 | 2.281 | 0.311 | 0.304 | 0.000 | 0.006 | −0.002 | 0.587 | 0.378 | 0.965 | 4.4% |
| 200 | 2.081 | 0.289 | 0.288 | 0.000 | 0.000 | −0.002 | 0.503 | 0.383 | 0.886 | 5.6% |
| 300 | 1.700 | 0.259 | 0.263 | 0.000 | −0.004 | −0.001 | 0.374 | 0.366 | 0.741 | 8.1% |
| 400 | 1.427 | 0.241 | 0.246 | 0.000 | −0.005 | −0.001 | 0.294 | 0.344 | 0.638 | 10.6% |
| 500 | 1.233 | 0.229 | 0.236 | 0.000 | −0.005 | −0.001 | 0.240 | 0.326 | 0.566 | 13.1% |
| 600 | 1.090 | 0.222 | 0.229 | 0.000 | −0.005 | −0.001 | 0.203 | 0.311 | 0.514 | 15.6% |
| 750 | 0.937 | 0.216 | 0.223 | 0.000 | −0.005 | −0.001 | 0.164 | 0.295 | 0.459 | 19.4% |
| 900 | 0.829 | 0.214 | 0.220 | 0.000 | −0.005 | −0.001 | 0.138 | 0.283 | 0.421 | 23.2% |

At 300 K the principal values are 0.259, 0.263 and 1.70, and the terms between branches give 49% of the mean. From 300 to 600 K the mean goes as T to the power −0.53, where particles with a classical heat capacity would give −1. The value at 50 K hangs on few modes, and is the least sure.

With the heat capacity C, the mean conductivity gives the diffusivity κ/C, which sets how fast a change of temperature spreads, and the effusivity √(κC), which sets how much heat a surface takes up.

| T (K) | κ (W/(m K)) | C (MJ/(m³ K)) | Diffusivity (mm²/s) | Effusivity (W √s/(m² K)) |
| --- | --- | --- | --- | --- |
| 100 | 1.000 | 1.10 | 0.906 | 1050 |
| 300 | 0.741 | 1.58 | 0.469 | 1080 |
| 600 | 0.514 | 1.65 | 0.311 | 920 |

#### Which phonons carry it

| Frequency (THz) | Particle conductivity at 300 K (mW/(m K)) |
| --- | --- |
| 0.00 to 0.50 | 21.1 |
| 0.50 to 1.01 | 10.6 |
| 1.01 to 1.51 | 16.7 |
| 1.51 to 2.01 | 18.3 |
| 2.01 to 2.51 | 5.7 |
| 2.51 to 3.02 | 14.7 |
| 3.02 to 3.52 | 20.5 |
| 3.52 to 4.02 | 4.4 |
| 4.02 to 4.52 | 46.8 |
| 4.52 to 5.03 | 8.5 |
| 5.03 to 5.53 | 10.6 |
| 5.53 to 6.03 | 25.3 |
| 6.03 to 6.54 | 17.4 |
| 6.54 to 7.04 | 20.6 |
| 7.04 to 7.54 | 14.0 |
| 7.54 to 8.04 | 18.7 |
| 8.04 to 8.55 | 53.7 |
| 8.55 to 9.05 | 23.4 |
| 9.05 to 9.55 | 16.3 |
| 9.55 to 10.06 | 6.9 |

| Mean free path up to (nm) | Share of the particle conductivity |
| --- | --- |
| 0.24 | 1.2% |
| 0.48 | 6.6% |
| 0.96 | 26.2% |
| 1.9 | 68.3% |
| 3.9 | 92.3% |
| 7.7 | 96.2% |
| 15 | 96.9% |
| 31 | 97.6% |

Walls a distance L apart add a rate of about v/L to each mode. This is the mean conductivity with them, taking the terms between branches as unchanged, beside that of an isotopically pure crystal.

| T (K) | Large crystal | L = 10 nm | L = 30 nm | L = 100 nm | L = 1,000 nm | No isotopes |
| --- | --- | --- | --- | --- | --- | --- |
| 100 | 1.000 | 0.784 | 0.888 | 0.950 | 0.992 | 1.05 |
| 300 | 0.741 | 0.680 | 0.714 | 0.731 | 0.740 | 0.755 |
| 600 | 0.514 | 0.494 | 0.506 | 0.511 | 0.513 | 0.518 |

#### Convergence

At 300 K, as means over directions in W/(m K):

| Run | Wave vectors | Range of the constants (Å) | As particles | Between branches | Total |
| --- | --- | --- | --- | --- | --- |
| Main | 108 | 6.37 | 0.374 | 0.366 | 0.741 |
| Coarser mesh | 25 | 6.37 | 0.412 | 0.301 | 0.714 |
| Coarser mesh and shorter range | 25 | 5.23 | 0.421 | 0.303 | 0.724 |

The runs' differences give an error bar on the mean at 300 K. Where the finer mesh gives more, what a mesh misses is taken to go as its spacing.

| Source | Arithmetic | Change (W/(m K)) |
| --- | --- | --- |
| Mesh, carried on to an endless one | (0.741 − 0.714)/(∛(108/25) − 1) | 0.043 |
| Range of the constants | 0.724 − 0.714 | 0.010 |

The root of the sum of their squares is 0.044 W/(m K).

A finite mesh misses the longest sound waves, and relaxation times treat collisions that keep the crystal momentum as if they resisted the flow. Both tend to make the value too low, and leaving out four-phonon scattering and defects makes it too high.

### Ordering F2-169

The structure (60 atoms in the primitive cell) is at rest in the potential, and its harmonic constants come from a supercell of 1680 atoms.

#### How anharmonic it is

Six supercells were drawn at each temperature from the harmonic phonons' own distribution of displacements, with zero-point motion and without modes under 0.3 THz. The measure is the rms of the force that the harmonic constants miss, over the rms of the whole force. The test's supercell is smaller than the phonons', and has harmonic constants of its own. Perturbation theory is taken here to be rough where that passes 0.4.

| T (K) | All atoms | Cl | Tl | Rb | V | K |
| --- | --- | --- | --- | --- | --- | --- |
| 100 | 0.191 | 0.191 | 0.401 | 0.247 | 0.177 | 0.322 |
| 300 | 0.321 | 0.314 | 0.582 | 0.462 | 0.252 | 0.585 |
| 600 | 0.562 | 0.538 | 0.853 | 0.596 | 0.349 | 0.874 |

#### Third-order force constants

Each atom of the primitive cell was moved by ±0.03 Å along each axis, together with each atom within 6.34 Å of it, in a supercell of 240 atoms. That took 97,488 supercells. From the force F on a third atom, Φ = −[F(+,+) − F(+,−) − F(−,+) + F(−,−)]/(4h²), where h is the step. The constants were kept for the 67,056 ordered sets of three atoms, the first in the primitive cell, that all lie within that range of one another. They should not depend on the order of the three, and averaging over the orders changed them by 2.53%. They should also sum to zero over any one atom, since moving the whole crystal costs nothing. The cut-off breaks that rule slightly, and restoring it changed them by 0.94%.

#### Widths

A mode decays into two others, or merges with one, at a rate given by the golden rule, and its width is that rate over 2π. The sum runs over a mesh of 108 wave vectors, of which 56 are distinct, with tetrahedra for the conservation of energy. Natural isotopes add a width that doesn't depend on temperature. Widths here are full widths in THz, and a lifetime is τ = 1/(2π × width). These are the optical modes at Γ. The rule fails for a mode that is wider than its frequency, and overstates the isotopes' width in a flat branch. No separate long-range electric term is added to the phonons, so the splitting of longitudinal from transverse optical modes is missing at Γ and rough near it.

| Mode | THz | Width at 100 K | 300 K | 600 K | From isotopes | Lifetime at 300 K (ps) |
| --- | --- | --- | --- | --- | --- | --- |
| 4 | 0.34 | 0.0205 | 0.0628 | 0.1258 | 0.0000 | 2.54 |
| 5 | 0.36 | 0.0132 | 0.0407 | 0.0817 | 0.0000 | 3.91 |
| 6 | 0.44 | 0.0142 | 0.0444 | 0.0891 | 0.0000 | 3.59 |
| 7 | 0.49 | 0.0141 | 0.0439 | 0.0881 | 0.0000 | 3.63 |
| 8 | 0.52 | 0.0638 | 0.2015 | 0.4051 | 0.0000 | 0.790 |
| 9 | 0.58 | 0.0374 | 0.1156 | 0.2319 | 0.0000 | 1.38 |
| 10 | 0.60 | 0.0741 | 0.2260 | 0.4528 | 0.0000 | 0.704 |
| 11 | 0.67 | 0.0685 | 0.2103 | 0.4215 | 0.0000 | 0.757 |
| 12 | 0.71 | 0.0373 | 0.1156 | 0.2319 | 0.0000 | 1.38 |
| 13 | 0.74 | 0.0636 | 0.1951 | 0.3910 | 0.0000 | 0.816 |
| 14 | 0.76 | 0.0589 | 0.1807 | 0.3622 | 0.0000 | 0.881 |
| 15 | 0.77 | 0.0379 | 0.1197 | 0.2407 | 0.0000 | 1.33 |
| 16 | 0.83 | 0.0426 | 0.1319 | 0.2646 | 0.0000 | 1.21 |
| 17 | 0.86 | 0.0604 | 0.1866 | 0.3743 | 0.0000 | 0.853 |
| 18 | 0.91 | 0.0426 | 0.1319 | 0.2647 | 0.0000 | 1.21 |
| 19 | 0.92 | 0.0473 | 0.1472 | 0.2955 | 0.0000 | 1.08 |
| 20 | 0.93 | 0.0381 | 0.1192 | 0.2395 | 0.0001 | 1.33 |
| 21 | 0.98 | 0.1573 | 0.4811 | 0.9641 | 0.0000 | 0.331 |
| 22 | 1.02 | 0.1197 | 0.3716 | 0.7458 | 0.0000 | 0.428 |
| 23 | 1.04 | 0.0817 | 0.2581 | 0.5188 | 0.0001 | 0.617 |
| 24 | 1.06 | 0.1017 | 0.3158 | 0.6339 | 0.0000 | 0.504 |
| 25 | 1.12 | 0.0838 | 0.2638 | 0.5302 | 0.0001 | 0.603 |
| 26 | 1.14 | 0.0566 | 0.1756 | 0.3524 | 0.0001 | 0.906 |
| 27 | 1.20 | 0.0704 | 0.2170 | 0.4352 | 0.0001 | 0.733 |
| 28 | 1.23 | 0.1407 | 0.4368 | 0.8766 | 0.0001 | 0.364 |
| 29 | 1.25 | 0.1106 | 0.3399 | 0.6814 | 0.0001 | 0.468 |
| 30 | 1.30 | 0.0819 | 0.2538 | 0.5093 | 0.0002 | 0.627 |
| 31 | 1.32 | 0.1067 | 0.3281 | 0.6578 | 0.0001 | 0.485 |
| 32 | 1.39 | 0.0595 | 0.1861 | 0.3739 | 0.0003 | 0.854 |
| 33 | 1.40 | 0.1171 | 0.3584 | 0.7184 | 0.0003 | 0.444 |
| 34 | 1.47 | 0.1160 | 0.3565 | 0.7149 | 0.0003 | 0.446 |
| 35 | 1.51 | 0.1121 | 0.3429 | 0.6873 | 0.0002 | 0.464 |
| 36 | 1.56 | 0.0817 | 0.2526 | 0.5068 | 0.0003 | 0.629 |
| 37 | 1.64 | 0.1713 | 0.5224 | 1.0466 | 0.0004 | 0.304 |
| 38 | 1.79 | 0.0867 | 0.2786 | 0.5611 | 0.0007 | 0.570 |
| 39 | 1.82 | 0.0967 | 0.3098 | 0.6237 | 0.0010 | 0.512 |
| 40 | 1.87 | 0.0606 | 0.1909 | 0.3839 | 0.0003 | 0.832 |
| 41 | 1.88 | 0.1141 | 0.3508 | 0.7035 | 0.0005 | 0.453 |
| 42 | 1.94 | 0.0988 | 0.3155 | 0.6351 | 0.0007 | 0.503 |
| 43 | 1.96 | 0.0985 | 0.3009 | 0.6031 | 0.0005 | 0.528 |
| 44 | 2.00 | 0.0862 | 0.2763 | 0.5564 | 0.0006 | 0.575 |
| 45 | 2.10 | 0.0956 | 0.2939 | 0.5893 | 0.0006 | 0.541 |
| 46 | 2.17 | 0.0884 | 0.2805 | 0.5644 | 0.0007 | 0.566 |
| 47 | 2.24 | 0.0648 | 0.2029 | 0.4077 | 0.0007 | 0.782 |
| 48 | 2.32 | 0.0949 | 0.2935 | 0.5891 | 0.0007 | 0.541 |
| 49 | 2.37 | 0.1088 | 0.3431 | 0.6900 | 0.0009 | 0.463 |
| 50 | 2.39 | 0.1438 | 0.4581 | 0.9222 | 0.0014 | 0.346 |
| 51 | 2.45 | 0.0816 | 0.2562 | 0.5150 | 0.0008 | 0.619 |
| 52 | 2.47 | 0.1128 | 0.3575 | 0.7193 | 0.0012 | 0.444 |
| 53 | 2.53 | 0.1023 | 0.3196 | 0.6425 | 0.0009 | 0.496 |
| 54 | 2.56 | 0.0985 | 0.3091 | 0.6216 | 0.0012 | 0.513 |
| 55 | 2.64 | 0.0900 | 0.2800 | 0.5626 | 0.0007 | 0.567 |
| 56 | 2.72 | 0.0985 | 0.3094 | 0.6222 | 0.0011 | 0.512 |
| 57 | 3.05 | 0.1191 | 0.3653 | 0.7326 | 0.0019 | 0.434 |
| 58 | 3.19 | 0.1483 | 0.4499 | 0.9014 | 0.0034 | 0.351 |
| 59 | 3.29 | 0.1323 | 0.3953 | 0.7905 | 0.0032 | 0.399 |
| 60 | 3.33 | 0.1395 | 0.4159 | 0.8317 | 0.0036 | 0.379 |
| 61 | 3.35 | 0.1168 | 0.3496 | 0.6995 | 0.0039 | 0.450 |
| 62 | 3.46 | 0.1229 | 0.3673 | 0.7346 | 0.0043 | 0.428 |
| 63 | 3.51 | 0.1296 | 0.3894 | 0.7793 | 0.0047 | 0.404 |
| 64 | 3.54 | 0.1461 | 0.4371 | 0.8745 | 0.0027 | 0.362 |
| 65 | 3.57 | 0.1265 | 0.3804 | 0.7616 | 0.0025 | 0.416 |
| 66 | 3.62 | 0.1130 | 0.3399 | 0.6805 | 0.0026 | 0.465 |
| 67 | 3.63 | 0.1287 | 0.3847 | 0.7696 | 0.0031 | 0.410 |
| 68 | 3.71 | 0.1371 | 0.4049 | 0.8089 | 0.0023 | 0.391 |
| 69 | 3.72 | 0.1182 | 0.3586 | 0.7183 | 0.0022 | 0.441 |
| 70 | 3.81 | 0.1053 | 0.3105 | 0.6205 | 0.0021 | 0.509 |
| 71 | 3.84 | 0.1385 | 0.4142 | 0.8285 | 0.0014 | 0.383 |
| 72 | 3.90 | 0.0802 | 0.2422 | 0.4854 | 0.0013 | 0.654 |
| 73 | 3.91 | 0.1354 | 0.4004 | 0.8004 | 0.0013 | 0.396 |
| 74 | 3.93 | 0.1243 | 0.3676 | 0.7347 | 0.0012 | 0.432 |
| 75 | 3.95 | 0.0793 | 0.2419 | 0.4855 | 0.0009 | 0.655 |
| 76 | 3.98 | 0.0855 | 0.2611 | 0.5242 | 0.0008 | 0.608 |
| 77 | 3.99 | 0.0613 | 0.1916 | 0.3859 | 0.0008 | 0.827 |
| 78 | 4.00 | 0.0567 | 0.1799 | 0.3631 | 0.0007 | 0.881 |
| 79 | 4.02 | 0.0732 | 0.2245 | 0.4511 | 0.0004 | 0.708 |
| 80 | 4.02 | 0.0593 | 0.1851 | 0.3730 | 0.0005 | 0.857 |
| 81 | 4.05 | 0.0943 | 0.2797 | 0.5596 | 0.0009 | 0.567 |
| 82 | 4.06 | 0.0495 | 0.1583 | 0.3200 | 0.0009 | 0.999 |
| 83 | 4.07 | 0.0501 | 0.1594 | 0.3219 | 0.0008 | 0.994 |
| 84 | 4.08 | 0.0656 | 0.2016 | 0.4052 | 0.0008 | 0.786 |
| 85 | 4.10 | 0.0525 | 0.1638 | 0.3300 | 0.0009 | 0.966 |
| 86 | 4.12 | 0.0971 | 0.2917 | 0.5844 | 0.0012 | 0.543 |
| 87 | 4.14 | 0.0464 | 0.1462 | 0.2949 | 0.0012 | 1.08 |
| 88 | 4.18 | 0.0844 | 0.2553 | 0.5118 | 0.0022 | 0.618 |
| 89 | 4.21 | 0.1079 | 0.3202 | 0.6404 | 0.0025 | 0.493 |
| 90 | 4.25 | 0.0568 | 0.1728 | 0.3471 | 0.0025 | 0.908 |
| 91 | 4.45 | 0.0612 | 0.1757 | 0.3500 | 0.0061 | 0.875 |
| 92 | 4.53 | 0.0846 | 0.2411 | 0.4800 | 0.0065 | 0.643 |
| 93 | 4.59 | 0.0757 | 0.2160 | 0.4302 | 0.0045 | 0.722 |
| 94 | 4.67 | 0.0734 | 0.2102 | 0.4188 | 0.0128 | 0.714 |
| 95 | 4.71 | 0.0633 | 0.1816 | 0.3619 | 0.0176 | 0.799 |
| 96 | 4.74 | 0.0620 | 0.1782 | 0.3553 | 0.0170 | 0.815 |
| 97 | 4.80 | 0.0596 | 0.1720 | 0.3430 | 0.0130 | 0.860 |
| 98 | 4.82 | 0.0532 | 0.1532 | 0.3055 | 0.0136 | 0.954 |
| 99 | 4.83 | 0.0589 | 0.1686 | 0.3359 | 0.0097 | 0.892 |
| 100 | 4.86 | 0.0700 | 0.2001 | 0.3985 | 0.0100 | 0.758 |
| 101 | 4.87 | 0.0851 | 0.2424 | 0.4826 | 0.0137 | 0.621 |
| 102 | 4.89 | 0.1040 | 0.2950 | 0.5872 | 0.0120 | 0.518 |
| 103 | 5.08 | 0.0380 | 0.1101 | 0.2196 | 0.0004 | 1.44 |
| 104 | 5.08 | 0.0223 | 0.0723 | 0.1463 | 0.0023 | 2.13 |
| 105 | 5.09 | 0.0425 | 0.1218 | 0.2427 | 0.0004 | 1.30 |
| 106 | 5.11 | 0.0428 | 0.1223 | 0.2435 | 0.0002 | 1.30 |
| 107 | 5.14 | 0.0443 | 0.1330 | 0.2666 | 0.0003 | 1.19 |
| 108 | 5.15 | 0.0284 | 0.0823 | 0.1642 | 0.0002 | 1.93 |
| 109 | 5.15 | 0.0401 | 0.1204 | 0.2413 | 0.0003 | 1.32 |
| 110 | 5.17 | 0.0240 | 0.0796 | 0.1614 | 0.0028 | 1.93 |
| 111 | 5.18 | 0.0262 | 0.0892 | 0.1815 | 0.0006 | 1.77 |
| 112 | 5.19 | 0.0287 | 0.0830 | 0.1655 | 0.0003 | 1.91 |
| 113 | 5.22 | 0.0259 | 0.0871 | 0.1767 | 0.0163 | 1.54 |
| 114 | 5.26 | 0.0502 | 0.1578 | 0.3181 | 0.0002 | 1.01 |
| 115 | 5.27 | 0.0715 | 0.2147 | 0.4305 | 0.0013 | 0.737 |
| 116 | 5.31 | 0.0336 | 0.1112 | 0.2254 | 0.0179 | 1.23 |
| 117 | 5.31 | 0.0377 | 0.1218 | 0.2463 | 0.0152 | 1.16 |
| 118 | 5.38 | 0.0418 | 0.1351 | 0.2733 | 0.0169 | 1.05 |
| 119 | 5.40 | 0.0417 | 0.1323 | 0.2671 | 0.0191 | 1.05 |
| 120 | 5.49 | 0.0608 | 0.1871 | 0.3763 | 0.0179 | 0.776 |
| 121 | 6.60 | 0.0344 | 0.0999 | 0.1993 | 0.0371 | 1.16 |
| 122 | 6.63 | 0.0364 | 0.1026 | 0.2041 | 0.0325 | 1.18 |
| 123 | 6.64 | 0.0358 | 0.1022 | 0.2035 | 0.0360 | 1.15 |
| 124 | 6.67 | 0.0459 | 0.1281 | 0.2546 | 0.0440 | 0.925 |
| 125 | 6.73 | 0.0421 | 0.1174 | 0.2334 | 0.0177 | 1.18 |
| 126 | 6.75 | 0.0327 | 0.0987 | 0.1980 | 0.0161 | 1.39 |
| 127 | 6.76 | 0.0506 | 0.1394 | 0.2767 | 0.0087 | 1.07 |
| 128 | 6.78 | 0.0348 | 0.1017 | 0.2032 | 0.0105 | 1.42 |
| 129 | 6.80 | 0.0388 | 0.1135 | 0.2268 | 0.0135 | 1.25 |
| 130 | 6.82 | 0.0360 | 0.1065 | 0.2132 | 0.0167 | 1.29 |
| 131 | 6.84 | 0.0398 | 0.1155 | 0.2305 | 0.0101 | 1.27 |
| 132 | 6.88 | 0.0442 | 0.1262 | 0.2515 | 0.0143 | 1.13 |
| 133 | 6.91 | 0.0412 | 0.1188 | 0.2369 | 0.0071 | 1.26 |
| 134 | 7.01 | 0.0402 | 0.1166 | 0.2329 | 0.0116 | 1.24 |
| 135 | 7.08 | 0.0453 | 0.1306 | 0.2606 | 0.0136 | 1.10 |
| 136 | 7.27 | 0.0486 | 0.1412 | 0.2819 | 0.0074 | 1.07 |
| 137 | 7.29 | 0.0501 | 0.1453 | 0.2901 | 0.0069 | 1.05 |
| 138 | 7.40 | 0.0488 | 0.1418 | 0.2832 | 0.0032 | 1.10 |
| 139 | 7.54 | 0.0441 | 0.1279 | 0.2554 | 0.0013 | 1.23 |
| 140 | 7.57 | 0.0423 | 0.1225 | 0.2443 | 0.0011 | 1.29 |
| 141 | 7.57 | 0.0444 | 0.1284 | 0.2560 | 0.0010 | 1.23 |
| 142 | 7.58 | 0.0439 | 0.1277 | 0.2550 | 0.0011 | 1.24 |
| 143 | 7.60 | 0.0380 | 0.1101 | 0.2197 | 0.0012 | 1.43 |
| 144 | 7.61 | 0.0431 | 0.1247 | 0.2489 | 0.0014 | 1.26 |
| 145 | 7.64 | 0.0328 | 0.0953 | 0.1902 | 0.0061 | 1.57 |
| 146 | 7.66 | 0.0534 | 0.1519 | 0.3025 | 0.0057 | 1.01 |
| 147 | 7.68 | 0.0457 | 0.1307 | 0.2604 | 0.0063 | 1.16 |
| 148 | 7.68 | 0.0425 | 0.1230 | 0.2454 | 0.0061 | 1.23 |
| 149 | 7.73 | 0.0424 | 0.1206 | 0.2402 | 0.0071 | 1.25 |
| 150 | 7.74 | 0.0508 | 0.1423 | 0.2828 | 0.0083 | 1.06 |
| 151 | 7.94 | 0.0382 | 0.1094 | 0.2180 | 0.0248 | 1.19 |
| 152 | 7.98 | 0.0379 | 0.1074 | 0.2137 | 0.0171 | 1.28 |
| 153 | 7.99 | 0.0377 | 0.1056 | 0.2099 | 0.0161 | 1.31 |
| 154 | 8.00 | 0.0321 | 0.0912 | 0.1815 | 0.0075 | 1.61 |
| 155 | 8.03 | 0.0259 | 0.0749 | 0.1494 | 0.0055 | 1.98 |
| 156 | 8.03 | 0.0286 | 0.0824 | 0.1643 | 0.0038 | 1.85 |
| 157 | 8.05 | 0.0313 | 0.0883 | 0.1757 | 0.0032 | 1.74 |
| 158 | 8.07 | 0.0359 | 0.1010 | 0.2009 | 0.0031 | 1.53 |
| 159 | 8.09 | 0.0322 | 0.0894 | 0.1776 | 0.0024 | 1.73 |
| 160 | 8.13 | 0.0435 | 0.1231 | 0.2449 | 0.0101 | 1.19 |
| 161 | 8.15 | 0.0397 | 0.1125 | 0.2241 | 0.0097 | 1.30 |
| 162 | 8.32 | 0.0407 | 0.1141 | 0.2268 | 0.0107 | 1.28 |
| 163 | 9.21 | 0.0503 | 0.1256 | 0.2461 | 0.0204 | 1.09 |
| 164 | 9.24 | 0.0513 | 0.1279 | 0.2504 | 0.0188 | 1.08 |
| 165 | 9.26 | 0.0471 | 0.1169 | 0.2287 | 0.0189 | 1.17 |
| 166 | 9.27 | 0.0474 | 0.1176 | 0.2301 | 0.0205 | 1.15 |
| 167 | 9.28 | 0.0441 | 0.1091 | 0.2133 | 0.0174 | 1.26 |
| 168 | 9.30 | 0.0478 | 0.1189 | 0.2327 | 0.0140 | 1.20 |
| 169 | 9.31 | 0.0490 | 0.1208 | 0.2362 | 0.0141 | 1.18 |
| 170 | 9.35 | 0.0551 | 0.1367 | 0.2674 | 0.0119 | 1.07 |
| 171 | 9.43 | 0.0693 | 0.1691 | 0.3300 | 0.0116 | 0.881 |
| 172 | 9.47 | 0.0725 | 0.1760 | 0.3433 | 0.0117 | 0.848 |
| 173 | 9.61 | 0.0835 | 0.2002 | 0.3900 | 0.0052 | 0.775 |
| 174 | 9.62 | 0.0830 | 0.2025 | 0.3952 | 0.0058 | 0.764 |
| 175 | 9.68 | 0.0798 | 0.1935 | 0.3773 | 0.0048 | 0.803 |
| 176 | 9.73 | 0.0525 | 0.1294 | 0.2528 | 0.0054 | 1.18 |
| 177 | 9.75 | 0.0515 | 0.1262 | 0.2464 | 0.0049 | 1.21 |
| 178 | 9.96 | 0.0584 | 0.1449 | 0.2834 | 0.0015 | 1.09 |
| 179 | 9.98 | 0.0543 | 0.1352 | 0.2645 | 0.0012 | 1.17 |
| 180 | 10.06 | 0.0609 | 0.1483 | 0.2892 | 0.0000 | 1.07 |

Over the whole mesh at 300 K, with the branches numbered by frequency and the means weighted by heat capacity:

| Branch | Mean THz | Heat capacity (kJ/(m³ K)) | Mean speed (km/s) | Mean width (THz) | Particle conductivity (mW/(m K)) |
| --- | --- | --- | --- | --- | --- |
| 1 | 0.44 | 9.2 | 0.286 | 0.1713 | 3.8 |
| 2 | 0.51 | 9.2 | 0.273 | 0.0711 | 6.7 |
| 3 | 0.59 | 9.2 | 0.364 | 0.0936 | 2.0 |
| 4 | 0.62 | 9.3 | 0.303 | 0.1120 | 2.2 |
| 5 | 0.69 | 9.3 | 0.410 | 0.1121 | 2.5 |
| 6 | 0.74 | 9.3 | 0.333 | 0.1466 | 1.1 |
| 7 | 0.76 | 9.3 | 0.285 | 0.1701 | 0.7 |
| 8 | 0.80 | 9.3 | 0.346 | 0.1565 | 0.7 |
| 9 | 0.83 | 9.3 | 0.286 | 0.1530 | 0.5 |
| 10 | 0.88 | 9.3 | 0.319 | 0.1270 | 0.7 |
| 11 | 0.91 | 9.3 | 0.357 | 0.1283 | 0.9 |
| 12 | 0.96 | 9.3 | 0.433 | 0.1599 | 0.9 |
| 13 | 1.00 | 9.3 | 0.288 | 0.1607 | 0.4 |
| 14 | 1.04 | 9.3 | 0.381 | 0.1868 | 0.7 |
| 15 | 1.08 | 9.3 | 0.437 | 0.1976 | 0.7 |
| 16 | 1.13 | 9.3 | 0.545 | 0.1996 | 1.2 |
| 17 | 1.17 | 9.3 | 0.634 | 0.1974 | 1.6 |
| 18 | 1.22 | 9.3 | 0.568 | 0.2070 | 1.4 |
| 19 | 1.26 | 9.3 | 0.643 | 0.1951 | 1.5 |
| 20 | 1.30 | 9.3 | 0.670 | 0.2077 | 1.6 |
| 21 | 1.35 | 9.3 | 0.696 | 0.2202 | 1.7 |
| 22 | 1.39 | 9.3 | 0.727 | 0.2636 | 1.7 |
| 23 | 1.43 | 9.3 | 0.751 | 0.2597 | 2.1 |
| 24 | 1.46 | 9.3 | 0.864 | 0.2314 | 2.8 |
| 25 | 1.51 | 9.3 | 0.802 | 0.2540 | 1.9 |
| 26 | 1.55 | 9.3 | 0.859 | 0.2589 | 2.2 |
| 27 | 1.59 | 9.3 | 0.853 | 0.2759 | 2.3 |
| 28 | 1.62 | 9.3 | 0.773 | 0.2600 | 1.8 |
| 29 | 1.65 | 9.3 | 0.785 | 0.2737 | 1.6 |
| 30 | 1.69 | 9.3 | 0.779 | 0.2931 | 1.6 |
| 31 | 1.73 | 9.3 | 0.691 | 0.2889 | 1.3 |
| 32 | 1.78 | 9.3 | 0.707 | 0.2911 | 1.5 |
| 33 | 1.81 | 9.3 | 0.690 | 0.2942 | 1.3 |
| 34 | 1.85 | 9.3 | 0.619 | 0.3231 | 0.9 |
| 35 | 1.88 | 9.3 | 0.651 | 0.3391 | 0.8 |
| 36 | 1.91 | 9.3 | 0.606 | 0.3203 | 0.7 |
| 37 | 1.96 | 9.3 | 0.543 | 0.3316 | 0.6 |
| 38 | 2.00 | 9.3 | 0.526 | 0.3091 | 0.6 |
| 39 | 2.04 | 9.2 | 0.513 | 0.3049 | 0.6 |
| 40 | 2.07 | 9.2 | 0.494 | 0.2990 | 0.6 |
| 41 | 2.10 | 9.2 | 0.406 | 0.3280 | 0.3 |
| 42 | 2.14 | 9.2 | 0.351 | 0.3084 | 0.2 |
| 43 | 2.18 | 9.2 | 0.376 | 0.3154 | 0.3 |
| 44 | 2.22 | 9.2 | 0.381 | 0.3020 | 0.3 |
| 45 | 2.26 | 9.2 | 0.348 | 0.3082 | 0.2 |
| 46 | 2.30 | 9.2 | 0.378 | 0.3022 | 0.3 |
| 47 | 2.35 | 9.2 | 0.561 | 0.2886 | 1.3 |
| 48 | 2.38 | 9.2 | 0.594 | 0.2808 | 2.7 |
| 49 | 2.42 | 9.2 | 0.624 | 0.2928 | 2.4 |
| 50 | 2.45 | 9.2 | 0.716 | 0.2813 | 2.5 |
| 51 | 2.48 | 9.2 | 0.599 | 0.2750 | 2.5 |
| 52 | 2.51 | 9.2 | 0.590 | 0.2836 | 1.5 |
| 53 | 2.55 | 9.2 | 0.579 | 0.2749 | 1.7 |
| 54 | 2.60 | 9.2 | 0.432 | 0.3078 | 0.7 |
| 55 | 2.66 | 9.2 | 0.423 | 0.3524 | 0.4 |
| 56 | 2.74 | 9.2 | 0.397 | 0.3789 | 0.4 |
| 57 | 2.87 | 9.2 | 0.479 | 0.3160 | 0.5 |
| 58 | 2.96 | 9.2 | 0.736 | 0.3505 | 1.1 |
| 59 | 3.00 | 9.2 | 0.974 | 0.3376 | 2.2 |
| 60 | 3.03 | 9.2 | 0.900 | 0.3534 | 1.6 |
| 61 | 3.06 | 9.1 | 1.013 | 0.3608 | 2.1 |
| 62 | 3.10 | 9.1 | 0.995 | 0.3592 | 2.1 |
| 63 | 3.12 | 9.1 | 1.085 | 0.3448 | 2.6 |
| 64 | 3.17 | 9.1 | 1.079 | 0.3355 | 2.5 |
| 65 | 3.20 | 9.1 | 0.990 | 0.3326 | 2.4 |
| 66 | 3.22 | 9.1 | 0.983 | 0.3447 | 2.2 |
| 67 | 3.26 | 9.1 | 1.120 | 0.3373 | 2.6 |
| 68 | 3.29 | 9.1 | 1.061 | 0.3380 | 2.4 |
| 69 | 3.34 | 9.1 | 0.923 | 0.3574 | 1.8 |
| 70 | 3.38 | 9.1 | 1.036 | 0.3662 | 2.2 |
| 71 | 3.42 | 9.1 | 0.870 | 0.3556 | 1.7 |
| 72 | 3.46 | 9.1 | 0.839 | 0.3428 | 1.5 |
| 73 | 3.51 | 9.1 | 0.723 | 0.3110 | 1.1 |
| 74 | 3.54 | 9.1 | 0.691 | 0.3359 | 0.9 |
| 75 | 3.56 | 9.1 | 0.731 | 0.3333 | 0.9 |
| 76 | 3.59 | 9.1 | 0.648 | 0.3322 | 0.8 |
| 77 | 3.64 | 9.1 | 0.581 | 0.3502 | 0.8 |
| 78 | 3.74 | 9.1 | 0.399 | 0.3686 | 0.4 |
| 79 | 4.07 | 9.0 | 1.079 | 0.1415 | 8.7 |
| 80 | 4.10 | 9.0 | 1.063 | 0.1503 | 8.3 |
| 81 | 4.13 | 9.0 | 1.033 | 0.1619 | 7.0 |
| 82 | 4.16 | 9.0 | 1.044 | 0.1626 | 7.2 |
| 83 | 4.19 | 9.0 | 1.030 | 0.2038 | 4.9 |
| 84 | 4.23 | 9.0 | 1.009 | 0.2163 | 5.7 |
| 85 | 4.39 | 9.0 | 0.487 | 0.1932 | 0.8 |
| 86 | 4.42 | 9.0 | 0.519 | 0.2076 | 0.9 |
| 87 | 4.43 | 9.0 | 0.471 | 0.1992 | 0.7 |
| 88 | 4.47 | 8.9 | 0.446 | 0.1955 | 0.7 |
| 89 | 4.51 | 8.9 | 0.484 | 0.1988 | 0.8 |
| 90 | 4.54 | 8.9 | 0.416 | 0.2011 | 0.6 |
| 91 | 4.60 | 8.9 | 0.287 | 0.2003 | 0.3 |
| 92 | 4.63 | 8.9 | 0.255 | 0.2171 | 0.2 |
| 93 | 4.66 | 8.9 | 0.213 | 0.2119 | 0.1 |
| 94 | 4.68 | 8.9 | 0.226 | 0.2156 | 0.2 |
| 95 | 4.71 | 8.9 | 0.268 | 0.2160 | 0.3 |
| 96 | 4.73 | 8.9 | 0.301 | 0.2046 | 0.3 |
| 97 | 4.75 | 8.9 | 0.387 | 0.1971 | 0.7 |
| 98 | 4.77 | 8.9 | 0.327 | 0.1913 | 0.5 |
| 99 | 4.79 | 8.9 | 0.397 | 0.1899 | 0.7 |
| 100 | 4.80 | 8.9 | 0.367 | 0.1926 | 0.6 |
| 101 | 4.82 | 8.9 | 0.414 | 0.1958 | 0.9 |
| 102 | 4.84 | 8.9 | 0.337 | 0.2091 | 0.4 |
| 103 | 4.88 | 8.9 | 0.307 | 0.1843 | 0.4 |
| 104 | 4.90 | 8.9 | 0.268 | 0.1865 | 0.3 |
| 105 | 4.92 | 8.9 | 0.282 | 0.1875 | 0.3 |
| 106 | 4.94 | 8.9 | 0.276 | 0.1925 | 0.3 |
| 107 | 4.95 | 8.9 | 0.249 | 0.1953 | 0.2 |
| 108 | 4.97 | 8.9 | 0.272 | 0.2356 | 0.3 |
| 109 | 5.44 | 8.8 | 0.771 | 0.0980 | 4.0 |
| 110 | 5.49 | 8.8 | 0.749 | 0.1240 | 3.0 |
| 111 | 5.51 | 8.7 | 0.739 | 0.1107 | 3.5 |
| 112 | 5.53 | 8.7 | 0.776 | 0.1096 | 3.6 |
| 113 | 5.55 | 8.7 | 0.760 | 0.1119 | 3.3 |
| 114 | 5.58 | 8.7 | 0.741 | 0.1381 | 2.8 |
| 115 | 5.60 | 8.7 | 0.757 | 0.1559 | 2.5 |
| 116 | 5.62 | 8.7 | 0.752 | 0.1441 | 2.9 |
| 117 | 5.65 | 8.7 | 0.804 | 0.1360 | 3.2 |
| 118 | 5.68 | 8.7 | 0.774 | 0.1454 | 2.7 |
| 119 | 5.70 | 8.7 | 0.800 | 0.1484 | 2.8 |
| 120 | 5.77 | 8.7 | 0.758 | 0.1846 | 1.9 |
| 121 | 6.44 | 8.5 | 0.804 | 0.1264 | 3.5 |
| 122 | 6.46 | 8.5 | 0.739 | 0.1259 | 2.9 |
| 123 | 6.48 | 8.5 | 0.764 | 0.1281 | 3.0 |
| 124 | 6.49 | 8.5 | 0.717 | 0.1325 | 2.7 |
| 125 | 6.52 | 8.5 | 0.679 | 0.1329 | 2.4 |
| 126 | 6.54 | 8.5 | 0.658 | 0.1460 | 2.4 |
| 127 | 6.57 | 8.5 | 0.629 | 0.1266 | 2.3 |
| 128 | 6.59 | 8.5 | 0.580 | 0.1262 | 2.2 |
| 129 | 6.62 | 8.5 | 0.602 | 0.1329 | 2.1 |
| 130 | 6.65 | 8.5 | 0.594 | 0.1353 | 2.3 |
| 131 | 6.68 | 8.5 | 0.686 | 0.1448 | 2.3 |
| 132 | 6.72 | 8.5 | 0.697 | 0.1565 | 1.9 |
| 133 | 7.05 | 8.4 | 0.669 | 0.1161 | 2.7 |
| 134 | 7.08 | 8.4 | 0.727 | 0.1183 | 2.8 |
| 135 | 7.12 | 8.4 | 0.780 | 0.1311 | 3.0 |
| 136 | 7.15 | 8.4 | 0.885 | 0.1322 | 3.3 |
| 137 | 7.18 | 8.4 | 0.942 | 0.1306 | 3.7 |
| 138 | 7.21 | 8.4 | 1.000 | 0.1342 | 3.9 |
| 139 | 7.64 | 8.3 | 0.508 | 0.1114 | 1.7 |
| 140 | 7.67 | 8.2 | 0.618 | 0.1156 | 2.0 |
| 141 | 7.68 | 8.2 | 0.595 | 0.1185 | 1.8 |
| 142 | 7.70 | 8.2 | 0.623 | 0.1201 | 2.0 |
| 143 | 7.72 | 8.2 | 0.574 | 0.1193 | 1.7 |
| 144 | 7.74 | 8.2 | 0.498 | 0.1223 | 1.2 |
| 145 | 8.01 | 8.2 | 0.712 | 0.1192 | 3.1 |
| 146 | 8.02 | 8.1 | 0.718 | 0.1288 | 2.9 |
| 147 | 8.04 | 8.1 | 0.715 | 0.1249 | 2.9 |
| 148 | 8.06 | 8.1 | 0.739 | 0.1219 | 3.2 |
| 149 | 8.08 | 8.1 | 0.723 | 0.1215 | 3.1 |
| 150 | 8.10 | 8.1 | 0.747 | 0.1249 | 3.3 |
| 151 | 8.14 | 8.1 | 0.798 | 0.1225 | 3.4 |
| 152 | 8.17 | 8.1 | 0.825 | 0.1263 | 3.6 |
| 153 | 8.19 | 8.1 | 0.804 | 0.1260 | 3.4 |
| 154 | 8.21 | 8.1 | 0.878 | 0.1258 | 3.6 |
| 155 | 8.23 | 8.1 | 0.876 | 0.1271 | 3.5 |
| 156 | 8.25 | 8.1 | 0.905 | 0.1241 | 3.9 |
| 157 | 8.41 | 8.0 | 0.952 | 0.0927 | 6.3 |
| 158 | 8.44 | 8.0 | 0.921 | 0.0924 | 6.1 |
| 159 | 8.47 | 8.0 | 0.954 | 0.0927 | 6.5 |
| 160 | 8.51 | 8.0 | 0.951 | 0.0957 | 6.6 |
| 161 | 8.56 | 8.0 | 1.022 | 0.0969 | 7.8 |
| 162 | 8.60 | 8.0 | 1.066 | 0.0947 | 8.7 |
| 163 | 9.05 | 7.9 | 0.522 | 0.1272 | 1.5 |
| 164 | 9.08 | 7.9 | 0.565 | 0.1237 | 1.6 |
| 165 | 9.10 | 7.8 | 0.541 | 0.1261 | 1.5 |
| 166 | 9.12 | 7.8 | 0.559 | 0.1327 | 1.6 |
| 167 | 9.14 | 7.8 | 0.546 | 0.1298 | 1.4 |
| 168 | 9.17 | 7.8 | 0.481 | 0.1341 | 1.1 |
| 169 | 9.22 | 7.8 | 0.539 | 0.1347 | 1.0 |
| 170 | 9.26 | 7.8 | 0.552 | 0.1395 | 1.1 |
| 171 | 9.31 | 7.8 | 0.556 | 0.1393 | 1.2 |
| 172 | 9.34 | 7.8 | 0.565 | 0.1405 | 1.2 |
| 173 | 9.39 | 7.8 | 0.609 | 0.1432 | 1.3 |
| 174 | 9.42 | 7.7 | 0.741 | 0.1367 | 2.1 |
| 175 | 9.50 | 7.7 | 0.761 | 0.1414 | 2.1 |
| 176 | 9.54 | 7.7 | 0.835 | 0.1358 | 2.6 |
| 177 | 9.59 | 7.7 | 0.795 | 0.1325 | 2.3 |
| 178 | 9.62 | 7.7 | 0.758 | 0.1340 | 2.2 |
| 179 | 9.67 | 7.7 | 0.777 | 0.1407 | 2.2 |
| 180 | 9.71 | 7.7 | 0.704 | 0.1443 | 1.8 |

The heat capacity comes to 1.58 MJ/(m³ K), and the last column to 0.375 W/(m K). The mean mode moves at 0.64 km/s and has a width of 0.21 THz, against a mean spacing between branches of 10.04/180 = 0.056 THz. Weighted by the particle conductivity, the median speed is 1.32 km/s, the median lifetime 1.2 ps and the median mean free path 1.6 nm.

#### The conductivity

Conductivities are in W/(m K). x, y and z are the Cartesian axes in which the conventional cell's unit vectors are a = (1.000, 0.002, 0.007), b = (0.003, 1.000, 0.000), c = (0.071, 0.001, 0.997).

| T (K) | xx | yy | zz | yz | xz | xy | Mean as particles | Mean between branches | Mean in total | Width ÷ frequency, capped at 100%, mean by heat capacity |
| --- | --- | --- | --- | --- | --- | --- | --- | --- | --- | --- |
| 50 | 1.937 | 0.373 | 0.336 | −0.005 | 0.031 | 0.000 | 0.672 | 0.210 | 0.882 | 2.1% |
| 100 | 2.449 | 0.317 | 0.280 | −0.002 | 0.016 | 0.002 | 0.663 | 0.353 | 1.015 | 3.3% |
| 150 | 2.364 | 0.297 | 0.272 | −0.001 | 0.007 | 0.002 | 0.589 | 0.389 | 0.977 | 4.4% |
| 200 | 2.139 | 0.280 | 0.263 | −0.001 | 0.003 | 0.002 | 0.504 | 0.390 | 0.894 | 5.6% |
| 300 | 1.732 | 0.255 | 0.247 | −0.001 | −0.001 | 0.001 | 0.375 | 0.370 | 0.745 | 8.0% |
| 400 | 1.448 | 0.240 | 0.236 | −0.001 | −0.002 | 0.001 | 0.294 | 0.347 | 0.641 | 10.5% |
| 500 | 1.248 | 0.231 | 0.228 | −0.001 | −0.002 | 0.001 | 0.241 | 0.328 | 0.569 | 13.0% |
| 600 | 1.102 | 0.225 | 0.224 | −0.001 | −0.002 | 0.000 | 0.203 | 0.314 | 0.517 | 15.5% |
| 750 | 0.947 | 0.221 | 0.221 | −0.001 | −0.002 | 0.000 | 0.165 | 0.298 | 0.463 | 19.3% |
| 900 | 0.837 | 0.219 | 0.220 | −0.001 | −0.002 | 0.000 | 0.138 | 0.287 | 0.425 | 23.0% |

At 300 K the principal values are 0.247, 0.256 and 1.73, and the terms between branches give 50% of the mean. From 300 to 600 K the mean goes as T to the power −0.53, where particles with a classical heat capacity would give −1. The value at 50 K hangs on few modes, and is the least sure.

With the heat capacity C, the mean conductivity gives the diffusivity κ/C, which sets how fast a change of temperature spreads, and the effusivity √(κC), which sets how much heat a surface takes up.

| T (K) | κ (W/(m K)) | C (MJ/(m³ K)) | Diffusivity (mm²/s) | Effusivity (W √s/(m² K)) |
| --- | --- | --- | --- | --- |
| 100 | 1.02 | 1.10 | 0.923 | 1060 |
| 300 | 0.745 | 1.58 | 0.472 | 1080 |
| 600 | 0.517 | 1.65 | 0.313 | 920 |

#### Which phonons carry it

| Frequency (THz) | Particle conductivity at 300 K (mW/(m K)) |
| --- | --- |
| 0.00 to 0.50 | 14.7 |
| 0.50 to 1.01 | 9.0 |
| 1.01 to 1.51 | 21.6 |
| 1.51 to 2.01 | 14.1 |
| 2.01 to 2.51 | 6.4 |
| 2.51 to 3.02 | 22.4 |
| 3.02 to 3.52 | 20.6 |
| 3.52 to 4.02 | 5.9 |
| 4.02 to 4.53 | 45.4 |
| 4.53 to 5.03 | 7.4 |
| 5.03 to 5.53 | 11.7 |
| 5.53 to 6.04 | 24.7 |
| 6.04 to 6.54 | 16.8 |
| 6.54 to 7.04 | 20.7 |
| 7.04 to 7.54 | 12.4 |
| 7.54 to 8.05 | 20.3 |
| 8.05 to 8.55 | 52.8 |
| 8.55 to 9.05 | 24.6 |
| 9.05 to 9.56 | 16.8 |
| 9.56 to 10.06 | 7.2 |

| Mean free path up to (nm) | Share of the particle conductivity |
| --- | --- |
| 0.24 | 1.3% |
| 0.48 | 6.5% |
| 0.96 | 25.3% |
| 1.9 | 70.1% |
| 3.9 | 92.6% |
| 7.7 | 97.5% |
| 15 | 98.0% |
| 31 | 98.6% |

Walls a distance L apart add a rate of about v/L to each mode. This is the mean conductivity with them, taking the terms between branches as unchanged, beside that of an isotopically pure crystal.

| T (K) | Large crystal | L = 10 nm | L = 30 nm | L = 100 nm | L = 1,000 nm | No isotopes |
| --- | --- | --- | --- | --- | --- | --- |
| 100 | 1.02 | 0.806 | 0.913 | 0.973 | 1.01 | 1.07 |
| 300 | 0.745 | 0.687 | 0.721 | 0.736 | 0.744 | 0.759 |
| 600 | 0.517 | 0.499 | 0.510 | 0.515 | 0.517 | 0.521 |

#### Convergence

At 300 K, as means over directions in W/(m K):

| Run | Wave vectors | Range of the constants (Å) | As particles | Between branches | Total |
| --- | --- | --- | --- | --- | --- |
| Main | 108 | 6.34 | 0.375 | 0.370 | 0.745 |
| Coarser mesh | 25 | 6.34 | 0.424 | 0.297 | 0.720 |
| Coarser mesh and shorter range | 25 | 5.20 | 0.438 | 0.299 | 0.737 |

The runs' differences give an error bar on the mean at 300 K. Where the finer mesh gives more, what a mesh misses is taken to go as its spacing.

| Source | Arithmetic | Change (W/(m K)) |
| --- | --- | --- |
| Mesh, carried on to an endless one | (0.745 − 0.720)/(∛(108/25) − 1) | 0.040 |
| Range of the constants | 0.737 − 0.720 | 0.017 |

The root of the sum of their squares is 0.043 W/(m K).

A finite mesh misses the longest sound waves, and relaxation times treat collisions that keep the crystal momentum as if they resisted the flow. Both tend to make the value too low, and leaving out four-phonon scattering and defects makes it too high.

### The polymorph's values

| T (K) | Mean over directions (W/(m K)) | Share from coherence between branches | Spread among orderings |
| --- | --- | --- | --- |
| 100 | 1.03 | 34% | 0.023 |
| 200 | 0.906 | 43% | 0.015 |
| 300 | 0.754 | 49% | 0.010 |
| 600 | 0.521 | 60% | 0.0053 |
| 900 | 0.427 | 67% | 0.0038 |

At 300 K the mean is 0.75 ± 0.05 W/(m K). That bar is the mean's alone, and covers the mesh and the range of the third-order constants, but those constants weren't tested against DFT for ordering F2-648, ordering F2-1593 or ordering F2-169. It doesn't cover the harmonic supercell's size, four-phonon scattering, the shift of frequencies with temperature or defects, which may matter more.

At 300 K ordering F2-648 conducts 1.76, 0.262 and 0.281 W/(m K) along its conventional axes a, b and c. Half of its particle part comes from mean free paths under 1.5 nm, and grains of 30 nm would bring the average over the orderings down to 0.727 W/(m K).

The error bar is the weighted mean of the orderings' own, which are 0.051 for ordering F2-648, 0.044 for ordering F2-1593 and 0.043 for ordering F2-169. The formula for the coherence counts beating within one layer, chain or molecular unit as flow, even where no force joins that unit to the next. So it can overstate the conductivity across weak bonds, and with it the mean, which the bar doesn't cover. In ordering F2-1593 the modes' widths at 300 K average 8% of their frequencies, counting none as over 100%, and modes wider than their frequency hold 0.0% of the heat capacity. The theory takes the widths to be small, so the value is far rougher than its bar. For these phonons DFT's structure of ordering F2-648 was relaxed afresh in the learned potential, which changed it by −1.2% in volume and up to 0.60 Å in an atom's place. The phonons are those of the result, which can differ from the search's structure too. As relaxed in the potential, ordering F2-648 has only the symmetry P1 within the tolerance used, so tensors' entries that DFT's Pm forbids, and small differences between its equal sites, shouldn't be trusted. The potential has no spins, so magnetic order, its heat capacity and its coupling to the lattice are left out. With the force constants interpolated between the supercell's own wave vectors, ordering F2-1593 has imaginary modes down to 0.11i THz, which are left out of any sum that meets them. At q = (0, 0, 1/5) in the conventional cell's reciprocal axes, interpolation gives 0.11i THz, and a supercell that holds that wave vector gives 0.11i THz. So the potential has a weak instability there, and values that hang on the lowest modes are unsure. In ordering F2-648 46% of the rms force at 600 K isn't harmonic, so its values at that temperature and above are rough. For K in ordering F2-648 58% of the rms force isn't harmonic at 300 K, so that element's motion is rough from there. In ordering F2-1593 51% of the rms force at 600 K isn't harmonic, so its values at that temperature and above are rough. For K in ordering F2-1593 40% of the rms force isn't harmonic at 100 K, so that element's motion is rough from there. In ordering F2-169 56% of the rms force at 600 K isn't harmonic, so its values at that temperature and above are rough. For Tl in ordering F2-169 40% of the rms force isn't harmonic at 100 K, so that element's motion is rough from there. No separate long-range electric term is added to the phonons, so the splitting of longitudinal from transverse optical modes is missing at Γ and rough near it. The values are for a perfect crystal, and assume that the phase survives at each temperature.



## Inelastic neutron scattering of polymorph F2

The phonons here are calculated in the learned interatomic potential that was used for the structure search.

A neutron that creates a phonon loses that phonon's energy, so the scattering at each momentum transfer Q maps the spectrum. For one mode of angular frequency ω and eigenvector e, the strength is |Σ b·exp(−Q·U·Q/2)·(Q·e)/√m|²·(n + 1)·ħ/(2ω). Σ runs over the primitive cell's N atoms, b is the natural element's coherent scattering length in pymatgen's table, U the atom's mean square displacement, m its mass and n the mode's occupation. The dynamical matrix is taken at Q with the atoms' positions in its phases, so e already holds the phase factor through which the atoms interfere. S(Q, E) is the sum of the strengths in an energy bin, averaged over the directions of Q, and divided by N and by the bin's width. Modes under 0.1 THz are left out.

Polymorph F2 is an ensemble of orderings. This covers ordering F2-648 (Pm, 60 atoms), ordering F2-1593 (P1, 60 atoms) and ordering F2-169 (P1, 60 atoms), which stand for 54%, 24% and 19% of its weight at 300 K, each for itself and for any uncalculated orderings that are assigned to it.

### Ordering F2-648

The phonons are the learned potential's, from a supercell of 1680 atoms. In each of 40 shells of Q, 0.25 1/Å thick, 100 vectors were drawn at random. The table gives S(Q, E) in thousandths of fm² per meV and atom, averaged over ranges of Q in 1/Å. Empty rows are skipped. Below the optical modes the scattering comes from few of the vectors, and is the least sure. Warming fills the low modes, but its thermal factor also weakens every one-phonon line, so the warm spectrum can lie under the cold one at high energies.

| Energy (meV) | 20 K, Q 0 to 2 | 20 K, Q 2 to 4 | 20 K, Q 4 to 6 | 20 K, Q 6 to 8 | 20 K, Q 8 to 10 | 300 K, Q 2 to 10 |
| --- | --- | --- | --- | --- | --- | --- |
| 0.0 to 1.1 | 0.6 | 60.7 | 30.3 | 64.4 | 794.1 | 634.0 |
| 1.1 to 2.2 | 1.2 | 75.2 | 213.4 | 326.0 | 357.2 | 876.7 |
| 2.2 to 3.2 | 10.5 | 145.1 | 354.2 | 686.8 | 869.5 | 1071.2 |
| 3.2 to 4.3 | 11.4 | 145.3 | 363.5 | 643.1 | 864.7 | 960.6 |
| 4.3 to 5.4 | 12.6 | 150.8 | 396.8 | 653.4 | 854.8 | 895.1 |
| 5.4 to 6.5 | 12.6 | 134.8 | 341.8 | 576.5 | 776.4 | 709.0 |
| 6.5 to 7.5 | 14.6 | 118.0 | 318.5 | 534.5 | 714.1 | 588.2 |
| 7.5 to 8.6 | 16.3 | 117.2 | 299.4 | 504.0 | 705.1 | 509.7 |
| 8.6 to 9.7 | 16.7 | 110.4 | 290.8 | 492.2 | 677.6 | 461.3 |
| 9.7 to 10.8 | 13.2 | 80.8 | 218.2 | 382.7 | 559.0 | 327.9 |
| 10.8 to 11.8 | 8.5 | 62.0 | 156.5 | 286.2 | 432.3 | 221.0 |
| 11.8 to 12.9 | 9.7 | 73.1 | 173.6 | 309.9 | 456.0 | 226.6 |
| 12.9 to 14.0 | 9.9 | 72.8 | 171.3 | 313.5 | 466.8 | 212.0 |
| 14.0 to 15.1 | 11.1 | 59.8 | 173.3 | 297.4 | 472.1 | 194.7 |
| 15.1 to 16.1 | 5.5 | 38.1 | 85.5 | 149.0 | 233.1 | 98.6 |
| 16.1 to 17.2 | 4.4 | 28.3 | 72.7 | 107.7 | 183.8 | 77.0 |
| 17.2 to 18.3 | 7.7 | 45.1 | 118.5 | 200.1 | 284.9 | 120.0 |
| 18.3 to 19.4 | 16.3 | 88.2 | 235.8 | 415.2 | 586.0 | 228.8 |
| 19.4 to 20.4 | 22.6 | 120.5 | 302.3 | 534.8 | 798.5 | 293.2 |
| 20.4 to 21.5 | 3.0 | 19.2 | 45.9 | 87.0 | 132.8 | 49.4 |
| 21.5 to 22.6 | 4.4 | 46.6 | 130.0 | 242.2 | 296.2 | 121.9 |
| 22.6 to 23.7 | 4.0 | 42.7 | 90.2 | 159.0 | 226.0 | 85.7 |
| 23.7 to 24.7 | 4.9 | 32.1 | 75.9 | 128.1 | 185.1 | 68.7 |
| 24.7 to 25.8 | 5.8 | 20.0 | 62.8 | 97.7 | 157.1 | 53.9 |
| 25.8 to 26.9 | 3.1 | 26.3 | 63.4 | 113.7 | 171.3 | 58.6 |
| 26.9 to 28.0 | 5.5 | 40.5 | 93.6 | 195.8 | 269.6 | 93.0 |
| 28.0 to 29.1 | 5.8 | 39.3 | 92.1 | 156.5 | 239.0 | 82.2 |
| 29.1 to 30.1 | 2.8 | 22.7 | 53.7 | 94.2 | 130.4 | 46.8 |
| 30.1 to 31.2 | 2.8 | 12.8 | 29.2 | 62.0 | 91.6 | 28.9 |
| 31.2 to 32.3 | 5.3 | 33.0 | 81.2 | 139.5 | 205.0 | 67.5 |
| 32.3 to 33.4 | 5.7 | 28.0 | 80.3 | 143.1 | 201.8 | 66.2 |
| 33.4 to 34.4 | 1.8 | 14.5 | 37.1 | 69.5 | 92.3 | 30.5 |
| 34.4 to 35.5 | 1.7 | 11.7 | 33.1 | 58.1 | 87.2 | 26.7 |
| 35.5 to 36.6 | 1.6 | 11.5 | 29.0 | 55.3 | 81.8 | 24.7 |
| 36.6 to 37.7 | 1.1 | 11.0 | 27.0 | 48.4 | 66.6 | 21.7 |
| 37.7 to 38.7 | 3.4 | 23.1 | 62.4 | 102.3 | 150.5 | 47.4 |
| 38.7 to 39.8 | 2.5 | 14.4 | 38.4 | 63.4 | 98.3 | 29.5 |
| 39.8 to 40.9 | 1.0 | 5.7 | 14.6 | 28.3 | 42.3 | 12.2 |
| 40.9 to 42.0 | 0.2 | 1.9 | 4.1 | 8.4 | 11.7 | 3.5 |

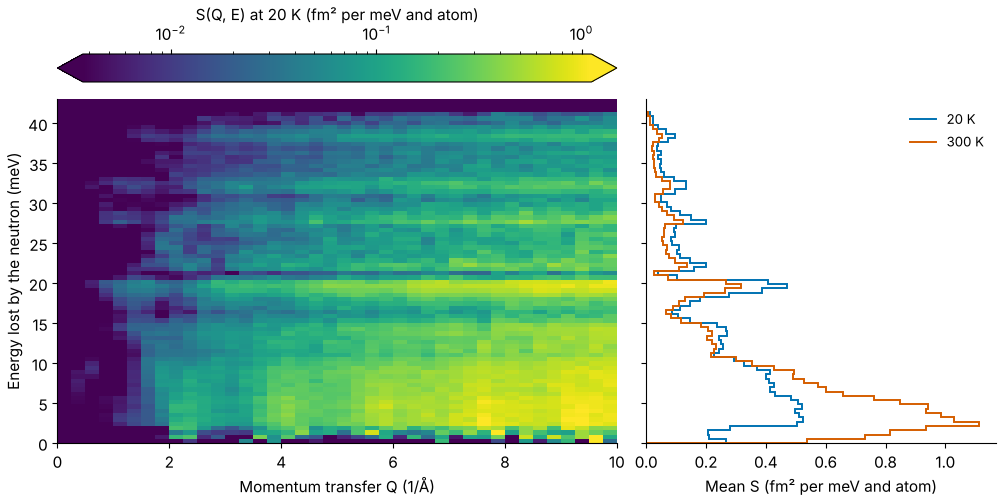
The coherent one-phonon scattering by a powder of ordering F2-648 at 20 K (left, on a logarithmic scale), and its mean over Q from 2 to 10 1/Å at two temperatures (right). The speckle comes from sampling 100 vectors in each shell of Q.

These are the peaks of the mean spectrum at 20 K. A peak is a bin, 0.54 meV wide, that stands over three combined standard errors above the dip between it and any higher one. The search starts after the first bin that lies wholly above 0.1 THz, and at most the ten highest are listed.

| Energy (meV) | THz | S (fm² per meV and atom) | Standard error of S over ten batches of directions |
| --- | --- | --- | --- |
| 3.0 | 0.72 | 0.5243 | ±0.0172 |
| 13.7 | 3.32 | 0.2705 | ±0.0085 |
| 19.6 | 4.75 | 0.4721 | ±0.0055 |
| 22.3 | 5.40 | 0.1991 | ±0.0091 |
| 27.7 | 6.70 | 0.2008 | ±0.0083 |
| 32.0 | 7.74 | 0.1341 | ±0.0035 |
| 36.3 | 8.78 | 0.0493 | ±0.0019 |
| 38.5 | 9.30 | 0.0952 | ±0.0022 |

### Ordering F2-1593

The phonons are the learned potential's, from a supercell of 1680 atoms. In each of 40 shells of Q, 0.25 1/Å thick, 100 vectors were drawn at random. The table gives S(Q, E) in thousandths of fm² per meV and atom, averaged over ranges of Q in 1/Å. Empty rows are skipped. Below the optical modes the scattering comes from few of the vectors, and is the least sure. Warming fills the low modes, but its thermal factor also weakens every one-phonon line, so the warm spectrum can lie under the cold one at high energies.

| Energy (meV) | 20 K, Q 0 to 2 | 20 K, Q 2 to 4 | 20 K, Q 4 to 6 | 20 K, Q 6 to 8 | 20 K, Q 8 to 10 | 300 K, Q 2 to 10 |
| --- | --- | --- | --- | --- | --- | --- |
| 0.0 to 1.1 | 0.5 | 65.1 | 31.2 | 222.7 | 474.7 | 641.1 |
| 1.1 to 2.2 | 2.7 | 102.4 | 261.0 | 464.3 | 482.8 | 1053.1 |
| 2.2 to 3.2 | 11.1 | 150.6 | 372.1 | 670.0 | 889.8 | 1008.5 |
| 3.2 to 4.3 | 12.0 | 146.4 | 357.1 | 614.6 | 823.6 | 876.5 |
| 4.3 to 5.4 | 11.7 | 142.4 | 363.2 | 619.5 | 849.8 | 822.3 |
| 5.4 to 6.5 | 14.4 | 138.3 | 352.8 | 595.0 | 820.7 | 701.8 |
| 6.5 to 7.6 | 14.5 | 122.5 | 318.3 | 520.5 | 721.7 | 558.3 |
| 7.6 to 8.6 | 17.5 | 126.1 | 320.5 | 553.7 | 716.6 | 512.9 |
| 8.6 to 9.7 | 16.9 | 102.2 | 273.7 | 469.4 | 655.7 | 412.2 |
| 9.7 to 10.8 | 12.7 | 81.1 | 215.2 | 366.2 | 556.4 | 301.4 |
| 10.8 to 11.9 | 8.9 | 68.7 | 163.9 | 289.9 | 421.5 | 214.8 |
| 11.9 to 12.9 | 9.4 | 73.4 | 171.8 | 299.5 | 469.7 | 213.0 |
| 12.9 to 14.0 | 10.6 | 73.0 | 186.4 | 328.1 | 503.9 | 211.8 |
| 14.0 to 15.1 | 10.6 | 51.7 | 151.8 | 259.0 | 383.9 | 160.3 |
| 15.1 to 16.2 | 4.7 | 37.9 | 72.0 | 155.0 | 210.1 | 87.2 |
| 16.2 to 17.3 | 4.4 | 29.1 | 71.5 | 113.3 | 188.4 | 74.4 |
| 17.3 to 18.3 | 8.1 | 44.1 | 123.5 | 197.9 | 291.2 | 115.1 |
| 18.3 to 19.4 | 17.6 | 98.1 | 258.0 | 448.4 | 644.4 | 233.5 |
| 19.4 to 20.5 | 20.8 | 109.8 | 277.9 | 481.7 | 723.6 | 256.6 |
| 20.5 to 21.6 | 2.7 | 19.2 | 49.0 | 79.6 | 131.4 | 46.3 |
| 21.6 to 22.7 | 4.6 | 46.1 | 132.6 | 248.9 | 295.6 | 116.3 |
| 22.7 to 23.7 | 3.6 | 40.1 | 84.1 | 166.4 | 223.4 | 80.2 |
| 23.7 to 24.8 | 4.8 | 32.0 | 71.1 | 115.1 | 182.3 | 61.9 |
| 24.8 to 25.9 | 5.9 | 19.7 | 68.3 | 100.4 | 149.0 | 51.8 |
| 25.9 to 27.0 | 2.8 | 26.4 | 57.2 | 105.3 | 167.6 | 53.3 |
| 27.0 to 28.1 | 5.5 | 41.0 | 95.1 | 199.4 | 263.6 | 89.4 |
| 28.1 to 29.1 | 5.7 | 37.5 | 93.6 | 156.1 | 215.8 | 76.9 |
| 29.1 to 30.2 | 2.8 | 23.8 | 51.9 | 91.1 | 145.3 | 46.2 |
| 30.2 to 31.3 | 2.7 | 12.7 | 30.8 | 64.1 | 84.2 | 27.8 |
| 31.3 to 32.4 | 5.4 | 32.0 | 80.7 | 144.1 | 204.2 | 65.2 |
| 32.4 to 33.4 | 5.6 | 27.5 | 77.6 | 142.0 | 195.5 | 62.7 |
| 33.4 to 34.5 | 1.7 | 14.7 | 36.2 | 64.4 | 100.6 | 29.4 |
| 34.5 to 35.6 | 1.7 | 12.2 | 32.9 | 60.3 | 78.1 | 25.7 |
| 35.6 to 36.7 | 1.5 | 10.9 | 28.8 | 51.3 | 74.6 | 22.5 |
| 36.7 to 37.8 | 1.2 | 11.3 | 26.5 | 46.6 | 69.8 | 21.1 |
| 37.8 to 38.8 | 3.4 | 23.0 | 59.8 | 104.0 | 147.1 | 45.4 |
| 38.8 to 39.9 | 2.5 | 14.0 | 39.8 | 60.4 | 99.5 | 28.6 |
| 39.9 to 41.0 | 1.0 | 6.2 | 14.1 | 27.2 | 44.2 | 11.8 |
| 41.0 to 42.1 | 0.2 | 1.5 | 4.3 | 7.8 | 11.6 | 3.3 |

These are the peaks of the mean spectrum at 20 K. A peak is a bin, 0.54 meV wide, that stands over three combined standard errors above the dip between it and any higher one. The search starts after the first bin that lies wholly above 0.1 THz, and at most the ten highest are listed.

| Energy (meV) | THz | S (fm² per meV and atom) | Standard error of S over ten batches of directions |
| --- | --- | --- | --- |
| 3.0 | 0.72 | 0.5344 | ±0.0189 |
| 13.2 | 3.20 | 0.2745 | ±0.0091 |
| 19.7 | 4.76 | 0.4593 | ±0.0086 |
| 22.4 | 5.41 | 0.1904 | ±0.0090 |
| 27.8 | 6.72 | 0.1855 | ±0.0085 |
| 32.1 | 7.76 | 0.1286 | ±0.0046 |
| 38.6 | 9.33 | 0.0888 | ±0.0024 |

### Ordering F2-169

The phonons are the learned potential's, from a supercell of 1680 atoms. In each of 40 shells of Q, 0.25 1/Å thick, 100 vectors were drawn at random. The table gives S(Q, E) in thousandths of fm² per meV and atom, averaged over ranges of Q in 1/Å. Empty rows are skipped. Below the optical modes the scattering comes from few of the vectors, and is the least sure. Warming fills the low modes, but its thermal factor also weakens every one-phonon line, so the warm spectrum can lie under the cold one at high energies.

| Energy (meV) | 20 K, Q 0 to 2 | 20 K, Q 2 to 4 | 20 K, Q 4 to 6 | 20 K, Q 6 to 8 | 20 K, Q 8 to 10 | 300 K, Q 2 to 10 |
| --- | --- | --- | --- | --- | --- | --- |
| 0.0 to 1.1 | 0.9 | 45.6 | 54.7 | 190.6 | 474.6 | 617.0 |
| 1.1 to 2.2 | 4.3 | 116.1 | 298.7 | 574.7 | 553.6 | 1191.4 |
| 2.2 to 3.2 | 12.4 | 156.3 | 371.3 | 657.1 | 873.9 | 961.9 |
| 3.2 to 4.3 | 12.9 | 148.3 | 399.1 | 679.5 | 915.2 | 957.0 |
| 4.3 to 5.4 | 12.4 | 149.7 | 373.9 | 641.9 | 861.6 | 867.7 |
| 5.4 to 6.5 | 11.6 | 125.4 | 316.1 | 534.9 | 725.7 | 650.9 |
| 6.5 to 7.6 | 13.3 | 117.8 | 314.2 | 513.7 | 683.0 | 560.9 |
| 7.6 to 8.6 | 15.3 | 111.3 | 285.9 | 500.8 | 672.5 | 479.8 |
| 8.6 to 9.7 | 16.2 | 102.1 | 277.8 | 461.2 | 646.0 | 419.7 |
| 9.7 to 10.8 | 13.3 | 86.3 | 217.9 | 391.7 | 575.1 | 322.0 |
| 10.8 to 11.9 | 8.8 | 66.1 | 162.2 | 283.0 | 413.9 | 215.5 |
| 11.9 to 13.0 | 8.5 | 63.6 | 154.4 | 261.9 | 429.9 | 196.6 |
| 13.0 to 14.0 | 10.3 | 72.6 | 179.5 | 319.6 | 479.2 | 211.4 |
| 14.0 to 15.1 | 11.3 | 62.0 | 175.7 | 302.1 | 448.2 | 188.6 |
| 15.1 to 16.2 | 6.2 | 41.0 | 92.1 | 185.3 | 263.2 | 105.7 |
| 16.2 to 17.3 | 4.6 | 30.8 | 74.7 | 114.5 | 192.1 | 75.9 |
| 17.3 to 18.4 | 8.1 | 44.6 | 119.8 | 200.9 | 296.9 | 117.0 |
| 18.4 to 19.4 | 16.1 | 87.5 | 232.1 | 410.8 | 573.7 | 218.7 |
| 19.4 to 20.5 | 22.4 | 120.6 | 301.0 | 525.3 | 785.9 | 282.8 |
| 20.5 to 21.6 | 3.0 | 21.1 | 54.5 | 95.5 | 147.6 | 51.7 |
| 21.6 to 22.7 | 4.5 | 44.7 | 128.5 | 230.7 | 284.7 | 110.3 |
| 22.7 to 23.8 | 3.5 | 40.9 | 84.2 | 159.6 | 217.5 | 78.9 |
| 23.8 to 24.8 | 5.2 | 31.5 | 71.2 | 118.8 | 186.6 | 63.0 |
| 24.8 to 25.9 | 5.7 | 19.3 | 64.7 | 100.4 | 153.4 | 51.1 |
| 25.9 to 27.0 | 2.8 | 27.1 | 59.3 | 107.6 | 168.8 | 54.8 |
| 27.0 to 28.1 | 5.8 | 42.1 | 98.2 | 199.8 | 270.0 | 90.9 |
| 28.1 to 29.2 | 5.5 | 37.3 | 91.5 | 155.2 | 215.9 | 76.1 |
| 29.2 to 30.2 | 2.8 | 23.0 | 50.7 | 90.1 | 142.5 | 45.5 |
| 30.2 to 31.3 | 2.9 | 13.2 | 32.2 | 69.4 | 98.0 | 30.2 |
| 31.3 to 32.4 | 5.4 | 32.6 | 83.3 | 143.7 | 204.7 | 65.8 |
| 32.4 to 33.5 | 5.3 | 27.2 | 75.8 | 131.7 | 194.5 | 60.6 |
| 33.5 to 34.5 | 1.7 | 14.0 | 33.7 | 65.1 | 93.5 | 28.2 |
| 34.5 to 35.6 | 1.7 | 11.5 | 33.7 | 58.7 | 81.3 | 25.7 |
| 35.6 to 36.7 | 1.5 | 11.3 | 29.0 | 51.4 | 78.0 | 23.0 |
| 36.7 to 37.8 | 1.2 | 11.5 | 27.4 | 49.7 | 66.5 | 21.5 |
| 37.8 to 38.9 | 3.5 | 23.7 | 62.6 | 104.9 | 148.9 | 46.6 |
| 38.9 to 39.9 | 2.3 | 12.9 | 35.9 | 59.5 | 94.1 | 27.0 |
| 39.9 to 41.0 | 0.9 | 5.8 | 13.3 | 25.6 | 41.2 | 11.2 |
| 41.0 to 42.1 | 0.2 | 1.4 | 4.0 | 7.6 | 10.0 | 3.0 |

These are the peaks of the mean spectrum at 20 K. A peak is a bin, 0.54 meV wide, that stands over three combined standard errors above the dip between it and any higher one. The search starts after the first bin that lies wholly above 0.1 THz, and at most the ten highest are listed.

| Energy (meV) | THz | S (fm² per meV and atom) | Standard error of S over ten batches of directions |
| --- | --- | --- | --- |
| 4.6 | 1.11 | 0.5436 | ±0.0176 |
| 13.8 | 3.33 | 0.2742 | ±0.0084 |
| 19.7 | 4.76 | 0.4635 | ±0.0065 |
| 22.4 | 5.42 | 0.1745 | ±0.0082 |
| 27.8 | 6.72 | 0.1789 | ±0.0073 |
| 32.7 | 7.90 | 0.1333 | ±0.0044 |
| 38.6 | 9.33 | 0.0883 | ±0.0023 |

### Limits

As a test, six supercells were drawn from the harmonic phonons' own distribution of displacements, with zero-point motion. This is the rms force that the harmonic constants miss in them, as a share of the whole, at the first of 100, 300 and 600 K where it passes 40%. The test's supercell is smaller than the phonons', and has harmonic constants of its own. A large share need not shift an element's mean frequency much.

| T (K) | All atoms of ordering F2-648 | Cl | K | Rb | Tl | V |
| --- | --- | --- | --- | --- | --- | --- |
| 300 | 31% | 31% | 58% | 41% | 57% | 24% |
| 600 | 46% | 45% | 75% | 62% | 68% | 35% |

| T (K) | All atoms of ordering F2-1593 | Cl | Rb | K | Tl | V |
| --- | --- | --- | --- | --- | --- | --- |
| 100 | 20% | 20% | 30% | 40% | 33% | 19% |
| 600 | 51% | 50% | 60% | 81% | 79% | 34% |

| T (K) | All atoms of ordering F2-169 | Cl | Tl | Rb | V | K |
| --- | --- | --- | --- | --- | --- | --- |
| 100 | 19% | 19% | 40% | 25% | 18% | 32% |
| 600 | 56% | 54% | 85% | 60% | 35% | 87% |

The bars cover the sampling alone. Incoherent scattering, absorption, scattering by several phonons and the modes' widths are left out, as is which Q and E an instrument can reach. For these phonons DFT's structure of ordering F2-648 was relaxed afresh in the learned potential, which changed it by −1.2% in volume and up to 0.60 Å in an atom's place. The phonons are those of the result, which can differ from the search's structure too. As relaxed in the potential, ordering F2-648 has only the symmetry P1 within the tolerance used, so tensors' entries that DFT's Pm forbids, and small differences between its equal sites, shouldn't be trusted. With the force constants interpolated between the supercell's own wave vectors, ordering F2-1593 has imaginary modes down to 0.11i THz, which are left out of any sum that meets them. At q = (0, 0, 1/5) in the conventional cell's reciprocal axes, interpolation gives 0.11i THz, and a supercell that holds that wave vector gives 0.11i THz. So the potential has a weak instability there, and values that hang on the lowest modes are unsure. In ordering F2-648 46% of the rms force at 600 K isn't harmonic, so its values at that temperature and above are rough. For K in ordering F2-648 58% of the rms force isn't harmonic at 300 K, so that element's motion is rough from there. In ordering F2-1593 51% of the rms force at 600 K isn't harmonic, so its values at that temperature and above are rough. For K in ordering F2-1593 40% of the rms force isn't harmonic at 100 K, so that element's motion is rough from there. In ordering F2-169 56% of the rms force at 600 K isn't harmonic, so its values at that temperature and above are rough. For Tl in ordering F2-169 40% of the rms force isn't harmonic at 100 K, so that element's motion is rough from there. No separate long-range electric term is added to the phonons, so the splitting of longitudinal from transverse optical modes is missing at Γ and rough near it. The potential has no spins, and magnetic scattering is left out.

## Powder patterns and thermal motion of polymorph F2

DFT here is VASP in r²SCAN+rVV10.

The phonons here are calculated in the learned interatomic potential that was used for the structure search.

A powder pattern is how a laboratory would recognise the phase. The lines' places follow from the cell by Bragg's law, λ = 2d sin θ, and their strengths from the structure factor F = Σ f·exp(−2π² g·U·g)·exp(2πi g·r), summed over the atoms. Here g is the reciprocal vector of length 1/d, r an atom's place, U its tensor of mean square displacements, and f its scattering strength. For X-rays f starts at the atomic number and falls with sin θ/λ, and for neutrons it's a fixed length, which doesn't grow with the atomic number. Both come from standard tables for neutral, natural atoms. The wavelength is set to λ = 1.5406 Å (copper Kα₁) throughout.

Polymorph F2 is an ensemble of orderings. Patterns were simulated for ordering F2-648 (Pm, 60 atoms), ordering F2-1593 (P1, 60 atoms) and ordering F2-169 (P1, 60 atoms), which stand for 54%, 24% and 19% of its weight at 300 K, each for itself and for any uncalculated orderings that are assigned to it. The drawn pattern is their sum with those weights. Each is a periodic ordering, so disorder within a crystal isn't included.

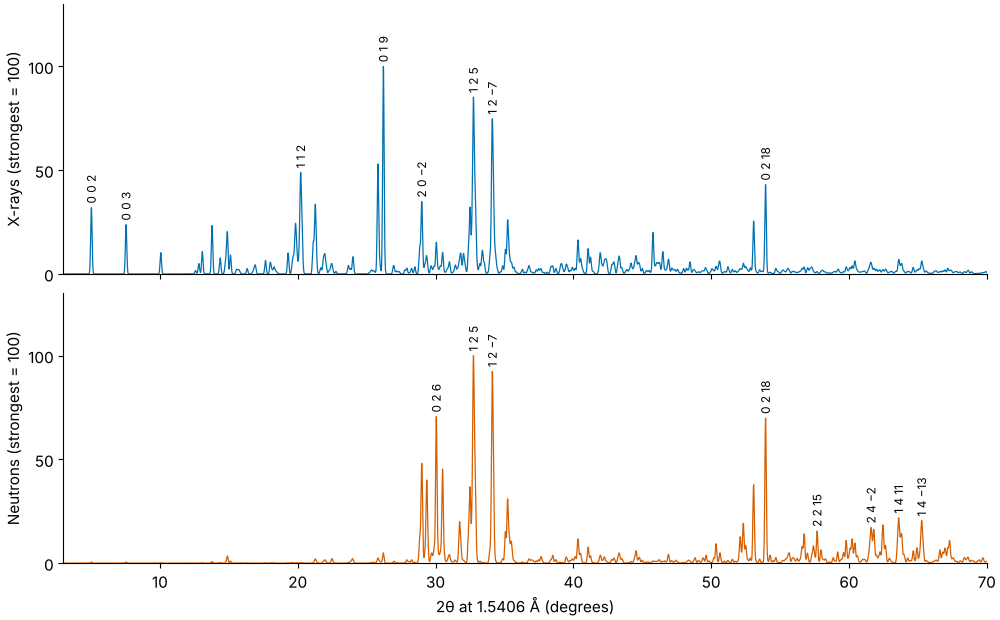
The calculated powder pattern of ordering F2-648, ordering F2-1593 and ordering F2-169, added by their weights as separate crystallites, for X-rays (top) and neutrons (bottom). Lines are given a full width of 0.12°, and some strong peaks are labelled, in the conventional cell of ordering F2-648, by the reflection that adds the most at their top. Every ordering is drawn in its static cell, since not all have an expansion.

### Ordering F2-648

DFT's static cell, in Pm, has a = 6.186, b = 6.897 and c = 35.221 Å, with α = 90.0°, β = 94.3° and γ = 89.9°. The thermal strain comes from the learned potential's phonons in twelve strained cells. To first order it is the elastic compliance times Σ E·γ/V, where E is a mode's energy with its zero-point part, γ its Grüneisen tensor and V the volume. At 300 K that gives 0.03%, 1.11% and 1.69% along a, b and c. The cell then has a = 6.187, b = 6.974 and c = 35.818 Å, with α = 90.0°, β = 94.5° and γ = 89.9°, which is 2.8% larger in volume. The fractional coordinates are left as DFT's.

#### Thermal motion

An atom of mass m has U = Σ E·e·e*/(m·ω²), averaged over the mesh's wave vectors and summed over the branches, where E is a mode's energy with its zero-point part and e the atom's part of its eigenvector. These come from the learned potential's harmonic phonons, on a mesh of 12×10×2. A finite mesh misses a little of the longest waves' motion. At 300 K the distinct sites have the following, in Å², with B = 8π²U for the mean.

| Element and Wyckoff letter | x | y | z | Least U | Middle | Greatest | Mean U | B |
| --- | --- | --- | --- | --- | --- | --- | --- | --- |
| Cl c | 0.6933 | 0.2421 | 0.9716 | 0.0143 | 0.0233 | 0.0306 | 0.0227 | 1.80 |
| Cl c | 0.8527 | 0.7439 | 0.5269 | 0.0154 | 0.0235 | 0.0321 | 0.0237 | 1.87 |
| Cl a | 0.1834 | 0.9996 | 0.9445 | 0.0148 | 0.0231 | 0.0279 | 0.0219 | 1.73 |
| Cl b | 0.3676 | 0.4995 | 0.5541 | 0.0153 | 0.0210 | 0.0423 | 0.0262 | 2.07 |
| Cl c | 0.5506 | 0.2417 | 0.6381 | 0.0148 | 0.0208 | 0.0356 | 0.0237 | 1.87 |
| Cl c | 0.0757 | 0.2417 | 0.6944 | 0.0146 | 0.0215 | 0.0300 | 0.0220 | 1.74 |
| Cl a | 0.0434 | 0.9996 | 0.6110 | 0.0148 | 0.0205 | 0.0293 | 0.0215 | 1.70 |
| Cl a | 0.5894 | 0.9995 | 0.7212 | 0.0149 | 0.0202 | 0.0387 | 0.0246 | 1.94 |
| Cl c | 0.4769 | 0.7432 | 0.8042 | 0.0149 | 0.0226 | 0.0327 | 0.0234 | 1.85 |
| Cl c | 0.0009 | 0.7437 | 0.8597 | 0.0147 | 0.0232 | 0.0299 | 0.0226 | 1.78 |
| Cl b | 0.9647 | 0.4999 | 0.7769 | 0.0145 | 0.0215 | 0.0341 | 0.0234 | 1.84 |
| Cl b | 0.5137 | 0.4999 | 0.8869 | 0.0145 | 0.0216 | 0.0350 | 0.0237 | 1.87 |
| Cl c | 0.3327 | 0.7434 | 0.4716 | 0.0158 | 0.0228 | 0.0375 | 0.0254 | 2.00 |
| Cl c | 0.2158 | 0.2428 | 0.0279 | 0.0142 | 0.0237 | 0.0277 | 0.0219 | 1.73 |
| Cl b | 0.8245 | 0.5000 | 0.4440 | 0.0150 | 0.0219 | 0.0353 | 0.0241 | 1.90 |
| Cl a | 0.7274 | 0.9997 | 0.0550 | 0.0149 | 0.0230 | 0.0277 | 0.0218 | 1.72 |
| Cl c | 0.8612 | 0.7446 | 0.1427 | 0.0148 | 0.0221 | 0.0320 | 0.0230 | 1.81 |
| Cl c | 0.3818 | 0.7419 | 0.1984 | 0.0148 | 0.0215 | 0.0324 | 0.0229 | 1.81 |
| Cl b | 0.3502 | 0.4997 | 0.1149 | 0.0149 | 0.0217 | 0.0284 | 0.0217 | 1.71 |
| Cl b | 0.8934 | 0.4997 | 0.2253 | 0.0150 | 0.0199 | 0.0399 | 0.0250 | 1.97 |
| Cl c | 0.1121 | 0.2438 | 0.3065 | 0.0162 | 0.0212 | 0.0451 | 0.0275 | 2.17 |
| Cl c | 0.6307 | 0.2440 | 0.3616 | 0.0159 | 0.0219 | 0.0404 | 0.0261 | 2.06 |
| Cl a | 0.6019 | 0.0002 | 0.2790 | 0.0154 | 0.0197 | 0.0444 | 0.0265 | 2.09 |
| Cl a | 0.1445 | 0.9995 | 0.3890 | 0.0154 | 0.0202 | 0.0440 | 0.0266 | 2.10 |
| K a | 0.4276 | 0.0000 | 0.5537 | 0.0283 | 0.0445 | 0.0840 | 0.0523 | 4.13 |
| Rb b | 0.9774 | 0.4994 | 0.6121 | 0.0209 | 0.0267 | 0.0481 | 0.0319 | 2.52 |
| Tl b | 0.5182 | 0.4994 | 0.7213 | 0.0301 | 0.0504 | 0.0645 | 0.0483 | 3.81 |
| Tl a | 0.0315 | 0.9998 | 0.7779 | 0.0306 | 0.0416 | 0.0644 | 0.0455 | 3.59 |
| V a | 0.9551 | 0.9997 | 0.9997 | 0.0150 | 0.0157 | 0.0176 | 0.0161 | 1.27 |
| V a | 0.4548 | 0.9997 | 0.9997 | 0.0149 | 0.0156 | 0.0176 | 0.0160 | 1.27 |
| V a | 0.8131 | 0.9996 | 0.6661 | 0.0151 | 0.0158 | 0.0160 | 0.0156 | 1.24 |
| V a | 0.3134 | 0.9996 | 0.6664 | 0.0151 | 0.0156 | 0.0157 | 0.0155 | 1.22 |
| V b | 0.7405 | 0.4999 | 0.8320 | 0.0155 | 0.0157 | 0.0165 | 0.0159 | 1.26 |
| V b | 0.2402 | 0.4999 | 0.8319 | 0.0157 | 0.0158 | 0.0165 | 0.0160 | 1.26 |
| V b | 0.5942 | 0.4998 | 0.4990 | 0.0165 | 0.0167 | 0.0171 | 0.0168 | 1.32 |
| V b | 0.0935 | 0.4998 | 0.4994 | 0.0156 | 0.0168 | 0.0170 | 0.0165 | 1.30 |
| V b | 0.1220 | 0.4998 | 0.1703 | 0.0156 | 0.0159 | 0.0162 | 0.0159 | 1.25 |
| V b | 0.6222 | 0.4998 | 0.1703 | 0.0155 | 0.0159 | 0.0162 | 0.0159 | 1.25 |
| V a | 0.3722 | 0.9999 | 0.3339 | 0.0155 | 0.0167 | 0.0171 | 0.0164 | 1.30 |
| V a | 0.8722 | 0.9999 | 0.3341 | 0.0148 | 0.0165 | 0.0176 | 0.0163 | 1.29 |
| Tl a | 0.7557 | 0.9994 | 0.4449 | 0.0265 | 0.0425 | 0.0698 | 0.0463 | 3.65 |
| K a | 0.9768 | 0.0002 | 0.2238 | 0.0232 | 0.0401 | 0.0632 | 0.0422 | 3.33 |
| K b | 0.2119 | 0.5002 | 0.3889 | 0.0259 | 0.0434 | 0.0827 | 0.0506 | 4.00 |
| K b | 0.5205 | 0.4997 | 0.2806 | 0.0223 | 0.0392 | 0.0703 | 0.0439 | 3.47 |
| Rb b | 0.1263 | 0.4996 | 0.9448 | 0.0217 | 0.0274 | 0.0512 | 0.0334 | 2.64 |
| Tl a | 0.5810 | 0.9999 | 0.8868 | 0.0355 | 0.0436 | 0.0739 | 0.0510 | 4.03 |
| Rb b | 0.7642 | 0.4998 | 0.0563 | 0.0247 | 0.0277 | 0.0540 | 0.0355 | 2.80 |
| Rb a | 0.3178 | 0.9996 | 0.1139 | 0.0248 | 0.0276 | 0.0525 | 0.0350 | 2.76 |

| T (K) | Mean U of Cl | Mean U of K | Mean U of Rb | Mean U of Tl | Mean U of V |
| --- | --- | --- | --- | --- | --- |
| 0 | 0.0039 | 0.0062 | 0.0037 | 0.0029 | 0.0024 |
| 100 | 0.0088 | 0.0166 | 0.0117 | 0.0161 | 0.0060 |
| 200 | 0.0162 | 0.0318 | 0.0228 | 0.0319 | 0.0109 |
| 300 | 0.0238 | 0.0473 | 0.0339 | 0.0478 | 0.0161 |
| 400 | 0.0315 | 0.0628 | 0.0452 | 0.0637 | 0.0213 |
| 600 | 0.0470 | 0.0940 | 0.0677 | 0.0954 | 0.0318 |
| 900 | 0.0704 | 0.1408 | 0.1014 | 0.1431 | 0.0475 |

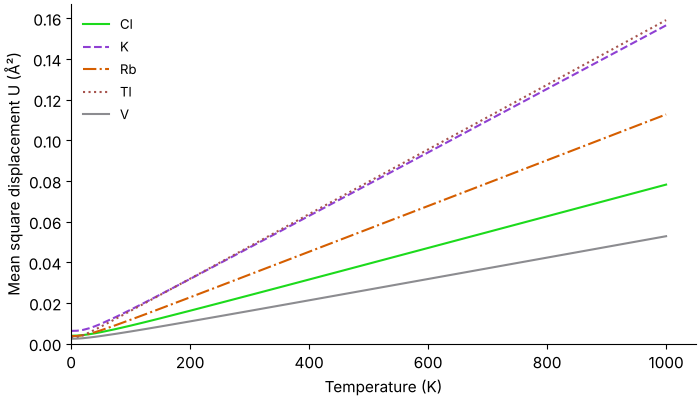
The harmonic mean square displacement along one direction in ordering F2-648, averaged over directions and over each element's atoms. What remains at 0 K is zero-point motion.

#### The strongest X-ray line, worked through

For 1 2 5, d = 2.7566 Å, so 2θ = 32.45° and sin θ/λ = 0.1814 per Å. Each element's sum is over its atoms in the calculated cell of 60, and holds their phases and thermal factors.

| Element | f (electrons) | Sum, real part | Imaginary part |
| --- | --- | --- | --- |
| Cl | 12.57 | −14.689 | 20.268 |
| K | 14.29 | −2.533 | 1.140 |
| Rb | 30.24 | −0.763 | 3.052 |
| Tl | 70.31 | −1.727 | 2.654 |
| V | 17.61 | 0.007 | 0.022 |

Adding f times each sum gives |F| = 660.4 electrons. The line's strength is |F|² times the number of equivalent reflections, 4, times the Lorentz and polarisation factor (1 + cos²2θ)/(sin²θ·cos θ) = 22.8. Neutrons have the same form without the factor 1 + cos²2θ.

#### Lines

From 2θ = 3.1° to 70°, 303 distinct reflections reach 1% of the strongest for X-rays or for neutrons. These are the 150 strongest. Reflections that overlap are listed apart.

| h k l | d (Å) | 2θ (°) | Equivalents | X-ray F (electrons) | X-ray strength (strongest = 100) | Neutron F (fm) | Neutron strength (strongest = 100) |
| --- | --- | --- | --- | --- | --- | --- | --- |
| 0 0 2 | 17.8541 | 4.95 | 2 | 76.7 | 31.6 | 3.4 | 0.3 |
| 0 0 3 | 11.9027 | 7.42 | 2 | 113.6 | 30.7 | 7.9 | 0.6 |
| 0 0 4 | 8.9271 | 9.90 | 2 | 77.0 | 7.9 | 5.9 | 0.2 |
| 0 1 0 | 6.9736 | 12.68 | 2 | 86.3 | 6.0 | 3.8 | 0.0 |
| 0 1 2 | 6.4954 | 13.62 | 4 | 140.8 | 27.7 | 10.9 | 0.7 |
| 1 0 0 | 6.1684 | 14.35 | 2 | 76.2 | 3.7 | 4.2 | 0.0 |
| 0 1 3 | 6.0166 | 14.71 | 4 | 102.0 | 12.4 | 22.1 | 2.6 |
| 1 0 −2 | 5.9760 | 14.81 | 2 | 98.6 | 5.7 | 10.6 | 0.3 |
| 0 0 6 | 5.9514 | 14.87 | 2 | 107.9 | 6.8 | 17.3 | 0.8 |
| 0 1 4 | 5.4952 | 16.12 | 4 | 54.9 | 3.0 | 5.1 | 0.1 |
| 1 0 −4 | 5.2709 | 16.81 | 2 | 118.7 | 6.4 | 5.6 | 0.1 |
| 0 0 7 | 5.1012 | 17.37 | 2 | 135.9 | 7.9 | 11.2 | 0.2 |
| 0 1 5 | 4.9891 | 17.76 | 4 | 66.1 | 3.5 | 4.5 | 0.1 |
| 1 1 −1 | 4.6192 | 19.20 | 4 | 123.9 | 10.6 | 8.1 | 0.2 |
| 1 1 −2 | 4.5403 | 19.54 | 4 | 98.3 | 6.5 | 5.6 | 0.1 |
| 0 1 6 | 4.5266 | 19.60 | 4 | 105.8 | 7.4 | 8.1 | 0.2 |
| 1 0 5 | 4.4977 | 19.72 | 2 | 304.4 | 30.4 | 5.2 | 0.0 |
| 1 0 −6 | 4.4605 | 19.89 | 2 | 204.8 | 13.5 | 8.0 | 0.1 |
| 1 1 2 | 4.4129 | 20.11 | 4 | 271.2 | 46.3 | 8.3 | 0.2 |
| 1 1 −3 | 4.3971 | 20.18 | 4 | 135.6 | 11.5 | 2.6 | 0.0 |
| 1 1 3 | 4.2264 | 21.00 | 4 | 193.3 | 21.5 | 5.1 | 0.1 |
| 1 1 −4 | 4.2070 | 21.10 | 4 | 261.7 | 39.0 | 25.7 | 1.7 |
| 1 0 6 | 4.1250 | 21.53 | 2 | 132.7 | 4.8 | 3.2 | 0.0 |
| 1 0 −7 | 4.0911 | 21.71 | 2 | 226.4 | 13.8 | 41.5 | 2.1 |
| 1 1 −5 | 3.9889 | 22.27 | 4 | 106.3 | 5.8 | 34.8 | 2.8 |
| 1 1 5 | 3.7810 | 23.51 | 4 | 104.0 | 4.9 | 7.6 | 0.1 |
| 0 1 8 | 3.7591 | 23.65 | 4 | 130.1 | 7.6 | 10.4 | 0.2 |
| 0 2 0 | 3.4868 | 25.53 | 2 | 510.6 | 49.9 | 44.3 | 1.8 |
| 0 2 1 | 3.4703 | 25.65 | 4 | 123.3 | 5.8 | 12.4 | 0.3 |
| 0 1 9 | 3.4483 | 25.82 | 4 | 505.8 | 95.6 | 44.8 | 3.5 |
| 0 2 3 | 3.3461 | 26.62 | 4 | 100.7 | 3.5 | 9.2 | 0.1 |
| 1 1 7 | 3.3298 | 26.75 | 4 | 104.8 | 3.8 | 26.9 | 1.2 |
| 0 0 11 | 3.2462 | 27.45 | 2 | 130.5 | 2.8 | 21.7 | 0.4 |
| 1 0 −10 | 3.2006 | 27.85 | 2 | 168.0 | 4.5 | 54.3 | 2.2 |
| 0 1 10 | 3.1782 | 28.05 | 4 | 119.7 | 4.5 | 14.6 | 0.3 |
| 2 0 −1 | 3.0935 | 28.84 | 2 | 327.8 | 15.9 | 135.2 | 12.9 |
| 2 0 0 | 3.0842 | 28.93 | 2 | 141.2 | 2.9 | 41.5 | 1.2 |
| 2 0 −2 | 3.0798 | 28.97 | 2 | 432.3 | 27.3 | 212.9 | 31.8 |
| 2 0 1 | 3.0524 | 29.23 | 2 | 208.9 | 6.3 | 88.6 | 5.4 |
| 2 0 −3 | 3.0438 | 29.32 | 2 | 212.8 | 6.5 | 232.8 | 37.2 |
| 0 2 6 | 3.0083 | 29.67 | 4 | 215.0 | 12.8 | 199.4 | 53.3 |
| 2 0 2 | 3.0001 | 29.76 | 2 | 110.8 | 1.7 | 67.6 | 3.0 |
| 1 0 10 | 2.9908 | 29.85 | 2 | 158.6 | 3.5 | 104.6 | 7.3 |
| 2 0 −4 | 2.9880 | 29.88 | 2 | 63.4 | 0.6 | 63.9 | 2.7 |
| 0 0 12 | 2.9757 | 30.01 | 2 | 255.8 | 8.9 | 210.2 | 29.0 |
| 2 0 3 | 2.9305 | 30.48 | 2 | 56.7 | 0.4 | 132.0 | 11.1 |
| 1 2 −4 | 2.9095 | 30.70 | 4 | 149.4 | 5.8 | 48.9 | 3.0 |
| 0 2 7 | 2.8784 | 31.04 | 4 | 116.9 | 3.4 | 10.6 | 0.1 |
| 1 2 4 | 2.8418 | 31.45 | 4 | 79.9 | 1.6 | 97.0 | 11.3 |
| 2 1 0 | 2.8218 | 31.68 | 4 | 45.4 | 0.5 | 80.9 | 7.8 |
| 2 1 1 | 2.7974 | 31.97 | 4 | 223.4 | 11.8 | 25.6 | 0.8 |
| 1 0 11 | 2.7845 | 32.12 | 2 | 625.6 | 45.9 | 292.4 | 49.4 |
| 1 0 −12 | 2.7660 | 32.34 | 2 | 247.8 | 7.1 | 103.9 | 6.2 |
| 2 1 2 | 2.7570 | 32.45 | 4 | 123.2 | 3.5 | 4.8 | 0.0 |
| 1 2 5 | 2.7566 | 32.45 | 4 | 660.4 | 100.0 | 297.0 | 100.0 |
| 2 0 5 | 2.7542 | 32.48 | 2 | 184.1 | 3.9 | 2.8 | 0.0 |
| 1 2 −6 | 2.7483 | 32.55 | 4 | 299.6 | 20.4 | 102.2 | 11.8 |
| 2 1 −4 | 2.7476 | 32.56 | 4 | 203.7 | 9.4 | 3.2 | 0.0 |
| 1 1 −11 | 2.7330 | 32.74 | 4 | 111.5 | 2.8 | 32.2 | 1.2 |
| 2 1 −5 | 2.6909 | 33.27 | 4 | 220.2 | 10.5 | 13.8 | 0.2 |
| 1 2 6 | 2.6638 | 33.62 | 4 | 224.6 | 10.7 | 82.0 | 7.1 |
| 1 2 −7 | 2.6549 | 33.73 | 4 | 631.1 | 84.0 | 292.9 | 90.5 |
| 2 1 4 | 2.6369 | 33.97 | 4 | 148.7 | 4.6 | 13.5 | 0.2 |
| 2 0 −8 | 2.6354 | 33.99 | 2 | 284.2 | 8.4 | 32.7 | 0.6 |
| 2 1 −6 | 2.6234 | 34.15 | 4 | 254.1 | 13.2 | 32.1 | 1.1 |
| 1 0 12 | 2.6018 | 34.44 | 2 | 254.9 | 6.5 | 76.1 | 2.9 |
| 1 0 −13 | 2.5854 | 34.67 | 2 | 612.7 | 37.3 | 283.3 | 40.2 |
| 1 2 7 | 2.5663 | 34.93 | 4 | 115.0 | 2.6 | 37.8 | 1.4 |
| 1 2 −8 | 2.5571 | 35.06 | 4 | 142.5 | 3.9 | 106.4 | 11.1 |
| 2 0 −9 | 2.5327 | 35.41 | 2 | 198.7 | 3.7 | 56.7 | 1.6 |
| 2 1 6 | 2.4819 | 36.16 | 4 | 141.7 | 3.6 | 28.0 | 0.7 |
| 1 2 8 | 2.4670 | 36.39 | 4 | 163.4 | 4.8 | 49.9 | 2.3 |
| 1 0 −14 | 2.4248 | 37.04 | 2 | 88.7 | 0.7 | 97.5 | 4.2 |
| 2 1 7 | 2.3977 | 37.48 | 4 | 122.8 | 2.5 | 2.0 | 0.0 |
| 2 0 9 | 2.3478 | 38.31 | 2 | 260.7 | 5.4 | 102.6 | 4.4 |
| 2 2 −1 | 2.3154 | 38.86 | 4 | 140.1 | 3.0 | 6.3 | 0.0 |
| 2 1 8 | 2.3117 | 38.93 | 4 | 146.7 | 3.3 | 8.3 | 0.1 |
| 2 1 −10 | 2.2952 | 39.22 | 4 | 132.2 | 2.6 | 6.1 | 0.0 |
| 2 2 −3 | 2.2943 | 39.24 | 4 | 164.4 | 4.1 | 58.5 | 2.7 |
| 2 0 10 | 2.2489 | 40.06 | 2 | 358.8 | 9.3 | 103.0 | 4.1 |
| 2 2 3 | 2.2445 | 40.14 | 4 | 328.5 | 15.5 | 116.9 | 10.5 |
| 2 2 −5 | 2.2379 | 40.27 | 4 | 165.0 | 3.9 | 44.4 | 1.5 |
| 2 2 4 | 2.2065 | 40.87 | 4 | 296.4 | 12.1 | 98.5 | 7.2 |
| 1 1 14 | 2.1798 | 41.39 | 4 | 202.8 | 5.5 | 36.5 | 1.0 |
| 1 2 11 | 2.1762 | 41.46 | 4 | 156.2 | 3.3 | 48.6 | 1.7 |
| 1 1 −15 | 2.1688 | 41.61 | 4 | 150.9 | 3.0 | 6.7 | 0.0 |
| 2 2 5 | 2.1623 | 41.74 | 4 | 225.7 | 6.7 | 56.9 | 2.3 |
| 2 2 −7 | 2.1534 | 41.92 | 4 | 186.0 | 4.5 | 62.8 | 2.8 |
| 1 3 2 | 2.1529 | 41.93 | 4 | 194.8 | 5.0 | 21.8 | 0.3 |
| 2 0 −13 | 2.1357 | 42.28 | 2 | 283.1 | 5.1 | 78.7 | 2.2 |
| 1 3 3 | 2.1301 | 42.40 | 4 | 143.1 | 2.6 | 3.4 | 0.0 |
| 1 3 −4 | 2.1277 | 42.45 | 4 | 183.8 | 4.3 | 44.4 | 1.4 |
| 2 2 −8 | 2.1035 | 42.96 | 4 | 321.4 | 12.8 | 92.0 | 5.8 |
| 1 2 12 | 2.0856 | 43.35 | 4 | 149.8 | 2.7 | 10.5 | 0.1 |
| 1 2 −13 | 2.0774 | 43.53 | 4 | 216.8 | 5.6 | 6.9 | 0.0 |
| 1 1 −16 | 2.0576 | 43.97 | 4 | 210.5 | 5.2 | 14.2 | 0.1 |
| 2 2 −9 | 2.0502 | 44.14 | 4 | 213.2 | 5.3 | 90.2 | 5.3 |
| 2 0 −14 | 2.0455 | 44.24 | 2 | 281.4 | 4.6 | 94.6 | 2.9 |
| 0 3 9 | 2.0055 | 45.17 | 4 | 411.5 | 18.7 | 31.0 | 0.6 |
| 0 0 18 | 1.9838 | 45.70 | 2 | 402.7 | 8.7 | 30.9 | 0.3 |
| 2 1 12 | 1.9782 | 45.83 | 4 | 211.0 | 4.8 | 39.0 | 0.9 |
| 3 1 1 | 1.9617 | 46.24 | 4 | 180.0 | 3.4 | 19.1 | 0.2 |
| 2 0 −15 | 1.9600 | 46.29 | 2 | 307.9 | 5.0 | 112.7 | 3.8 |
| 2 2 9 | 1.9482 | 46.58 | 4 | 183.5 | 3.5 | 57.0 | 1.9 |
| 2 1 13 | 1.9015 | 47.80 | 4 | 182.4 | 3.2 | 18.8 | 0.2 |
| 2 2 10 | 1.8905 | 48.09 | 4 | 249.9 | 6.0 | 34.6 | 0.7 |
| 3 1 5 | 1.8660 | 48.76 | 4 | 87.5 | 0.7 | 74.8 | 3.1 |
| 2 3 1 | 1.8503 | 49.20 | 4 | 198.6 | 3.6 | 7.3 | 0.0 |
| 3 0 −10 | 1.8452 | 49.35 | 2 | 63.8 | 0.2 | 137.0 | 5.0 |
| 2 3 −4 | 1.8357 | 49.62 | 4 | 172.9 | 2.7 | 12.6 | 0.1 |
| 2 2 −13 | 1.8220 | 50.02 | 4 | 174.5 | 2.7 | 3.1 | 0.0 |
| 2 3 −5 | 1.8185 | 50.12 | 4 | 183.2 | 2.9 | 22.4 | 0.3 |
| 3 0 8 | 1.8145 | 50.24 | 2 | 281.2 | 3.4 | 218.6 | 12.4 |
| 2 3 −6 | 1.7972 | 50.76 | 4 | 213.3 | 3.9 | 40.3 | 0.8 |
| 3 2 −4 | 1.7609 | 51.88 | 4 | 145.1 | 1.7 | 154.4 | 11.8 |
| 3 2 2 | 1.7518 | 52.17 | 4 | 262.5 | 5.5 | 203.0 | 20.2 |
| 0 4 0 | 1.7434 | 52.44 | 2 | 760.0 | 22.7 | 347.8 | 29.3 |
| 0 2 18 | 1.7241 | 53.07 | 4 | 741.7 | 42.1 | 342.6 | 55.8 |
| 3 2 4 | 1.7161 | 53.34 | 4 | 192.4 | 2.8 | 71.0 | 2.4 |
| 2 2 −15 | 1.7091 | 53.58 | 4 | 71.1 | 0.4 | 103.1 | 5.0 |
| 3 2 −8 | 1.6864 | 54.36 | 4 | 230.8 | 3.9 | 86.5 | 3.4 |
| 3 1 −13 | 1.6625 | 55.21 | 4 | 117.1 | 1.0 | 86.0 | 3.3 |
| 3 2 −10 | 1.6317 | 56.34 | 4 | 283.4 | 5.4 | 210.9 | 19.2 |
| 2 2 15 | 1.6118 | 57.10 | 4 | 113.0 | 0.8 | 202.0 | 17.3 |
| 3 2 8 | 1.6102 | 57.16 | 4 | 104.7 | 0.7 | 153.7 | 10.0 |
| 2 2 −17 | 1.6019 | 57.48 | 4 | 116.5 | 0.9 | 76.4 | 2.4 |
| 3 0 −16 | 1.5747 | 58.57 | 2 | 230.7 | 1.6 | 185.9 | 7.0 |
| 2 2 16 | 1.5605 | 59.16 | 4 | 261.0 | 4.1 | 184.8 | 13.7 |
| 3 0 14 | 1.5430 | 59.90 | 2 | 165.8 | 0.8 | 164.3 | 5.3 |
| 4 0 1 | 1.5355 | 60.22 | 2 | 286.0 | 2.4 | 184.7 | 6.7 |
| 4 0 −5 | 1.5322 | 60.36 | 2 | 378.5 | 4.1 | 190.5 | 7.1 |
| 2 4 −1 | 1.5195 | 60.92 | 4 | 198.8 | 2.2 | 114.5 | 5.0 |
| 2 4 −2 | 1.5179 | 60.99 | 4 | 253.2 | 3.6 | 176.4 | 11.9 |
| 2 4 −3 | 1.5136 | 61.19 | 4 | 115.6 | 0.7 | 196.2 | 14.7 |
| 2 2 17 | 1.5110 | 61.30 | 4 | 181.1 | 1.8 | 87.0 | 2.9 |
| 1 4 10 | 1.5064 | 61.51 | 4 | 97.2 | 0.5 | 89.7 | 3.0 |
| 0 4 12 | 1.5041 | 61.61 | 4 | 141.2 | 1.1 | 173.2 | 11.3 |
| 2 2 −19 | 1.5019 | 61.71 | 4 | 210.8 | 2.4 | 141.1 | 7.5 |
| 2 4 3 | 1.4990 | 61.85 | 4 | 45.6 | 0.1 | 113.4 | 4.8 |
| 3 3 5 | 1.4884 | 62.33 | 4 | 97.0 | 0.5 | 96.8 | 3.5 |
| 0 0 24 | 1.4878 | 62.36 | 2 | 88.8 | 0.2 | 152.0 | 4.3 |
| 1 0 23 | 1.4785 | 62.80 | 2 | 411.9 | 4.4 | 252.9 | 11.7 |
| 1 4 11 | 1.4779 | 62.83 | 4 | 381.4 | 7.6 | 244.8 | 22.0 |
| 1 4 −12 | 1.4753 | 62.95 | 4 | 154.6 | 1.2 | 88.6 | 2.9 |
| 2 2 −20 | 1.4548 | 63.94 | 4 | 238.0 | 2.9 | 161.8 | 9.4 |
| 1 4 −13 | 1.4459 | 64.38 | 4 | 380.6 | 7.2 | 236.4 | 19.8 |
| 1 0 −25 | 1.4160 | 65.91 | 2 | 376.8 | 3.3 | 234.9 | 9.4 |
| 2 2 −21 | 1.4097 | 66.24 | 4 | 108.0 | 0.5 | 180.9 | 11.1 |
| 4 2 1 | 1.4058 | 66.45 | 4 | 2.4 | 0.0 | 113.2 | 4.3 |
| 2 4 10 | 1.3783 | 67.95 | 4 | 233.8 | 2.4 | 83.1 | 2.3 |

### Ordering F2-1593

DFT's static cell, in P1, has a = 6.179, b = 6.893 and c = 35.269 Å, with α = 90.0°, β = 85.1° and γ = 90.0°. No thermal expansion could be calculated for it, so that cell is used, and a warm sample's lines would shift.

#### Thermal motion

An atom of mass m has U = Σ E·e·e*/(m·ω²), averaged over the mesh's wave vectors and summed over the branches, where E is a mode's energy with its zero-point part and e the atom's part of its eigenvector. These come from the learned potential's harmonic phonons, on a mesh of 12×10×2. A finite mesh misses a little of the longest waves' motion. At 300 K the distinct sites have the following, in Å², with B = 8π²U for the mean.

| Element and Wyckoff letter | x | y | z | Least U | Middle | Greatest | Mean U | B |
| --- | --- | --- | --- | --- | --- | --- | --- | --- |
| Cl a | 0.3054 | 0.5866 | 0.9735 | 0.0155 | 0.0250 | 0.0438 | 0.0281 | 2.22 |
| Cl a | 0.1742 | 0.0915 | 0.5297 | 0.0143 | 0.0226 | 0.0321 | 0.0230 | 1.82 |
| Cl a | 0.3056 | 0.0779 | 0.9728 | 0.0156 | 0.0251 | 0.0432 | 0.0279 | 2.21 |
| Cl a | 0.1740 | 0.5745 | 0.5298 | 0.0143 | 0.0226 | 0.0322 | 0.0230 | 1.82 |
| Cl a | 0.8211 | 0.8307 | 0.9454 | 0.0147 | 0.0223 | 0.0556 | 0.0309 | 2.44 |
| Cl a | 0.6648 | 0.3328 | 0.5565 | 0.0147 | 0.0225 | 0.0282 | 0.0218 | 1.72 |
| Cl a | 0.4624 | 0.5890 | 0.6405 | 0.0147 | 0.0220 | 0.0322 | 0.0229 | 1.81 |
| Cl a | 0.9355 | 0.5910 | 0.6961 | 0.0152 | 0.0209 | 0.0411 | 0.0257 | 2.03 |
| Cl a | 0.4623 | 0.0774 | 0.6402 | 0.0147 | 0.0220 | 0.0325 | 0.0231 | 1.82 |
| Cl a | 0.9356 | 0.0780 | 0.6955 | 0.0151 | 0.0208 | 0.0415 | 0.0258 | 2.04 |
| Cl a | 0.9777 | 0.8322 | 0.6134 | 0.0144 | 0.0198 | 0.0449 | 0.0264 | 2.08 |
| Cl a | 0.4191 | 0.8349 | 0.7233 | 0.0143 | 0.0200 | 0.0370 | 0.0237 | 1.87 |
| Cl a | 0.5408 | 0.0899 | 0.8053 | 0.0145 | 0.0211 | 0.0344 | 0.0233 | 1.84 |
| Cl a | 0.0109 | 0.0918 | 0.8614 | 0.0149 | 0.0206 | 0.0452 | 0.0269 | 2.12 |
| Cl a | 0.5409 | 0.5756 | 0.8048 | 0.0145 | 0.0211 | 0.0351 | 0.0236 | 1.86 |
| Cl a | 0.0112 | 0.5780 | 0.8605 | 0.0149 | 0.0205 | 0.0456 | 0.0270 | 2.13 |
| Cl a | 0.0539 | 0.3311 | 0.7782 | 0.0148 | 0.0193 | 0.0490 | 0.0277 | 2.19 |
| Cl a | 0.5012 | 0.3351 | 0.8885 | 0.0145 | 0.0205 | 0.0335 | 0.0228 | 1.80 |
| Cl a | 0.7004 | 0.0911 | 0.4729 | 0.0142 | 0.0233 | 0.0296 | 0.0224 | 1.77 |
| Cl a | 0.7833 | 0.5898 | 0.0283 | 0.0157 | 0.0246 | 0.0498 | 0.0300 | 2.37 |
| Cl a | 0.7001 | 0.5755 | 0.4729 | 0.0142 | 0.0233 | 0.0298 | 0.0224 | 1.77 |
| Cl a | 0.7834 | 0.0791 | 0.0275 | 0.0156 | 0.0246 | 0.0501 | 0.0301 | 2.38 |
| Cl a | 0.2128 | 0.3337 | 0.4462 | 0.0147 | 0.0233 | 0.0277 | 0.0219 | 1.73 |
| Cl a | 0.2691 | 0.8355 | 0.0555 | 0.0146 | 0.0224 | 0.0542 | 0.0304 | 2.40 |
| Cl a | 0.0769 | 0.0894 | 0.1378 | 0.0151 | 0.0242 | 0.0380 | 0.0258 | 2.03 |
| Cl a | 0.5528 | 0.0888 | 0.1931 | 0.0148 | 0.0252 | 0.0313 | 0.0237 | 1.87 |
| Cl a | 0.0770 | 0.5757 | 0.1374 | 0.0150 | 0.0242 | 0.0380 | 0.0258 | 2.03 |
| Cl a | 0.5526 | 0.5780 | 0.1928 | 0.0148 | 0.0253 | 0.0310 | 0.0237 | 1.87 |
| Cl a | 0.5870 | 0.3321 | 0.1102 | 0.0145 | 0.0231 | 0.0368 | 0.0248 | 1.96 |
| Cl a | 0.0383 | 0.3339 | 0.2204 | 0.0146 | 0.0238 | 0.0353 | 0.0246 | 1.94 |
| Cl a | 0.8939 | 0.5897 | 0.3054 | 0.0147 | 0.0277 | 0.0332 | 0.0252 | 1.99 |
| Cl a | 0.3691 | 0.5893 | 0.3611 | 0.0145 | 0.0266 | 0.0304 | 0.0238 | 1.88 |
| Cl a | 0.8937 | 0.0766 | 0.3054 | 0.0147 | 0.0276 | 0.0334 | 0.0252 | 1.99 |
| Cl a | 0.3689 | 0.0767 | 0.3611 | 0.0146 | 0.0265 | 0.0304 | 0.0238 | 1.88 |
| Cl a | 0.4050 | 0.8335 | 0.2780 | 0.0145 | 0.0274 | 0.0284 | 0.0234 | 1.85 |
| Cl a | 0.8548 | 0.8327 | 0.3882 | 0.0145 | 0.0267 | 0.0333 | 0.0248 | 1.96 |
| Rb a | 0.6011 | 0.8329 | 0.5556 | 0.0195 | 0.0268 | 0.0499 | 0.0320 | 2.53 |
| K a | 0.0496 | 0.3340 | 0.6141 | 0.0300 | 0.0422 | 0.0724 | 0.0482 | 3.81 |
| Tl a | 0.4953 | 0.3326 | 0.7224 | 0.0253 | 0.0375 | 0.0575 | 0.0401 | 3.17 |
| K a | 0.9764 | 0.8341 | 0.7786 | 0.0247 | 0.0429 | 0.0660 | 0.0445 | 3.52 |
| V a | 0.0446 | 0.8333 | 0.0005 | 0.0158 | 0.0168 | 0.0184 | 0.0170 | 1.34 |
| V a | 0.5444 | 0.8333 | 0.0005 | 0.0155 | 0.0173 | 0.0183 | 0.0170 | 1.34 |
| V a | 0.2005 | 0.8337 | 0.6682 | 0.0148 | 0.0156 | 0.0159 | 0.0154 | 1.22 |
| V a | 0.6993 | 0.8338 | 0.6683 | 0.0152 | 0.0159 | 0.0163 | 0.0158 | 1.25 |
| V a | 0.2755 | 0.3336 | 0.8332 | 0.0149 | 0.0160 | 0.0161 | 0.0157 | 1.24 |
| V a | 0.7751 | 0.3337 | 0.8332 | 0.0148 | 0.0156 | 0.0156 | 0.0153 | 1.21 |
| V a | 0.4378 | 0.3331 | 0.5014 | 0.0151 | 0.0156 | 0.0178 | 0.0162 | 1.28 |
| V a | 0.9377 | 0.3332 | 0.5012 | 0.0148 | 0.0152 | 0.0173 | 0.0158 | 1.24 |
| V a | 0.8140 | 0.3331 | 0.1652 | 0.0157 | 0.0161 | 0.0189 | 0.0169 | 1.33 |
| V a | 0.3145 | 0.3331 | 0.1654 | 0.0152 | 0.0159 | 0.0184 | 0.0165 | 1.30 |
| V a | 0.6307 | 0.8331 | 0.3331 | 0.0155 | 0.0156 | 0.0222 | 0.0178 | 1.40 |
| V a | 0.1311 | 0.8331 | 0.3332 | 0.0154 | 0.0154 | 0.0217 | 0.0175 | 1.38 |
| Rb a | 0.2543 | 0.8331 | 0.4459 | 0.0231 | 0.0282 | 0.0572 | 0.0362 | 2.86 |
| Tl a | 0.9977 | 0.8330 | 0.2204 | 0.0376 | 0.0460 | 0.0960 | 0.0599 | 4.73 |
| Tl a | 0.8079 | 0.3333 | 0.3886 | 0.0371 | 0.0471 | 0.0895 | 0.0579 | 4.57 |
| Rb a | 0.4463 | 0.3334 | 0.2778 | 0.0233 | 0.0280 | 0.0568 | 0.0360 | 2.84 |
| K a | 0.8828 | 0.3337 | 0.9454 | 0.0281 | 0.0462 | 0.0822 | 0.0522 | 4.12 |
| Rb a | 0.4329 | 0.8334 | 0.8881 | 0.0208 | 0.0268 | 0.0474 | 0.0316 | 2.50 |
| K a | 0.1980 | 0.3321 | 0.0552 | 0.0257 | 0.0457 | 0.0717 | 0.0477 | 3.77 |
| Tl a | 0.6547 | 0.8335 | 0.1113 | 0.0274 | 0.0397 | 0.0700 | 0.0457 | 3.61 |

| T (K) | Mean U of Cl | Mean U of Rb | Mean U of K | Mean U of Tl | Mean U of V |
| --- | --- | --- | --- | --- | --- |
| 0 | 0.0039 | 0.0036 | 0.0065 | 0.0030 | 0.0024 |
| 100 | 0.0093 | 0.0117 | 0.0170 | 0.0171 | 0.0061 |
| 200 | 0.0171 | 0.0228 | 0.0324 | 0.0340 | 0.0111 |
| 300 | 0.0252 | 0.0340 | 0.0482 | 0.0509 | 0.0164 |
| 400 | 0.0333 | 0.0452 | 0.0640 | 0.0678 | 0.0217 |
| 600 | 0.0498 | 0.0677 | 0.0958 | 0.1017 | 0.0324 |
| 900 | 0.0745 | 0.1015 | 0.1436 | 0.1525 | 0.0485 |

#### The strongest X-ray line, worked through

For 0 2 0, d = 3.4463 Å, so 2θ = 25.83° and sin θ/λ = 0.1451 per Å. Each element's sum is over its atoms in the calculated cell of 60, and holds their phases and thermal factors.

| Element | f (electrons) | Sum, real part | Imaginary part |
| --- | --- | --- | --- |
| Cl | 13.76 | 5.911 | 10.300 |
| Rb | 31.89 | −1.916 | −3.307 |
| K | 15.39 | −1.852 | −3.222 |
| Tl | 73.31 | −1.871 | −3.223 |
| V | 18.83 | −5.842 | −10.122 |

Adding f times each sum gives |F| = 508.9 electrons. The line's strength is |F|² times the number of equivalent reflections, 2, times the Lorentz and polarisation factor (1 + cos²2θ)/(sin²θ·cos θ) = 37.2. Neutrons have the same form without the factor 1 + cos²2θ.

#### Lines

From 2θ = 3.1° to 70°, 460 distinct reflections reach 1% of the strongest for X-rays or for neutrons. These are the 150 strongest. Reflections that overlap are listed apart.

| h k l | d (Å) | 2θ (°) | Equivalents | X-ray F (electrons) | X-ray strength (strongest = 100) | Neutron F (fm) | Neutron strength (strongest = 100) |
| --- | --- | --- | --- | --- | --- | --- | --- |
| 0 0 2 | 17.5699 | 5.03 | 2 | 85.2 | 78.3 | 5.6 | 1.4 |
| 0 0 3 | 11.7133 | 7.54 | 2 | 84.0 | 33.7 | 5.8 | 0.7 |
| 0 0 4 | 8.7850 | 10.06 | 2 | 73.0 | 14.2 | 4.5 | 0.2 |
| 0 1 1 | 6.7642 | 13.08 | 2 | 133.2 | 27.9 | 8.0 | 0.4 |
| 0 1 −1 | 6.7633 | 13.08 | 2 | 132.2 | 27.5 | 7.8 | 0.4 |
| 0 1 2 | 6.4173 | 13.79 | 2 | 114.3 | 18.4 | 10.5 | 0.7 |
| 0 1 −2 | 6.4158 | 13.79 | 2 | 115.3 | 18.7 | 10.8 | 0.7 |
| 1 0 0 | 6.1565 | 14.38 | 2 | 103.2 | 13.8 | 10.7 | 0.6 |
| 1 0 1 | 6.1542 | 14.38 | 2 | 118.9 | 18.3 | 9.7 | 0.5 |
| 1 0 −1 | 5.9780 | 14.81 | 2 | 125.9 | 19.4 | 9.4 | 0.5 |
| 0 1 3 | 5.9413 | 14.90 | 2 | 139.1 | 23.3 | 22.5 | 2.6 |
| 0 1 −3 | 5.9396 | 14.90 | 2 | 140.4 | 23.8 | 22.7 | 2.6 |
| 0 0 6 | 5.8566 | 15.12 | 2 | 146.2 | 25.0 | 18.4 | 1.7 |
| 1 0 3 | 5.6522 | 15.67 | 2 | 94.0 | 9.6 | 6.6 | 0.2 |
| 1 0 −3 | 5.2674 | 16.82 | 2 | 116.8 | 12.8 | 8.6 | 0.3 |
| 0 0 7 | 5.0200 | 17.65 | 2 | 110.2 | 10.3 | 10.9 | 0.4 |
| 1 0 −4 | 4.8507 | 18.27 | 2 | 139.8 | 15.5 | 7.3 | 0.2 |
| 1 0 5 | 4.8405 | 18.31 | 2 | 116.4 | 10.7 | 6.0 | 0.1 |
| 1 1 1 | 4.5915 | 19.32 | 2 | 86.4 | 5.3 | 3.1 | 0.0 |
| 1 −1 1 | 4.5898 | 19.32 | 2 | 86.9 | 5.3 | 3.4 | 0.0 |
| 1 0 −5 | 4.4465 | 19.95 | 2 | 284.5 | 53.6 | 8.9 | 0.2 |
| 1 0 6 | 4.4369 | 20.00 | 2 | 89.4 | 5.3 | 12.8 | 0.5 |
| 0 0 8 | 4.3925 | 20.20 | 2 | 121.3 | 9.5 | 7.6 | 0.2 |
| 1 1 −2 | 4.3751 | 20.28 | 2 | 305.6 | 59.8 | 8.3 | 0.2 |
| −1 1 2 | 4.3743 | 20.28 | 2 | 304.8 | 59.4 | 8.6 | 0.2 |
| 1 1 4 | 4.1811 | 21.23 | 2 | 251.5 | 36.8 | 28.4 | 2.1 |
| 1 −1 4 | 4.1792 | 21.24 | 2 | 251.8 | 36.9 | 28.9 | 2.1 |
| 1 0 7 | 4.0644 | 21.85 | 2 | 266.3 | 38.9 | 38.9 | 3.7 |
| 1 1 −4 | 3.9670 | 22.39 | 2 | 104.3 | 5.7 | 8.7 | 0.2 |
| −1 1 4 | 3.9667 | 22.39 | 2 | 104.6 | 5.7 | 8.5 | 0.2 |
| 1 1 5 | 3.9622 | 22.42 | 2 | 108.6 | 6.1 | 13.5 | 0.4 |
| 1 −1 5 | 3.9604 | 22.43 | 2 | 108.0 | 6.1 | 14.3 | 0.5 |
| 1 1 6 | 3.7316 | 23.83 | 2 | 127.3 | 7.4 | 23.7 | 1.2 |
| 1 −1 6 | 3.7300 | 23.84 | 2 | 129.1 | 7.6 | 24.9 | 1.3 |
| 0 0 10 | 3.5140 | 25.33 | 2 | 115.2 | 5.3 | 4.7 | 0.0 |
| 0 2 0 | 3.4463 | 25.83 | 2 | 508.9 | 100.0 | 44.8 | 3.5 |
| 0 1 9 | 3.3977 | 26.21 | 2 | 503.3 | 94.9 | 45.4 | 3.5 |
| 0 1 −9 | 3.3968 | 26.21 | 2 | 503.4 | 94.8 | 45.4 | 3.5 |
| 2 0 1 | 3.0896 | 28.87 | 2 | 85.9 | 2.3 | 61.0 | 5.3 |
| 2 0 0 | 3.0783 | 28.98 | 2 | 130.0 | 5.1 | 70.4 | 7.0 |
| 2 0 2 | 3.0771 | 28.99 | 2 | 497.0 | 74.6 | 251.1 | 88.9 |
| 2 0 −1 | 3.0440 | 29.32 | 2 | 141.0 | 5.9 | 58.9 | 4.8 |
| 2 0 3 | 3.0418 | 29.34 | 2 | 315.3 | 29.3 | 222.8 | 68.4 |
| 2 0 −2 | 2.9890 | 29.87 | 2 | 64.0 | 1.2 | 88.5 | 10.4 |
| 2 0 4 | 2.9858 | 29.90 | 2 | 60.4 | 1.0 | 87.0 | 10.1 |
| 0 2 6 | 2.9707 | 30.06 | 2 | 230.8 | 14.9 | 198.9 | 52.1 |
| 0 2 −6 | 2.9698 | 30.07 | 2 | 233.3 | 15.2 | 199.5 | 52.4 |
| 1 0 −10 | 2.9454 | 30.32 | 2 | 207.2 | 11.8 | 105.9 | 14.5 |
| 0 0 12 | 2.9283 | 30.50 | 2 | 259.6 | 18.3 | 209.3 | 56.1 |
| 2 0 −3 | 2.9165 | 30.63 | 2 | 34.7 | 0.3 | 116.0 | 17.1 |
| 2 0 −4 | 2.8306 | 31.58 | 2 | 241.2 | 14.6 | 47.4 | 2.7 |
| 2 1 0 | 2.8110 | 31.81 | 2 | 149.3 | 5.5 | 61.8 | 4.5 |
| 2 −1 0 | 2.8104 | 31.82 | 2 | 149.6 | 5.5 | 61.6 | 4.5 |
| 1 2 −4 | 2.8095 | 31.83 | 2 | 249.6 | 15.4 | 102.7 | 12.5 |
| −1 2 4 | 2.8093 | 31.83 | 2 | 249.6 | 15.4 | 103.0 | 12.6 |
| 1 2 5 | 2.8081 | 31.84 | 2 | 154.9 | 5.9 | 50.9 | 3.1 |
| 1 −2 5 | 2.8068 | 31.86 | 2 | 153.2 | 5.8 | 50.3 | 3.0 |
| 2 1 −1 | 2.7848 | 32.12 | 2 | 190.0 | 8.8 | 35.3 | 1.5 |
| −2 1 1 | 2.7843 | 32.12 | 2 | 191.7 | 8.9 | 34.7 | 1.4 |
| 1 0 −11 | 2.7414 | 32.64 | 2 | 648.8 | 98.6 | 294.2 | 97.7 |
| 1 2 −5 | 2.7240 | 32.85 | 2 | 643.3 | 95.6 | 298.7 | 99.5 |
| −1 2 5 | 2.7239 | 32.85 | 2 | 645.9 | 96.4 | 299.5 | 100.0 |
| 2 1 5 | 2.6833 | 33.37 | 2 | 338.4 | 25.6 | 19.0 | 0.4 |
| 2 −1 5 | 2.6825 | 33.38 | 2 | 338.4 | 25.6 | 19.3 | 0.4 |
| 1 2 7 | 2.6292 | 34.07 | 2 | 678.4 | 98.2 | 307.5 | 98.5 |
| 2 0 8 | 2.6287 | 34.08 | 2 | 262.0 | 14.6 | 29.6 | 0.9 |
| 1 −2 7 | 2.6280 | 34.09 | 2 | 678.5 | 98.2 | 308.0 | 98.8 |
| 2 1 6 | 2.6152 | 34.26 | 2 | 221.0 | 10.3 | 25.7 | 0.7 |
| 2 −1 6 | 2.6144 | 34.27 | 2 | 221.5 | 10.3 | 26.2 | 0.7 |
| 1 0 13 | 2.5568 | 35.07 | 2 | 625.5 | 78.4 | 300.4 | 89.2 |
| 2 1 −5 | 2.5424 | 35.27 | 2 | 166.5 | 5.5 | 19.5 | 0.4 |
| −2 1 5 | 2.5421 | 35.28 | 2 | 167.2 | 5.5 | 19.8 | 0.4 |
| 1 2 8 | 2.5317 | 35.43 | 2 | 189.1 | 7.0 | 91.7 | 8.1 |
| 1 −2 8 | 2.5305 | 35.44 | 2 | 189.0 | 7.0 | 91.8 | 8.2 |
| 2 0 9 | 2.5245 | 35.53 | 2 | 280.2 | 15.3 | 54.8 | 2.9 |
| 1 0 14 | 2.3970 | 37.49 | 2 | 206.1 | 7.4 | 84.7 | 6.3 |
| 2 0 −9 | 2.3228 | 38.74 | 2 | 345.3 | 19.2 | 106.1 | 9.3 |
| 2 2 4 | 2.2571 | 39.91 | 2 | 187.9 | 5.3 | 46.9 | 1.7 |
| 2 −2 4 | 2.2562 | 39.93 | 2 | 188.5 | 5.3 | 46.4 | 1.7 |
| 2 2 −3 | 2.2266 | 40.48 | 2 | 292.3 | 12.5 | 106.9 | 8.7 |
| −2 2 3 | 2.2261 | 40.49 | 2 | 292.8 | 12.5 | 107.3 | 8.8 |
| 2 0 −10 | 2.2232 | 40.54 | 2 | 331.6 | 16.0 | 108.8 | 9.0 |
| 2 2 −4 | 2.1876 | 41.23 | 2 | 400.7 | 22.5 | 115.8 | 9.9 |
| −2 2 4 | 2.1872 | 41.24 | 2 | 400.1 | 22.4 | 115.7 | 9.9 |
| 1 3 −2 | 2.1290 | 42.42 | 2 | 223.2 | 6.6 | 20.4 | 0.3 |
| −1 3 2 | 2.1288 | 42.43 | 2 | 219.8 | 6.4 | 22.8 | 0.4 |
| 2 2 8 | 2.0905 | 43.24 | 2 | 317.7 | 12.7 | 107.5 | 7.8 |
| 2 −2 8 | 2.0896 | 43.26 | 2 | 320.2 | 12.9 | 108.2 | 7.9 |
| 1 2 13 | 2.0538 | 44.06 | 2 | 210.7 | 5.4 | 10.9 | 0.1 |
| 1 −2 13 | 2.0529 | 44.08 | 2 | 210.0 | 5.3 | 12.8 | 0.1 |
| 2 2 9 | 2.0370 | 44.44 | 2 | 289.7 | 9.9 | 90.5 | 5.3 |
| 2 −2 9 | 2.0361 | 44.46 | 2 | 290.8 | 10.0 | 91.7 | 5.4 |
| 1 1 16 | 2.0326 | 44.54 | 2 | 235.7 | 6.5 | 16.3 | 0.2 |
| 2 0 14 | 2.0322 | 44.55 | 2 | 427.4 | 21.5 | 127.0 | 10.4 |
| 1 −1 16 | 2.0321 | 44.55 | 2 | 237.7 | 6.7 | 14.5 | 0.1 |
| 0 3 9 | 1.9804 | 45.78 | 2 | 412.0 | 18.8 | 28.6 | 0.5 |
| 0 3 −9 | 1.9799 | 45.79 | 2 | 411.6 | 18.8 | 28.9 | 0.5 |
| 3 1 0 | 1.9670 | 46.11 | 2 | 211.3 | 4.9 | 25.2 | 0.4 |
| 3 −1 0 | 1.9667 | 46.12 | 2 | 212.0 | 4.9 | 25.4 | 0.4 |
| 0 0 18 | 1.9522 | 46.48 | 2 | 400.6 | 17.2 | 29.9 | 0.5 |
| 2 0 15 | 1.9461 | 46.63 | 2 | 274.6 | 8.0 | 100.5 | 6.0 |
| 2 2 −9 | 1.9262 | 47.15 | 2 | 255.5 | 6.8 | 56.4 | 1.9 |
| −2 2 9 | 1.9261 | 47.15 | 2 | 254.1 | 6.7 | 55.0 | 1.8 |
| −2 1 13 | 1.8765 | 48.47 | 2 | 249.2 | 6.0 | 22.1 | 0.3 |
| 2 1 −13 | 1.8765 | 48.47 | 2 | 248.5 | 6.0 | 21.3 | 0.3 |
| 3 0 10 | 1.8420 | 49.44 | 2 | 10.2 | 0.0 | 122.6 | 8.1 |
| 2 3 5 | 1.8043 | 50.55 | 2 | 279.9 | 6.9 | 29.7 | 0.5 |
| 2 −3 5 | 1.8035 | 50.57 | 2 | 277.0 | 6.8 | 27.8 | 0.4 |
| 3 0 −8 | 1.8012 | 50.64 | 2 | 311.9 | 8.6 | 217.1 | 24.4 |
| 3 0 −9 | 1.7558 | 52.04 | 2 | 249.6 | 5.2 | 91.8 | 4.2 |
| 3 2 4 | 1.7541 | 52.10 | 2 | 150.5 | 1.9 | 142.9 | 10.1 |
| 3 −2 4 | 1.7535 | 52.12 | 2 | 147.5 | 1.8 | 139.8 | 9.6 |
| 3 2 −2 | 1.7420 | 52.49 | 2 | 316.8 | 8.1 | 205.7 | 20.6 |
| −3 2 2 | 1.7416 | 52.50 | 2 | 320.0 | 8.3 | 208.7 | 21.2 |
| 0 4 0 | 1.7232 | 53.11 | 2 | 751.7 | 44.7 | 344.1 | 56.7 |
| 0 2 18 | 1.6989 | 53.93 | 2 | 734.3 | 41.2 | 341.5 | 54.4 |
| 0 2 −18 | 1.6984 | 53.94 | 2 | 734.7 | 41.2 | 342.0 | 54.6 |
| 3 2 9 | 1.6535 | 55.53 | 2 | 274.1 | 5.4 | 104.4 | 4.9 |
| 3 −2 9 | 1.6528 | 55.56 | 2 | 274.3 | 5.4 | 103.8 | 4.8 |
| 3 2 10 | 1.6248 | 56.60 | 2 | 322.6 | 7.1 | 212.8 | 19.6 |
| 3 −2 10 | 1.6242 | 56.62 | 2 | 324.8 | 7.2 | 215.3 | 20.0 |
| 3 2 −8 | 1.5964 | 57.70 | 2 | 61.2 | 0.2 | 140.4 | 8.3 |
| −3 2 8 | 1.5962 | 57.71 | 2 | 58.5 | 0.2 | 137.9 | 8.0 |
| −2 2 15 | 1.5899 | 57.96 | 2 | 172.1 | 1.9 | 199.6 | 16.6 |
| 2 2 −15 | 1.5898 | 57.96 | 2 | 170.6 | 1.9 | 198.2 | 16.4 |
| 3 0 16 | 1.5678 | 58.86 | 2 | 299.8 | 5.6 | 195.9 | 15.6 |
| −2 2 16 | 1.5388 | 60.08 | 2 | 270.5 | 4.4 | 195.0 | 15.0 |
| 2 2 −16 | 1.5387 | 60.08 | 2 | 269.4 | 4.3 | 194.7 | 14.9 |
| 4 0 −1 | 1.5320 | 60.37 | 2 | 254.9 | 3.8 | 180.0 | 12.7 |
| 4 0 5 | 1.5311 | 60.41 | 2 | 450.6 | 12.0 | 217.6 | 18.5 |
| 3 0 −14 | 1.5261 | 60.63 | 2 | 161.5 | 1.5 | 149.3 | 8.7 |
| 2 4 2 | 1.5037 | 61.63 | 2 | 288.1 | 4.7 | 206.9 | 16.2 |
| 2 −4 2 | 1.5032 | 61.65 | 2 | 290.8 | 4.8 | 208.1 | 16.4 |
| 2 4 3 | 1.4996 | 61.82 | 2 | 177.4 | 1.8 | 184.1 | 12.8 |
| 2 −4 3 | 1.4990 | 61.84 | 2 | 179.7 | 1.8 | 187.0 | 13.2 |
| 0 4 12 | 1.4853 | 62.48 | 2 | 144.0 | 1.1 | 170.9 | 10.9 |
| 0 4 −12 | 1.4849 | 62.50 | 2 | 142.0 | 1.1 | 170.5 | 10.8 |
| 0 0 24 | 1.4642 | 63.49 | 2 | 106.5 | 0.6 | 153.8 | 8.6 |
| −1 4 11 | 1.4590 | 63.74 | 2 | 394.1 | 8.1 | 244.0 | 21.5 |
| 1 4 −11 | 1.4588 | 63.75 | 2 | 394.4 | 8.2 | 243.9 | 21.5 |
| 1 0 −23 | 1.4541 | 63.98 | 2 | 380.3 | 7.5 | 243.8 | 21.4 |
| 2 2 20 | 1.4405 | 64.65 | 2 | 294.0 | 4.4 | 216.0 | 16.5 |
| 2 −2 20 | 1.4400 | 64.68 | 2 | 295.2 | 4.4 | 216.7 | 16.6 |
| 1 4 13 | 1.4292 | 65.23 | 2 | 383.9 | 7.4 | 248.0 | 21.5 |
| 1 −4 13 | 1.4286 | 65.26 | 2 | 387.4 | 7.5 | 249.7 | 21.8 |
| 4 2 −1 | 1.4000 | 66.76 | 2 | 34.7 | 0.1 | 121.9 | 5.0 |
| −4 2 1 | 1.3997 | 66.78 | 2 | 35.6 | 0.1 | 122.8 | 5.1 |
| 1 0 25 | 1.3965 | 66.95 | 2 | 416.3 | 8.2 | 259.9 | 22.8 |
| 2 2 21 | 1.3955 | 67.01 | 2 | 172.8 | 1.4 | 166.6 | 9.3 |
| 2 −2 21 | 1.3950 | 67.03 | 2 | 173.6 | 1.4 | 168.2 | 9.5 |

### Ordering F2-169

DFT's static cell, in P1, has a = 6.181, b = 6.896 and c = 35.206 Å, with α = 90.0°, β = 86.2° and γ = 90.0°. The thermal strain comes from the learned potential's phonons in twelve strained cells. To first order it is the elastic compliance times Σ E·γ/V, where E is a mode's energy with its zero-point part, γ its Grüneisen tensor and V the volume. At 300 K that gives 0.02%, 1.22% and 1.69% along a, b and c. The cell then has a = 6.182, b = 6.981 and c = 35.803 Å, with α = 90.6°, β = 85.0° and γ = 90.7°, which is 2.8% larger in volume. The fractional coordinates are left as DFT's.

#### Thermal motion

An atom of mass m has U = Σ E·e·e*/(m·ω²), averaged over the mesh's wave vectors and summed over the branches, where E is a mode's energy with its zero-point part and e the atom's part of its eigenvector. These come from the learned potential's harmonic phonons, on a mesh of 12×10×2. A finite mesh misses a little of the longest waves' motion. At 300 K the distinct sites have the following, in Å², with B = 8π²U for the mean.

| Element and Wyckoff letter | x | y | z | Least U | Middle | Greatest | Mean U | B |
| --- | --- | --- | --- | --- | --- | --- | --- | --- |
| Cl a | 0.2948 | 0.5874 | 0.9733 | 0.0157 | 0.0206 | 0.0448 | 0.0270 | 2.14 |
| Cl a | 0.1726 | 0.0890 | 0.5281 | 0.0150 | 0.0288 | 0.0324 | 0.0254 | 2.00 |
| Cl a | 0.2952 | 0.0752 | 0.9717 | 0.0160 | 0.0210 | 0.0427 | 0.0265 | 2.10 |
| Cl a | 0.1723 | 0.5774 | 0.5280 | 0.0150 | 0.0288 | 0.0326 | 0.0255 | 2.01 |
| Cl a | 0.8043 | 0.8288 | 0.9451 | 0.0154 | 0.0192 | 0.0429 | 0.0258 | 2.04 |
| Cl a | 0.6612 | 0.3332 | 0.5555 | 0.0147 | 0.0283 | 0.0339 | 0.0256 | 2.02 |
| Cl a | 0.4799 | 0.5904 | 0.6403 | 0.0147 | 0.0243 | 0.0350 | 0.0247 | 1.95 |
| Cl a | 0.9576 | 0.5901 | 0.6961 | 0.0147 | 0.0250 | 0.0280 | 0.0226 | 1.78 |
| Cl a | 0.4797 | 0.0764 | 0.6402 | 0.0148 | 0.0241 | 0.0328 | 0.0239 | 1.89 |
| Cl a | 0.9572 | 0.0769 | 0.6960 | 0.0145 | 0.0247 | 0.0279 | 0.0224 | 1.77 |
| Cl a | 0.9885 | 0.8336 | 0.6129 | 0.0147 | 0.0240 | 0.0286 | 0.0225 | 1.77 |
| Cl a | 0.4468 | 0.8338 | 0.7233 | 0.0148 | 0.0231 | 0.0340 | 0.0240 | 1.90 |
| Cl a | 0.5356 | 0.0888 | 0.8091 | 0.0148 | 0.0213 | 0.0369 | 0.0243 | 1.92 |
| Cl a | 0.0160 | 0.0924 | 0.8650 | 0.0148 | 0.0213 | 0.0327 | 0.0229 | 1.81 |
| Cl a | 0.5357 | 0.5761 | 0.8084 | 0.0150 | 0.0213 | 0.0338 | 0.0233 | 1.84 |
| Cl a | 0.0161 | 0.5763 | 0.8644 | 0.0147 | 0.0210 | 0.0309 | 0.0222 | 1.75 |
| Cl a | 0.0485 | 0.3321 | 0.7812 | 0.0151 | 0.0213 | 0.0289 | 0.0218 | 1.72 |
| Cl a | 0.5072 | 0.3358 | 0.8914 | 0.0153 | 0.0195 | 0.0391 | 0.0247 | 1.95 |
| Cl a | 0.6915 | 0.0887 | 0.4729 | 0.0151 | 0.0288 | 0.0326 | 0.0255 | 2.01 |
| Cl a | 0.7793 | 0.5926 | 0.0287 | 0.0160 | 0.0211 | 0.0440 | 0.0270 | 2.13 |
| Cl a | 0.6913 | 0.5772 | 0.4728 | 0.0150 | 0.0290 | 0.0325 | 0.0255 | 2.01 |
| Cl a | 0.7796 | 0.0801 | 0.0270 | 0.0157 | 0.0206 | 0.0448 | 0.0270 | 2.14 |
| Cl a | 0.2025 | 0.3331 | 0.4454 | 0.0146 | 0.0285 | 0.0340 | 0.0257 | 2.03 |
| Cl a | 0.2699 | 0.8386 | 0.0552 | 0.0154 | 0.0194 | 0.0434 | 0.0261 | 2.06 |
| Cl a | 0.0658 | 0.0884 | 0.1366 | 0.0156 | 0.0243 | 0.0356 | 0.0252 | 1.99 |
| Cl a | 0.5492 | 0.0884 | 0.1916 | 0.0156 | 0.0256 | 0.0313 | 0.0242 | 1.91 |
| Cl a | 0.0661 | 0.5747 | 0.1357 | 0.0158 | 0.0249 | 0.0363 | 0.0257 | 2.03 |
| Cl a | 0.5491 | 0.5788 | 0.1909 | 0.0156 | 0.0262 | 0.0342 | 0.0253 | 2.00 |
| Cl a | 0.5752 | 0.3301 | 0.1089 | 0.0153 | 0.0226 | 0.0393 | 0.0257 | 2.03 |
| Cl a | 0.0381 | 0.3348 | 0.2191 | 0.0151 | 0.0244 | 0.0371 | 0.0255 | 2.01 |
| Cl a | 0.8908 | 0.5909 | 0.3041 | 0.0146 | 0.0268 | 0.0302 | 0.0239 | 1.89 |
| Cl a | 0.3711 | 0.5913 | 0.3606 | 0.0147 | 0.0267 | 0.0311 | 0.0241 | 1.91 |
| Cl a | 0.8905 | 0.0754 | 0.3040 | 0.0147 | 0.0271 | 0.0311 | 0.0243 | 1.92 |
| Cl a | 0.3710 | 0.0759 | 0.3605 | 0.0147 | 0.0271 | 0.0325 | 0.0247 | 1.95 |
| Cl a | 0.3993 | 0.8330 | 0.2771 | 0.0152 | 0.0269 | 0.0282 | 0.0234 | 1.85 |
| Cl a | 0.8621 | 0.8336 | 0.3875 | 0.0151 | 0.0268 | 0.0284 | 0.0234 | 1.85 |
| Tl a | 0.5996 | 0.8332 | 0.5550 | 0.0367 | 0.0453 | 0.0950 | 0.0590 | 4.66 |
| Rb a | 0.0517 | 0.3336 | 0.6135 | 0.0235 | 0.0277 | 0.0526 | 0.0346 | 2.73 |
| Tl a | 0.5029 | 0.3336 | 0.7240 | 0.0349 | 0.0447 | 0.0733 | 0.0510 | 4.03 |
| Rb a | 0.9928 | 0.8332 | 0.7810 | 0.0224 | 0.0278 | 0.0510 | 0.0337 | 2.66 |
| V a | 0.0372 | 0.8338 | 0.0002 | 0.0149 | 0.0168 | 0.0175 | 0.0164 | 1.29 |
| V a | 0.5372 | 0.8338 | 0.0002 | 0.0140 | 0.0163 | 0.0177 | 0.0160 | 1.26 |
| V a | 0.2192 | 0.8336 | 0.6681 | 0.0156 | 0.0159 | 0.0183 | 0.0166 | 1.31 |
| V a | 0.7192 | 0.8335 | 0.6682 | 0.0154 | 0.0157 | 0.0182 | 0.0165 | 1.30 |
| V a | 0.2751 | 0.3334 | 0.8365 | 0.0153 | 0.0155 | 0.0165 | 0.0158 | 1.25 |
| V a | 0.7755 | 0.3335 | 0.8364 | 0.0152 | 0.0159 | 0.0163 | 0.0158 | 1.25 |
| V a | 0.4320 | 0.3331 | 0.5004 | 0.0157 | 0.0160 | 0.0239 | 0.0185 | 1.46 |
| V a | 0.9320 | 0.3331 | 0.5005 | 0.0157 | 0.0160 | 0.0235 | 0.0184 | 1.45 |
| V a | 0.8074 | 0.3327 | 0.1639 | 0.0163 | 0.0168 | 0.0192 | 0.0174 | 1.38 |
| V a | 0.3076 | 0.3326 | 0.1639 | 0.0160 | 0.0168 | 0.0188 | 0.0172 | 1.36 |
| V a | 0.6308 | 0.8334 | 0.3323 | 0.0156 | 0.0161 | 0.0214 | 0.0177 | 1.40 |
| V a | 0.1309 | 0.8334 | 0.3323 | 0.0153 | 0.0159 | 0.0209 | 0.0174 | 1.37 |
| Tl a | 0.2600 | 0.8330 | 0.4454 | 0.0395 | 0.0455 | 0.0925 | 0.0592 | 4.67 |
| Tl a | 0.9929 | 0.8326 | 0.2197 | 0.0368 | 0.0548 | 0.0973 | 0.0630 | 4.97 |
| Rb a | 0.8082 | 0.3335 | 0.3876 | 0.0237 | 0.0287 | 0.0574 | 0.0366 | 2.89 |
| Rb a | 0.4472 | 0.3334 | 0.2763 | 0.0242 | 0.0288 | 0.0593 | 0.0374 | 2.96 |
| K a | 0.8807 | 0.3345 | 0.9470 | 0.0219 | 0.0386 | 0.0741 | 0.0449 | 3.54 |
| K a | 0.4199 | 0.8326 | 0.8905 | 0.0238 | 0.0380 | 0.0658 | 0.0425 | 3.36 |
| K a | 0.1934 | 0.3326 | 0.0541 | 0.0229 | 0.0391 | 0.0752 | 0.0458 | 3.61 |
| K a | 0.6531 | 0.8336 | 0.1106 | 0.0242 | 0.0393 | 0.0747 | 0.0460 | 3.64 |

| T (K) | Mean U of Cl | Mean U of Tl | Mean U of Rb | Mean U of V | Mean U of K |
| --- | --- | --- | --- | --- | --- |
| 0 | 0.0039 | 0.0032 | 0.0037 | 0.0024 | 0.0060 |
| 100 | 0.0091 | 0.0195 | 0.0123 | 0.0063 | 0.0158 |
| 200 | 0.0167 | 0.0387 | 0.0238 | 0.0115 | 0.0302 |
| 300 | 0.0246 | 0.0580 | 0.0356 | 0.0170 | 0.0448 |
| 400 | 0.0326 | 0.0773 | 0.0473 | 0.0225 | 0.0595 |
| 600 | 0.0487 | 0.1160 | 0.0709 | 0.0335 | 0.0891 |
| 900 | 0.0730 | 0.1739 | 0.1063 | 0.0502 | 0.1335 |

#### The strongest X-ray line, worked through

For 1 0 −11, d = 2.7720 Å, so 2θ = 32.27° and sin θ/λ = 0.1804 per Å. Each element's sum is over its atoms in the calculated cell of 60, and holds their phases and thermal factors.

| Element | f (electrons) | Sum, real part | Imaginary part |
| --- | --- | --- | --- |
| Cl | 12.60 | −25.908 | 3.038 |
| Tl | 70.39 | −2.944 | 0.053 |
| Rb | 30.29 | −2.657 | 1.631 |
| V | 17.64 | 0.000 | −0.002 |
| K | 14.32 | −2.898 | −0.571 |

Adding f times each sum gives |F| = 660.9 electrons. The line's strength is |F|² times the number of equivalent reflections, 2, times the Lorentz and polarisation factor (1 + cos²2θ)/(sin²θ·cos θ) = 23.1. Neutrons have the same form without the factor 1 + cos²2θ.

#### Lines

From 2θ = 3.1° to 70°, 471 distinct reflections reach 1% of the strongest for X-rays or for neutrons. These are the 150 strongest. Reflections that overlap are listed apart.

| h k l | d (Å) | 2θ (°) | Equivalents | X-ray F (electrons) | X-ray strength (strongest = 100) | Neutron F (fm) | Neutron strength (strongest = 100) |
| --- | --- | --- | --- | --- | --- | --- | --- |
| 0 0 2 | 17.8335 | 4.95 | 2 | 52.5 | 29.2 | 5.0 | 1.1 |
| 0 0 3 | 11.8890 | 7.43 | 2 | 49.8 | 11.6 | 2.4 | 0.1 |
| 0 0 4 | 8.9167 | 9.91 | 2 | 117.4 | 36.2 | 6.9 | 0.5 |
| 0 1 0 | 6.9801 | 12.67 | 2 | 85.6 | 11.7 | 3.7 | 0.1 |
| 0 1 −1 | 6.8619 | 12.89 | 2 | 104.1 | 16.7 | 4.2 | 0.1 |
| 0 1 1 | 6.8385 | 12.94 | 2 | 104.7 | 16.8 | 4.4 | 0.1 |
| 0 1 −2 | 6.5200 | 13.57 | 2 | 83.7 | 9.7 | 5.8 | 0.2 |
| 0 1 2 | 6.4800 | 13.65 | 2 | 82.8 | 9.4 | 5.3 | 0.2 |
| 1 0 1 | 6.1591 | 14.37 | 2 | 88.8 | 9.8 | 6.5 | 0.2 |
| 0 1 −3 | 6.0433 | 14.65 | 2 | 121.8 | 17.6 | 21.4 | 2.3 |
| 0 1 3 | 5.9957 | 14.76 | 2 | 120.8 | 17.1 | 21.3 | 2.2 |
| 1 0 −1 | 5.9830 | 14.79 | 2 | 135.0 | 21.2 | 7.1 | 0.2 |
| 0 0 6 | 5.9445 | 14.89 | 2 | 127.4 | 18.7 | 16.9 | 1.4 |
| 1 0 3 | 5.6727 | 15.61 | 2 | 104.5 | 11.4 | 4.2 | 0.1 |
| 1 0 −2 | 5.6721 | 15.61 | 2 | 81.6 | 7.0 | 4.8 | 0.1 |
| 0 0 7 | 5.0953 | 17.39 | 2 | 81.2 | 5.5 | 4.0 | 0.1 |
| 0 1 −5 | 5.0118 | 17.68 | 2 | 115.8 | 10.9 | 7.8 | 0.2 |
| 0 1 5 | 4.9665 | 17.84 | 2 | 115.6 | 10.6 | 7.7 | 0.2 |
| 1 0 5 | 4.8750 | 18.18 | 2 | 91.5 | 6.4 | 4.4 | 0.1 |
| 1 0 −4 | 4.8743 | 18.19 | 2 | 127.0 | 12.3 | 10.8 | 0.4 |
| 1 −1 2 | 4.5731 | 19.39 | 2 | 107.6 | 7.8 | 5.5 | 0.1 |
| −1 1 1 | 4.5625 | 19.44 | 2 | 111.7 | 8.3 | 12.1 | 0.4 |
| 1 1 −1 | 4.5229 | 19.61 | 2 | 109.4 | 7.8 | 10.9 | 0.3 |
| 1 1 2 | 4.5130 | 19.66 | 2 | 107.2 | 7.5 | 5.5 | 0.1 |
| 1 0 6 | 4.4749 | 19.82 | 2 | 140.5 | 12.6 | 7.3 | 0.1 |
| 1 0 −5 | 4.4743 | 19.83 | 2 | 290.5 | 54.0 | 8.2 | 0.2 |
| 1 −1 3 | 4.4330 | 20.01 | 2 | 104.1 | 6.8 | 8.3 | 0.2 |
| −1 1 2 | 4.4170 | 20.09 | 2 | 300.3 | 56.1 | 7.6 | 0.2 |
| 1 1 −2 | 4.3871 | 20.23 | 2 | 300.5 | 55.4 | 6.8 | 0.1 |
| 1 1 3 | 4.3721 | 20.30 | 2 | 104.7 | 6.7 | 8.3 | 0.2 |
| 1 −1 4 | 4.2437 | 20.92 | 2 | 248.0 | 35.2 | 31.2 | 2.4 |
| −1 1 3 | 4.2240 | 21.01 | 2 | 118.8 | 8.0 | 9.5 | 0.2 |
| 1 1 −3 | 4.2033 | 21.12 | 2 | 117.7 | 7.8 | 9.3 | 0.2 |
| 1 1 4 | 4.1848 | 21.21 | 2 | 248.2 | 34.2 | 30.1 | 2.2 |
| 1 0 7 | 4.1041 | 21.64 | 2 | 253.3 | 34.2 | 42.0 | 4.0 |
| 1 −1 5 | 4.0244 | 22.07 | 2 | 102.3 | 5.4 | 24.1 | 1.3 |
| 0 1 −8 | 3.7729 | 23.56 | 2 | 157.5 | 11.1 | 12.4 | 0.3 |
| 0 1 8 | 3.7420 | 23.76 | 2 | 158.4 | 11.0 | 12.1 | 0.3 |
| 0 2 0 | 3.4901 | 25.50 | 2 | 509.6 | 98.2 | 44.3 | 3.3 |
| 0 2 −1 | 3.4765 | 25.60 | 2 | 123.5 | 5.7 | 14.5 | 0.3 |
| 1 0 9 | 3.4721 | 25.64 | 2 | 120.8 | 5.5 | 51.6 | 4.4 |
| 0 2 1 | 3.4704 | 25.65 | 2 | 121.7 | 5.5 | 14.8 | 0.4 |
| 0 1 −9 | 3.4598 | 25.73 | 2 | 501.9 | 93.5 | 45.2 | 3.4 |
| 0 1 9 | 3.4329 | 25.93 | 2 | 501.1 | 91.7 | 45.2 | 3.3 |
| 1 −1 8 | 3.3367 | 26.70 | 2 | 126.5 | 5.5 | 11.5 | 0.2 |
| 1 1 8 | 3.2973 | 27.02 | 2 | 126.3 | 5.3 | 12.2 | 0.2 |
| 2 0 1 | 3.0910 | 28.86 | 2 | 187.4 | 10.2 | 77.8 | 8.0 |
| 2 0 2 | 3.0795 | 28.97 | 2 | 495.4 | 70.8 | 258.9 | 87.7 |
| 2 0 0 | 3.0795 | 28.97 | 2 | 173.2 | 8.7 | 82.9 | 9.0 |
| 2 0 3 | 3.0457 | 29.30 | 2 | 253.3 | 18.1 | 197.3 | 49.8 |
| 0 2 −6 | 3.0217 | 29.54 | 2 | 221.6 | 13.6 | 199.3 | 50.1 |
| 0 2 6 | 2.9978 | 29.78 | 2 | 219.7 | 13.1 | 198.7 | 49.0 |
| 2 0 4 | 2.9917 | 29.84 | 2 | 27.1 | 0.2 | 83.0 | 8.5 |
| 2 0 −2 | 2.9915 | 29.84 | 2 | 138.5 | 5.2 | 96.2 | 11.5 |
| 1 −2 3 | 2.9915 | 29.84 | 2 | 138.6 | 5.2 | 42.0 | 2.2 |
| 1 0 11 | 2.9772 | 29.99 | 2 | 166.3 | 7.4 | 58.4 | 4.2 |
| 1 0 −10 | 2.9769 | 29.99 | 2 | 185.8 | 9.3 | 84.7 | 8.8 |
| 0 0 12 | 2.9722 | 30.04 | 2 | 255.7 | 17.5 | 208.8 | 53.3 |
| 1 2 3 | 2.9540 | 30.23 | 2 | 142.6 | 5.4 | 45.4 | 2.5 |
| 2 0 −3 | 2.9204 | 30.59 | 2 | 44.8 | 0.5 | 116.1 | 15.9 |
| −1 2 4 | 2.8423 | 31.45 | 2 | 186.9 | 8.5 | 84.4 | 8.0 |
| 2 0 −4 | 2.8361 | 31.52 | 2 | 213.5 | 11.0 | 63.4 | 4.5 |
| 1 2 −4 | 2.8330 | 31.55 | 2 | 184.5 | 8.2 | 83.3 | 7.7 |
| −2 1 1 | 2.8015 | 31.92 | 2 | 195.0 | 8.9 | 43.2 | 2.0 |
| 2 1 −1 | 2.7815 | 32.16 | 2 | 193.5 | 8.6 | 43.5 | 2.0 |
| 1 0 12 | 2.7723 | 32.26 | 2 | 198.0 | 9.0 | 75.9 | 6.2 |
| 1 0 −11 | 2.7720 | 32.27 | 2 | 660.9 | 100.0 | 305.9 | 100.0 |
| 1 −2 6 | 2.7717 | 32.27 | 2 | 197.7 | 8.9 | 66.3 | 4.7 |
| −1 2 5 | 2.7546 | 32.48 | 2 | 658.9 | 98.0 | 307.4 | 99.7 |
| 1 2 −5 | 2.7492 | 32.54 | 2 | 653.7 | 96.1 | 305.0 | 97.8 |
| 1 2 6 | 2.7328 | 32.74 | 2 | 200.3 | 8.9 | 67.7 | 4.8 |
| 2 −1 5 | 2.7077 | 33.06 | 2 | 334.0 | 24.2 | 24.8 | 0.6 |
| 2 1 5 | 2.6812 | 33.39 | 2 | 331.0 | 23.3 | 24.2 | 0.6 |
| 1 −2 7 | 2.6778 | 33.44 | 2 | 675.1 | 96.6 | 306.3 | 93.8 |
| 2 0 8 | 2.6429 | 33.89 | 2 | 273.2 | 15.4 | 35.4 | 1.2 |
| 2 −1 6 | 2.6408 | 33.92 | 2 | 229.6 | 10.8 | 28.8 | 0.8 |
| 1 2 7 | 2.6400 | 33.93 | 2 | 666.4 | 91.2 | 303.6 | 89.7 |
| 2 1 6 | 2.6148 | 34.27 | 2 | 227.6 | 10.4 | 28.3 | 0.8 |
| 1 0 13 | 2.5909 | 34.59 | 2 | 605.8 | 72.3 | 288.6 | 78.2 |
| 1 −2 8 | 2.5793 | 34.75 | 2 | 169.7 | 5.6 | 88.6 | 7.3 |
| 1 2 8 | 2.5431 | 35.26 | 2 | 166.0 | 5.2 | 86.9 | 6.9 |
| 2 0 9 | 2.5404 | 35.30 | 2 | 223.9 | 9.4 | 55.6 | 2.8 |
| 2 0 10 | 2.4375 | 36.85 | 2 | 186.0 | 5.9 | 47.5 | 1.9 |
| 1 0 14 | 2.4296 | 36.97 | 2 | 144.4 | 3.5 | 85.5 | 6.1 |
| 2 0 −9 | 2.3357 | 38.51 | 2 | 269.2 | 11.3 | 86.7 | 5.8 |
| −2 2 3 | 2.2484 | 40.07 | 2 | 273.2 | 10.6 | 95.1 | 6.5 |
| 2 0 −10 | 2.2371 | 40.28 | 2 | 363.4 | 18.6 | 118.5 | 10.0 |
| 2 2 −3 | 2.2311 | 40.40 | 2 | 271.2 | 10.3 | 94.1 | 6.3 |
| −2 2 4 | 2.2085 | 40.83 | 2 | 412.0 | 23.2 | 125.9 | 11.0 |
| 2 2 −4 | 2.1936 | 41.12 | 2 | 407.2 | 22.3 | 124.5 | 10.6 |
| −1 3 2 | 2.1579 | 41.83 | 2 | 214.2 | 5.9 | 23.3 | 0.4 |
| 1 3 −2 | 2.1474 | 42.04 | 2 | 218.6 | 6.1 | 17.6 | 0.2 |
| 2 −2 8 | 2.1218 | 42.57 | 2 | 324.3 | 13.1 | 106.8 | 7.4 |
| 2 2 8 | 2.0924 | 43.20 | 2 | 318.7 | 12.2 | 104.9 | 6.9 |
| 2 −2 9 | 2.0683 | 43.73 | 2 | 230.2 | 6.2 | 80.9 | 4.0 |
| 1 −1 16 | 2.0678 | 43.74 | 2 | 234.6 | 6.4 | 9.4 | 0.1 |
| 1 1 16 | 2.0533 | 44.07 | 2 | 229.5 | 6.1 | 12.7 | 0.1 |
| 2 0 14 | 2.0521 | 44.10 | 2 | 404.7 | 18.8 | 123.0 | 9.2 |
| 2 2 9 | 2.0398 | 44.37 | 2 | 223.2 | 5.6 | 78.1 | 3.7 |
| 0 3 −9 | 2.0144 | 44.96 | 2 | 406.6 | 18.2 | 32.0 | 0.6 |
| 0 3 9 | 1.9986 | 45.34 | 2 | 406.0 | 17.8 | 31.3 | 0.6 |
| 0 0 18 | 1.9815 | 45.75 | 2 | 391.4 | 16.2 | 31.5 | 0.6 |
| 2 0 15 | 1.9661 | 46.13 | 2 | 281.4 | 8.2 | 96.7 | 5.2 |
| −2 1 13 | 1.8924 | 48.04 | 2 | 259.9 | 6.4 | 28.3 | 0.4 |
| 2 1 −13 | 1.8921 | 48.05 | 2 | 255.6 | 6.2 | 25.4 | 0.3 |
| −2 2 10 | 1.8852 | 48.23 | 2 | 240.5 | 5.4 | 35.4 | 0.7 |
| 2 2 −10 | 1.8817 | 48.33 | 2 | 241.7 | 5.5 | 38.1 | 0.8 |
| 3 0 10 | 1.8498 | 49.22 | 2 | 22.2 | 0.0 | 128.0 | 8.2 |
| 2 −3 5 | 1.8322 | 49.72 | 2 | 272.9 | 6.5 | 30.8 | 0.5 |
| 2 3 5 | 1.8077 | 50.44 | 2 | 272.1 | 6.3 | 34.6 | 0.6 |
| 3 0 −8 | 1.8064 | 50.48 | 2 | 270.4 | 6.2 | 190.6 | 17.5 |
| 3 −2 4 | 1.7707 | 51.57 | 2 | 130.4 | 1.4 | 145.9 | 9.9 |
| 3 0 −9 | 1.7617 | 51.86 | 2 | 260.2 | 5.4 | 112.6 | 5.8 |
| −3 2 2 | 1.7553 | 52.06 | 2 | 261.7 | 5.4 | 181.2 | 15.0 |
| 3 2 4 | 1.7513 | 52.19 | 2 | 132.3 | 1.4 | 149.2 | 10.2 |
| 0 4 0 | 1.7450 | 52.39 | 2 | 757.4 | 44.6 | 347.7 | 54.8 |
| 3 2 −2 | 1.7410 | 52.52 | 2 | 250.5 | 4.9 | 174.5 | 13.8 |
| 0 2 −18 | 1.7299 | 52.88 | 2 | 730.1 | 40.6 | 339.6 | 51.5 |
| 0 2 18 | 1.7165 | 53.33 | 2 | 725.4 | 39.3 | 338.3 | 50.4 |
| 3 −2 9 | 1.6725 | 54.85 | 2 | 273.1 | 5.2 | 117.4 | 5.8 |
| 3 2 9 | 1.6528 | 55.56 | 2 | 266.7 | 4.8 | 115.5 | 5.5 |
| 3 −2 10 | 1.6442 | 55.87 | 2 | 295.8 | 5.9 | 192.6 | 15.2 |
| 3 2 10 | 1.6248 | 56.60 | 2 | 284.9 | 5.3 | 186.8 | 14.0 |
| −3 2 8 | 1.6080 | 57.25 | 2 | 81.5 | 0.4 | 143.7 | 8.1 |
| 2 2 −15 | 1.6057 | 57.33 | 2 | 136.9 | 1.2 | 161.2 | 10.2 |
| −2 2 15 | 1.6049 | 57.37 | 2 | 139.7 | 1.2 | 163.8 | 10.5 |
| 3 2 −8 | 1.6005 | 57.54 | 2 | 86.5 | 0.5 | 147.7 | 8.5 |
| 3 0 16 | 1.5797 | 58.37 | 2 | 233.4 | 3.3 | 166.1 | 10.5 |
| 2 2 −16 | 1.5549 | 59.39 | 2 | 279.6 | 4.6 | 221.3 | 18.2 |
| −2 2 16 | 1.5536 | 59.45 | 2 | 283.0 | 4.7 | 224.0 | 18.6 |
| 3 0 −14 | 1.5350 | 60.24 | 2 | 153.3 | 1.3 | 154.1 | 8.6 |
| 4 0 5 | 1.5327 | 60.34 | 2 | 393.7 | 8.8 | 185.4 | 12.5 |
| 4 0 −1 | 1.5326 | 60.35 | 2 | 264.9 | 4.0 | 196.5 | 14.0 |
| 2 −4 2 | 1.5262 | 60.62 | 2 | 293.7 | 4.8 | 218.7 | 17.2 |
| 2 −4 3 | 1.5226 | 60.78 | 2 | 147.3 | 1.2 | 169.2 | 10.3 |
| 0 4 −12 | 1.5108 | 61.31 | 2 | 139.0 | 1.1 | 172.7 | 10.6 |
| 2 4 2 | 1.5103 | 61.33 | 2 | 283.5 | 4.4 | 212.0 | 15.9 |
| 2 4 3 | 1.5058 | 61.54 | 2 | 137.6 | 1.0 | 161.5 | 9.2 |
| 0 4 12 | 1.4989 | 61.85 | 2 | 138.3 | 1.0 | 172.0 | 10.4 |
| 0 0 24 | 1.4861 | 62.44 | 2 | 86.2 | 0.4 | 149.1 | 7.7 |
| 1 4 −11 | 1.4787 | 62.79 | 2 | 400.7 | 8.3 | 255.2 | 22.3 |
| −1 4 11 | 1.4748 | 62.97 | 2 | 403.9 | 8.4 | 257.4 | 22.6 |
| 1 0 −23 | 1.4739 | 63.02 | 2 | 395.5 | 8.0 | 259.5 | 22.9 |
| 2 −2 20 | 1.4655 | 63.42 | 2 | 278.2 | 3.9 | 202.4 | 13.8 |
| 1 −4 13 | 1.4562 | 63.87 | 2 | 377.7 | 7.1 | 243.3 | 19.8 |
| 2 2 20 | 1.4504 | 64.16 | 2 | 272.0 | 3.6 | 198.9 | 13.1 |
| 1 4 13 | 1.4387 | 64.74 | 2 | 369.0 | 6.6 | 238.6 | 18.6 |
| 2 −2 21 | 1.4198 | 65.72 | 2 | 142.3 | 0.9 | 160.8 | 8.3 |
| 1 0 25 | 1.4171 | 65.86 | 2 | 388.4 | 7.0 | 239.0 | 18.2 |
| 2 2 21 | 1.4056 | 66.47 | 2 | 135.8 | 0.8 | 156.1 | 7.7 |

### Limits

As a test, six supercells were drawn from the harmonic phonons' own distribution of displacements, with zero-point motion. This is the rms force that the harmonic constants miss in them, as a share of the whole, at the first of 100, 300 and 600 K where it passes 40%. The test's supercell is smaller than the phonons', and has harmonic constants of its own. A large share need not shift an element's mean frequency much.

| T (K) | All atoms of ordering F2-648 | Cl | K | Rb | Tl | V |
| --- | --- | --- | --- | --- | --- | --- |
| 300 | 31% | 31% | 58% | 41% | 57% | 24% |
| 600 | 46% | 45% | 75% | 62% | 68% | 35% |

| T (K) | All atoms of ordering F2-1593 | Cl | Rb | K | Tl | V |
| --- | --- | --- | --- | --- | --- | --- |
| 100 | 20% | 20% | 30% | 40% | 33% | 19% |
| 600 | 51% | 50% | 60% | 81% | 79% | 34% |

| T (K) | All atoms of ordering F2-169 | Cl | Tl | Rb | V | K |
| --- | --- | --- | --- | --- | --- | --- |
| 100 | 19% | 19% | 40% | 25% | 18% | 32% |
| 600 | 56% | 54% | 85% | 60% | 35% | 87% |

Texture, absorption, anomalous scattering and diffuse scattering are left out. The thermal strain of ordering F2-648 has less symmetry than DFT's Pm, and is averaged over that group. The part left out reaches 1.23% in one direction, against 2.28% for the whole strain, and would split some lines if it were real. The peaks' angles have no error bar, since the learned potential's relaxed structure is too far from DFT's for their lines to be compared. No thermal expansion could be calculated for ordering F2-1593, so its cell is the static one, and a warm sample's lines would shift. Each ordering is periodic, so lines that come only from its order would be weaker, broader or absent in a disordered sample. The neutron pattern is the nuclei's alone, with no magnetic lines. For these phonons DFT's structure of ordering F2-648 was relaxed afresh in the learned potential, which changed it by −1.2% in volume and up to 0.60 Å in an atom's place. Only the thermal motion and expansion come from the result, which can differ from the search's structure too. As relaxed in the potential, ordering F2-648 has only the symmetry P1 within the tolerance used, so tensors' entries that DFT's Pm forbids, and small differences between its equal sites, shouldn't be trusted. With the force constants interpolated between the supercell's own wave vectors, ordering F2-1593 has imaginary modes down to 0.11i THz, which are left out of any sum that meets them. At q = (0, 0, 1/5) in the conventional cell's reciprocal axes, interpolation gives 0.11i THz, and a supercell that holds that wave vector gives 0.11i THz. So the potential has a weak instability there, and values that hang on the lowest modes are unsure. In ordering F2-648 46% of the rms force at 600 K isn't harmonic, so its values at that temperature and above are rough. For K in ordering F2-648 58% of the rms force isn't harmonic at 300 K, so that element's motion is rough from there. In ordering F2-1593 51% of the rms force at 600 K isn't harmonic, so its values at that temperature and above are rough. For K in ordering F2-1593 40% of the rms force isn't harmonic at 100 K, so that element's motion is rough from there. In ordering F2-169 56% of the rms force at 600 K isn't harmonic, so its values at that temperature and above are rough. For Tl in ordering F2-169 40% of the rms force isn't harmonic at 100 K, so that element's motion is rough from there. No separate long-range electric term is added to the phonons, so the splitting of longitudinal from transverse optical modes is missing at Γ and rough near it.



Further known sources of error: the mesh of k-points or wave vectors.

## Local structure and the atoms' vibrations of polymorph F2

The phonons here are calculated in the learned interatomic potential that was used for the structure search.

Total scattering and X-ray absorption fine structure see distances between atoms, blurred by vibration. Neighbours tend to move together, so the blur is less than their separate motions would give. For two atoms joined by the unit vector d, the mean square relative displacement is σ² = d·U₁·d + d·U₂·d − 2⟨(d·u₁)(d·u₂)⟩, where U is an atom's own mean square displacement and the last term is summed over all the phonons with their phases.

Polymorph F2 is an ensemble of orderings. This covers ordering F2-648 (Pm, 60 atoms), ordering F2-1593 (P1, 60 atoms) and ordering F2-169 (P1, 60 atoms), which stand for 54%, 24% and 19% of its weight at 300 K, each for itself and for any uncalculated orderings that are assigned to it.

### Ordering F2-648

The phonons are the learned potential's, from a supercell of 1680 atoms and a mesh of 12×10×2 wave vectors. Distances are those of its static structure, with no thermal expansion.

#### Near contacts

Each row is a set of contacts that symmetry makes equal, in the first shell of its two elements. Two elements are listed if their shortest distance is within 1.25 times the larger of their nearest-neighbour distances. A shell ends at the widest gap in their distances that begins within 1.35 times the shortest. σ² is in Å². The last column is the share of the two atoms' separate motion at 300 K that their moving together removes.

| Pair | Length (Å) | In the primitive cell | σ² at 20 K | σ² at 100 K | σ² at 200 K | σ² at 300 K | σ² at 450 K | σ² at 600 K | Correlation |
| --- | --- | --- | --- | --- | --- | --- | --- | --- | --- |
| K–Cl | 3.124 | 1 | 0.0061 | 0.0089 | 0.0150 | 0.0216 | 0.0318 | 0.0421 | 48% |
| K–Cl | 3.134 | 1 | 0.0062 | 0.0091 | 0.0153 | 0.0221 | 0.0325 | 0.0431 | 47% |
| K–Cl | 3.192 | 1 | 0.0069 | 0.0112 | 0.0195 | 0.0284 | 0.0420 | 0.0558 | 42% |
| K–Cl | 3.223 | 1 | 0.0073 | 0.0121 | 0.0213 | 0.0311 | 0.0460 | 0.0611 | 37% |
| K–Cl | 3.229 | 1 | 0.0076 | 0.0136 | 0.0242 | 0.0355 | 0.0526 | 0.0699 | 36% |
| K–Cl | 3.229 | 1 | 0.0076 | 0.0133 | 0.0237 | 0.0347 | 0.0515 | 0.0683 | 36% |
| K–Cl | 3.233 | 1 | 0.0075 | 0.0131 | 0.0234 | 0.0342 | 0.0507 | 0.0673 | 38% |
| K–Cl | 3.241 | 1 | 0.0075 | 0.0130 | 0.0231 | 0.0338 | 0.0501 | 0.0665 | 34% |
| K–Cl | 3.258 | 1 | 0.0089 | 0.0159 | 0.0286 | 0.0421 | 0.0625 | 0.0831 | 51% |
| K–Cl | 3.280 | 1 | 0.0094 | 0.0176 | 0.0322 | 0.0474 | 0.0705 | 0.0937 | 52% |
| K–Cl | 3.287 | 1 | 0.0083 | 0.0158 | 0.0286 | 0.0420 | 0.0624 | 0.0829 | 31% |
| K–Cl | 3.287 | 1 | 0.0094 | 0.0173 | 0.0316 | 0.0465 | 0.0692 | 0.0920 | 45% |
| K–Cl | 3.287 | 1 | 0.0095 | 0.0176 | 0.0320 | 0.0472 | 0.0701 | 0.0932 | 45% |
| K–Cl | 3.298 | 1 | 0.0086 | 0.0168 | 0.0307 | 0.0451 | 0.0671 | 0.0892 | 27% |
| K–Cl | 3.298 | 1 | 0.0096 | 0.0179 | 0.0328 | 0.0483 | 0.0718 | 0.0954 | 41% |
| K–Cl | 3.305 | 1 | 0.0099 | 0.0193 | 0.0355 | 0.0523 | 0.0778 | 0.1035 | 43% |
| K–Cl | 3.317 | 1 | 0.0088 | 0.0175 | 0.0321 | 0.0472 | 0.0702 | 0.0934 | 26% |
| K–Cl | 3.334 | 1 | 0.0101 | 0.0196 | 0.0362 | 0.0533 | 0.0794 | 0.1056 | 39% |
| K–Cl | 3.335 | 1 | 0.0101 | 0.0196 | 0.0361 | 0.0533 | 0.0794 | 0.1055 | 36% |
| K–Cl | 3.337 | 1 | 0.0091 | 0.0185 | 0.0339 | 0.0500 | 0.0745 | 0.0990 | 23% |
| K–Cl | 3.345 | 1 | 0.0103 | 0.0206 | 0.0381 | 0.0562 | 0.0837 | 0.1113 | 33% |
| K–Cl | 3.377 | 1 | 0.0109 | 0.0219 | 0.0407 | 0.0602 | 0.0897 | 0.1193 | 31% |
| K–Cl | 3.389 | 1 | 0.0106 | 0.0210 | 0.0389 | 0.0574 | 0.0855 | 0.1137 | 27% |
| K–Cl | 3.419 | 1 | 0.0103 | 0.0205 | 0.0378 | 0.0559 | 0.0832 | 0.1107 | 21% |
| K–Cl | 3.420 | 1 | 0.0119 | 0.0262 | 0.0493 | 0.0730 | 0.1089 | 0.1449 | 22% |
| K–Cl | 3.460 | 1 | 0.0110 | 0.0237 | 0.0443 | 0.0655 | 0.0976 | 0.1299 | 16% |
| K–Cl | 3.475 | 1 | 0.0121 | 0.0271 | 0.0511 | 0.0758 | 0.1131 | 0.1505 | 13% |
| K–Cl | 3.483 | 1 | 0.0121 | 0.0280 | 0.0529 | 0.0785 | 0.1171 | 0.1558 | 11% |
| K–Cl | 3.529 | 1 | 0.0130 | 0.0311 | 0.0590 | 0.0877 | 0.1309 | 0.1742 | 6% |
| K–Cl | 3.570 | 1 | 0.0128 | 0.0293 | 0.0555 | 0.0823 | 0.1229 | 0.1636 | 5% |
| K–Cl | 3.586 | 1 | 0.0124 | 0.0279 | 0.0527 | 0.0781 | 0.1165 | 0.1551 | 3% |
| K–Cl | 3.611 | 1 | 0.0135 | 0.0337 | 0.0642 | 0.0954 | 0.1425 | 0.1898 | −7% |
| K–Cl | 3.666 | 1 | 0.0143 | 0.0370 | 0.0709 | 0.1055 | 0.1576 | 0.2098 | −8% |
| K–Cl | 3.671 | 1 | 0.0142 | 0.0369 | 0.0706 | 0.1050 | 0.1569 | 0.2089 | −10% |
| K–Cl | 3.679 | 1 | 0.0131 | 0.0315 | 0.0599 | 0.0890 | 0.1329 | 0.1769 | −1% |
| K–Cl | 3.688 | 1 | 0.0127 | 0.0295 | 0.0559 | 0.0829 | 0.1238 | 0.1647 | 1% |
| K–Cl | 3.939 | 1 | 0.0127 | 0.0326 | 0.0623 | 0.0925 | 0.1381 | 0.1839 | 0% |
| K–Cl | 3.968 | 1 | 0.0125 | 0.0316 | 0.0602 | 0.0894 | 0.1335 | 0.1777 | 1% |
| K–Cl | 4.000 | 1 | 0.0102 | 0.0224 | 0.0419 | 0.0620 | 0.0924 | 0.1229 | 7% |
| K–Cl | 4.009 | 1 | 0.0129 | 0.0334 | 0.0639 | 0.0949 | 0.1418 | 0.1888 | 6% |
| K–Cl | 4.018 | 1 | 0.0123 | 0.0313 | 0.0596 | 0.0885 | 0.1321 | 0.1759 | 1% |
| K–Cl | 4.037 | 1 | 0.0112 | 0.0264 | 0.0498 | 0.0738 | 0.1101 | 0.1466 | 3% |
| K–Cl | 4.049 | 1 | 0.0124 | 0.0315 | 0.0600 | 0.0891 | 0.1331 | 0.1771 | 1% |
| K–Cl | 4.055 | 1 | 0.0114 | 0.0274 | 0.0519 | 0.0770 | 0.1148 | 0.1528 | 3% |
| K–Cl | 4.067 | 1 | 0.0130 | 0.0338 | 0.0647 | 0.0961 | 0.1436 | 0.1911 | 6% |
| K–Cl | 4.098 | 1 | 0.0112 | 0.0266 | 0.0501 | 0.0743 | 0.1109 | 0.1476 | 2% |
| K–Cl | 4.101 | 1 | 0.0117 | 0.0283 | 0.0536 | 0.0795 | 0.1187 | 0.1580 | 9% |
| K–Cl | 4.176 | 1 | 0.0113 | 0.0266 | 0.0502 | 0.0743 | 0.1109 | 0.1476 | 7% |
| V–Cl | 2.460 | 1 | 0.0030 | 0.0032 | 0.0042 | 0.0056 | 0.0079 | 0.0102 | 83% |
| V–Cl | 2.461 | 1 | 0.0030 | 0.0032 | 0.0042 | 0.0056 | 0.0079 | 0.0103 | 83% |
| V–Cl | 2.461 | 1 | 0.0030 | 0.0032 | 0.0042 | 0.0056 | 0.0078 | 0.0102 | 84% |
| V–Cl | 2.461 | 1 | 0.0030 | 0.0032 | 0.0042 | 0.0055 | 0.0077 | 0.0101 | 83% |
| V–Cl | 2.462 | 1 | 0.0030 | 0.0032 | 0.0042 | 0.0055 | 0.0078 | 0.0102 | 83% |
| V–Cl | 2.463 | 1 | 0.0030 | 0.0032 | 0.0042 | 0.0056 | 0.0079 | 0.0103 | 83% |
| V–Cl | 2.463 | 1 | 0.0030 | 0.0032 | 0.0042 | 0.0056 | 0.0079 | 0.0103 | 83% |
| V–Cl | 2.463 | 1 | 0.0030 | 0.0032 | 0.0042 | 0.0056 | 0.0079 | 0.0103 | 83% |
| V–Cl | 2.463 | 1 | 0.0030 | 0.0032 | 0.0042 | 0.0056 | 0.0079 | 0.0103 | 84% |
| V–Cl | 2.464 | 1 | 0.0030 | 0.0032 | 0.0043 | 0.0057 | 0.0080 | 0.0104 | 83% |
| V–Cl | 2.464 | 1 | 0.0030 | 0.0032 | 0.0042 | 0.0056 | 0.0079 | 0.0103 | 83% |
| V–Cl | 2.464 | 1 | 0.0030 | 0.0032 | 0.0042 | 0.0056 | 0.0079 | 0.0103 | 83% |
| V–Cl | 2.465 | 1 | 0.0030 | 0.0033 | 0.0043 | 0.0057 | 0.0080 | 0.0105 | 84% |
| V–Cl | 2.465 | 1 | 0.0030 | 0.0033 | 0.0043 | 0.0057 | 0.0080 | 0.0105 | 83% |
| V–Cl | 2.466 | 1 | 0.0030 | 0.0033 | 0.0043 | 0.0057 | 0.0081 | 0.0105 | 83% |
| V–Cl | 2.467 | 1 | 0.0031 | 0.0033 | 0.0044 | 0.0058 | 0.0082 | 0.0106 | 82% |
| V–Cl | 2.467 | 1 | 0.0031 | 0.0033 | 0.0044 | 0.0058 | 0.0082 | 0.0107 | 82% |
| V–Cl | 2.467 | 1 | 0.0031 | 0.0033 | 0.0044 | 0.0058 | 0.0082 | 0.0107 | 83% |
| V–Cl | 2.467 | 1 | 0.0030 | 0.0032 | 0.0043 | 0.0057 | 0.0080 | 0.0104 | 82% |
| V–Cl | 2.468 | 1 | 0.0031 | 0.0033 | 0.0044 | 0.0058 | 0.0082 | 0.0107 | 83% |
| V–Cl | 2.468 | 1 | 0.0030 | 0.0032 | 0.0043 | 0.0057 | 0.0080 | 0.0104 | 83% |
| V–Cl | 2.468 | 1 | 0.0031 | 0.0033 | 0.0043 | 0.0057 | 0.0081 | 0.0105 | 82% |
| V–Cl | 2.468 | 1 | 0.0031 | 0.0033 | 0.0044 | 0.0059 | 0.0083 | 0.0108 | 83% |
| V–Cl | 2.468 | 1 | 0.0031 | 0.0033 | 0.0044 | 0.0059 | 0.0083 | 0.0108 | 83% |
| V–Cl | 2.468 | 1 | 0.0031 | 0.0033 | 0.0044 | 0.0059 | 0.0083 | 0.0108 | 83% |
| V–Cl | 2.468 | 1 | 0.0031 | 0.0033 | 0.0043 | 0.0058 | 0.0081 | 0.0106 | 83% |
| V–Cl | 2.469 | 1 | 0.0031 | 0.0033 | 0.0044 | 0.0058 | 0.0082 | 0.0107 | 83% |
| V–Cl | 2.469 | 1 | 0.0031 | 0.0033 | 0.0044 | 0.0058 | 0.0082 | 0.0107 | 82% |
| V–Cl | 2.469 | 1 | 0.0031 | 0.0033 | 0.0044 | 0.0058 | 0.0082 | 0.0107 | 83% |
| V–Cl | 2.469 | 1 | 0.0031 | 0.0033 | 0.0044 | 0.0058 | 0.0082 | 0.0107 | 84% |
| V–Cl | 2.469 | 1 | 0.0031 | 0.0033 | 0.0043 | 0.0058 | 0.0082 | 0.0106 | 83% |
| V–Cl | 2.469 | 1 | 0.0031 | 0.0033 | 0.0043 | 0.0058 | 0.0081 | 0.0106 | 83% |
| V–Cl | 2.470 | 1 | 0.0031 | 0.0033 | 0.0044 | 0.0058 | 0.0082 | 0.0107 | 83% |
| V–Cl | 2.470 | 1 | 0.0030 | 0.0033 | 0.0043 | 0.0057 | 0.0081 | 0.0106 | 82% |
| V–Cl | 2.470 | 1 | 0.0030 | 0.0033 | 0.0043 | 0.0057 | 0.0081 | 0.0105 | 82% |
| V–Cl | 2.470 | 1 | 0.0030 | 0.0032 | 0.0043 | 0.0057 | 0.0080 | 0.0104 | 83% |
| V–Cl | 2.471 | 1 | 0.0031 | 0.0033 | 0.0044 | 0.0059 | 0.0083 | 0.0108 | 82% |
| V–Cl | 2.471 | 1 | 0.0031 | 0.0033 | 0.0044 | 0.0059 | 0.0083 | 0.0108 | 83% |
| V–Cl | 2.471 | 1 | 0.0031 | 0.0033 | 0.0044 | 0.0058 | 0.0082 | 0.0107 | 83% |
| V–Cl | 2.471 | 1 | 0.0031 | 0.0033 | 0.0044 | 0.0058 | 0.0082 | 0.0107 | 83% |
| V–Cl | 2.472 | 1 | 0.0031 | 0.0033 | 0.0044 | 0.0058 | 0.0082 | 0.0106 | 83% |
| V–Cl | 2.472 | 1 | 0.0031 | 0.0033 | 0.0044 | 0.0058 | 0.0082 | 0.0106 | 83% |
| V–Cl | 2.472 | 1 | 0.0031 | 0.0033 | 0.0044 | 0.0059 | 0.0083 | 0.0108 | 83% |
| V–Cl | 2.473 | 1 | 0.0031 | 0.0033 | 0.0044 | 0.0059 | 0.0084 | 0.0109 | 83% |
| V–Cl | 2.473 | 1 | 0.0031 | 0.0033 | 0.0043 | 0.0058 | 0.0081 | 0.0106 | 82% |
| V–Cl | 2.473 | 1 | 0.0031 | 0.0033 | 0.0043 | 0.0058 | 0.0082 | 0.0106 | 83% |
| V–Cl | 2.473 | 1 | 0.0031 | 0.0033 | 0.0044 | 0.0059 | 0.0083 | 0.0108 | 83% |
| V–Cl | 2.474 | 1 | 0.0031 | 0.0034 | 0.0045 | 0.0060 | 0.0084 | 0.0110 | 82% |
| V–Cl | 2.474 | 1 | 0.0031 | 0.0033 | 0.0044 | 0.0058 | 0.0082 | 0.0107 | 83% |
| V–Cl | 2.474 | 1 | 0.0031 | 0.0033 | 0.0045 | 0.0059 | 0.0084 | 0.0109 | 83% |
| V–Cl | 2.474 | 1 | 0.0031 | 0.0033 | 0.0044 | 0.0058 | 0.0082 | 0.0107 | 83% |
| V–Cl | 2.474 | 1 | 0.0031 | 0.0033 | 0.0044 | 0.0058 | 0.0082 | 0.0107 | 83% |
| V–Cl | 2.474 | 1 | 0.0031 | 0.0033 | 0.0044 | 0.0059 | 0.0083 | 0.0108 | 83% |
| V–Cl | 2.475 | 1 | 0.0031 | 0.0033 | 0.0044 | 0.0059 | 0.0084 | 0.0109 | 83% |
| V–Cl | 2.475 | 1 | 0.0031 | 0.0034 | 0.0045 | 0.0060 | 0.0084 | 0.0110 | 82% |
| V–Cl | 2.475 | 1 | 0.0031 | 0.0034 | 0.0045 | 0.0060 | 0.0085 | 0.0111 | 82% |
| V–Cl | 2.475 | 1 | 0.0031 | 0.0034 | 0.0045 | 0.0060 | 0.0085 | 0.0110 | 82% |
| V–Cl | 2.475 | 1 | 0.0031 | 0.0034 | 0.0045 | 0.0060 | 0.0085 | 0.0111 | 82% |
| V–Cl | 2.475 | 1 | 0.0031 | 0.0033 | 0.0044 | 0.0059 | 0.0083 | 0.0108 | 83% |
| V–Cl | 2.475 | 1 | 0.0031 | 0.0033 | 0.0044 | 0.0058 | 0.0082 | 0.0107 | 83% |
| V–Cl | 2.475 | 1 | 0.0031 | 0.0033 | 0.0044 | 0.0058 | 0.0082 | 0.0107 | 82% |
| V–Cl | 2.475 | 1 | 0.0031 | 0.0033 | 0.0044 | 0.0058 | 0.0082 | 0.0107 | 82% |
| V–Cl | 2.476 | 1 | 0.0031 | 0.0034 | 0.0045 | 0.0060 | 0.0085 | 0.0111 | 82% |
| V–Cl | 2.476 | 1 | 0.0031 | 0.0034 | 0.0045 | 0.0060 | 0.0085 | 0.0110 | 83% |
| V–Cl | 2.476 | 1 | 0.0031 | 0.0033 | 0.0044 | 0.0059 | 0.0083 | 0.0109 | 83% |
| V–Cl | 2.477 | 1 | 0.0031 | 0.0034 | 0.0045 | 0.0060 | 0.0085 | 0.0110 | 83% |
| V–Cl | 2.477 | 1 | 0.0031 | 0.0034 | 0.0045 | 0.0060 | 0.0085 | 0.0111 | 83% |
| V–Cl | 2.477 | 1 | 0.0031 | 0.0034 | 0.0045 | 0.0060 | 0.0085 | 0.0111 | 83% |
| V–Cl | 2.478 | 1 | 0.0031 | 0.0033 | 0.0044 | 0.0059 | 0.0084 | 0.0109 | 82% |
| V–Cl | 2.479 | 1 | 0.0032 | 0.0034 | 0.0045 | 0.0061 | 0.0086 | 0.0112 | 83% |
| V–Cl | 2.481 | 1 | 0.0031 | 0.0034 | 0.0045 | 0.0060 | 0.0086 | 0.0112 | 83% |
| V–Cl | 2.482 | 1 | 0.0032 | 0.0034 | 0.0046 | 0.0061 | 0.0087 | 0.0113 | 83% |
| Rb–Cl | 3.252 | 1 | 0.0050 | 0.0083 | 0.0146 | 0.0212 | 0.0314 | 0.0416 | 49% |
| Rb–Cl | 3.297 | 1 | 0.0053 | 0.0095 | 0.0169 | 0.0247 | 0.0366 | 0.0486 | 43% |
| Rb–Cl | 3.346 | 1 | 0.0058 | 0.0111 | 0.0201 | 0.0296 | 0.0439 | 0.0583 | 36% |
| Rb–Cl | 3.356 | 1 | 0.0059 | 0.0117 | 0.0212 | 0.0312 | 0.0463 | 0.0615 | 35% |
| Rb–Cl | 3.367 | 1 | 0.0059 | 0.0115 | 0.0209 | 0.0307 | 0.0456 | 0.0606 | 35% |
| Rb–Cl | 3.376 | 1 | 0.0060 | 0.0118 | 0.0215 | 0.0316 | 0.0470 | 0.0624 | 35% |
| Rb–Cl | 3.386 | 1 | 0.0062 | 0.0127 | 0.0233 | 0.0343 | 0.0509 | 0.0677 | 33% |
| Rb–Cl | 3.402 | 1 | 0.0071 | 0.0137 | 0.0250 | 0.0369 | 0.0549 | 0.0730 | 42% |
| Rb–Cl | 3.404 | 1 | 0.0063 | 0.0133 | 0.0244 | 0.0360 | 0.0535 | 0.0712 | 31% |
| Rb–Cl | 3.412 | 1 | 0.0072 | 0.0136 | 0.0248 | 0.0366 | 0.0544 | 0.0724 | 42% |
| Rb–Cl | 3.427 | 1 | 0.0066 | 0.0140 | 0.0258 | 0.0381 | 0.0567 | 0.0754 | 27% |
| Rb–Cl | 3.428 | 1 | 0.0070 | 0.0131 | 0.0239 | 0.0352 | 0.0524 | 0.0697 | 37% |
| Rb–Cl | 3.429 | 1 | 0.0072 | 0.0141 | 0.0259 | 0.0381 | 0.0567 | 0.0754 | 38% |
| Rb–Cl | 3.431 | 1 | 0.0066 | 0.0144 | 0.0266 | 0.0392 | 0.0584 | 0.0776 | 28% |
| Rb–Cl | 3.435 | 1 | 0.0066 | 0.0143 | 0.0265 | 0.0391 | 0.0582 | 0.0774 | 27% |
| Rb–Cl | 3.436 | 1 | 0.0072 | 0.0138 | 0.0252 | 0.0372 | 0.0554 | 0.0736 | 37% |
| Rb–Cl | 3.437 | 1 | 0.0071 | 0.0134 | 0.0245 | 0.0360 | 0.0536 | 0.0713 | 35% |
| Rb–Cl | 3.441 | 1 | 0.0074 | 0.0144 | 0.0265 | 0.0391 | 0.0582 | 0.0774 | 35% |
| Rb–Cl | 3.449 | 1 | 0.0072 | 0.0134 | 0.0246 | 0.0362 | 0.0539 | 0.0717 | 35% |
| Rb–Cl | 3.453 | 1 | 0.0073 | 0.0142 | 0.0261 | 0.0385 | 0.0573 | 0.0762 | 34% |
| Rb–Cl | 3.454 | 1 | 0.0068 | 0.0150 | 0.0279 | 0.0411 | 0.0613 | 0.0815 | 25% |
| Rb–Cl | 3.454 | 1 | 0.0075 | 0.0149 | 0.0275 | 0.0406 | 0.0605 | 0.0805 | 36% |
| Rb–Cl | 3.456 | 1 | 0.0072 | 0.0137 | 0.0251 | 0.0370 | 0.0551 | 0.0732 | 33% |
| Rb–Cl | 3.461 | 1 | 0.0077 | 0.0154 | 0.0284 | 0.0420 | 0.0626 | 0.0832 | 34% |
| Rb–Cl | 3.465 | 1 | 0.0076 | 0.0152 | 0.0281 | 0.0414 | 0.0617 | 0.0820 | 33% |
| Rb–Cl | 3.468 | 1 | 0.0075 | 0.0149 | 0.0274 | 0.0405 | 0.0602 | 0.0801 | 34% |
| Rb–Cl | 3.479 | 1 | 0.0074 | 0.0143 | 0.0263 | 0.0388 | 0.0578 | 0.0769 | 30% |
| Rb–Cl | 3.480 | 1 | 0.0077 | 0.0156 | 0.0289 | 0.0427 | 0.0636 | 0.0846 | 31% |
| Rb–Cl | 3.481 | 1 | 0.0074 | 0.0143 | 0.0264 | 0.0389 | 0.0579 | 0.0770 | 30% |
| Rb–Cl | 3.484 | 1 | 0.0078 | 0.0159 | 0.0295 | 0.0436 | 0.0650 | 0.0865 | 30% |
| Rb–Cl | 3.494 | 1 | 0.0075 | 0.0151 | 0.0279 | 0.0413 | 0.0614 | 0.0817 | 31% |
| Rb–Cl | 3.503 | 1 | 0.0075 | 0.0148 | 0.0274 | 0.0404 | 0.0602 | 0.0800 | 28% |
| Rb–Cl | 3.509 | 1 | 0.0076 | 0.0153 | 0.0283 | 0.0418 | 0.0622 | 0.0828 | 26% |
| Rb–Cl | 3.546 | 1 | 0.0084 | 0.0184 | 0.0344 | 0.0510 | 0.0760 | 0.1012 | 23% |
| Rb–Cl | 3.555 | 1 | 0.0085 | 0.0185 | 0.0348 | 0.0515 | 0.0768 | 0.1022 | 24% |
| Rb–Cl | 3.567 | 1 | 0.0085 | 0.0190 | 0.0357 | 0.0529 | 0.0789 | 0.1050 | 21% |
| Rb–Cl | 3.839 | 1 | 0.0088 | 0.0229 | 0.0437 | 0.0648 | 0.0968 | 0.1289 | 6% |
| Rb–Cl | 3.852 | 1 | 0.0085 | 0.0218 | 0.0413 | 0.0613 | 0.0915 | 0.1219 | 7% |
| Rb–Cl | 3.862 | 1 | 0.0087 | 0.0225 | 0.0428 | 0.0636 | 0.0949 | 0.1263 | 7% |
| Rb–Cl | 3.874 | 1 | 0.0084 | 0.0216 | 0.0411 | 0.0610 | 0.0910 | 0.1211 | 7% |
| Rb–Cl | 3.887 | 1 | 0.0087 | 0.0225 | 0.0429 | 0.0637 | 0.0951 | 0.1266 | 6% |
| Rb–Cl | 3.898 | 1 | 0.0080 | 0.0197 | 0.0371 | 0.0550 | 0.0821 | 0.1093 | 8% |
| Rb–Cl | 3.899 | 1 | 0.0085 | 0.0218 | 0.0414 | 0.0615 | 0.0918 | 0.1222 | 7% |
| Rb–Cl | 3.926 | 1 | 0.0083 | 0.0207 | 0.0393 | 0.0583 | 0.0870 | 0.1158 | 6% |
| Rb–Cl | 3.957 | 1 | 0.0090 | 0.0239 | 0.0457 | 0.0679 | 0.1014 | 0.1349 | 8% |
| Rb–Cl | 3.978 | 1 | 0.0091 | 0.0244 | 0.0465 | 0.0692 | 0.1033 | 0.1375 | 7% |
| Rb–Cl | 4.014 | 1 | 0.0088 | 0.0232 | 0.0442 | 0.0656 | 0.0980 | 0.1305 | 8% |
| Rb–Cl | 4.095 | 1 | 0.0085 | 0.0218 | 0.0414 | 0.0614 | 0.0917 | 0.1221 | 9% |
| Tl–Cl | 3.188 | 1 | 0.0048 | 0.0101 | 0.0184 | 0.0271 | 0.0403 | 0.0536 | 43% |
| Tl–Cl | 3.232 | 1 | 0.0052 | 0.0118 | 0.0219 | 0.0323 | 0.0481 | 0.0640 | 36% |
| Tl–Cl | 3.234 | 1 | 0.0052 | 0.0117 | 0.0217 | 0.0320 | 0.0476 | 0.0632 | 37% |
| Tl–Cl | 3.303 | 1 | 0.0074 | 0.0179 | 0.0338 | 0.0502 | 0.0749 | 0.0997 | 41% |
| Tl–Cl | 3.308 | 1 | 0.0061 | 0.0159 | 0.0300 | 0.0444 | 0.0662 | 0.0881 | 27% |
| Tl–Cl | 3.316 | 1 | 0.0059 | 0.0150 | 0.0283 | 0.0419 | 0.0626 | 0.0832 | 27% |
| Tl–Cl | 3.317 | 1 | 0.0060 | 0.0156 | 0.0294 | 0.0435 | 0.0649 | 0.0863 | 27% |
| Tl–Cl | 3.327 | 1 | 0.0062 | 0.0161 | 0.0304 | 0.0450 | 0.0672 | 0.0894 | 26% |
| Tl–Cl | 3.334 | 1 | 0.0073 | 0.0178 | 0.0336 | 0.0499 | 0.0745 | 0.0992 | 39% |
| Tl–Cl | 3.335 | 1 | 0.0062 | 0.0162 | 0.0306 | 0.0454 | 0.0677 | 0.0901 | 25% |
| Tl–Cl | 3.346 | 1 | 0.0061 | 0.0157 | 0.0297 | 0.0439 | 0.0656 | 0.0872 | 25% |
| Tl–Cl | 3.350 | 1 | 0.0063 | 0.0165 | 0.0312 | 0.0462 | 0.0690 | 0.0918 | 26% |
| Tl–Cl | 3.353 | 1 | 0.0066 | 0.0181 | 0.0345 | 0.0512 | 0.0764 | 0.1017 | 22% |
| Tl–Cl | 3.370 | 1 | 0.0079 | 0.0198 | 0.0377 | 0.0560 | 0.0836 | 0.1113 | 27% |
| Tl–Cl | 3.374 | 1 | 0.0068 | 0.0187 | 0.0357 | 0.0530 | 0.0791 | 0.1053 | 20% |
| Tl–Cl | 3.393 | 1 | 0.0078 | 0.0198 | 0.0376 | 0.0559 | 0.0835 | 0.1111 | 27% |
| Tl–Cl | 3.409 | 1 | 0.0080 | 0.0211 | 0.0402 | 0.0598 | 0.0893 | 0.1189 | 22% |
| Tl–Cl | 3.412 | 1 | 0.0085 | 0.0223 | 0.0427 | 0.0634 | 0.0948 | 0.1262 | 24% |
| Tl–Cl | 3.412 | 1 | 0.0085 | 0.0229 | 0.0439 | 0.0652 | 0.0975 | 0.1298 | 22% |
| Tl–Cl | 3.418 | 1 | 0.0086 | 0.0231 | 0.0443 | 0.0660 | 0.0986 | 0.1313 | 21% |
| Tl–Cl | 3.419 | 1 | 0.0081 | 0.0213 | 0.0406 | 0.0604 | 0.0902 | 0.1201 | 21% |
| Tl–Cl | 3.437 | 1 | 0.0087 | 0.0238 | 0.0456 | 0.0679 | 0.1015 | 0.1351 | 19% |
| Tl–Cl | 3.438 | 1 | 0.0086 | 0.0232 | 0.0444 | 0.0661 | 0.0988 | 0.1315 | 19% |
| Tl–Cl | 3.453 | 1 | 0.0094 | 0.0260 | 0.0502 | 0.0747 | 0.1117 | 0.1487 | 16% |
| Tl–Cl | 3.457 | 1 | 0.0087 | 0.0240 | 0.0460 | 0.0685 | 0.1024 | 0.1364 | 17% |
| Tl–Cl | 3.458 | 1 | 0.0087 | 0.0231 | 0.0443 | 0.0658 | 0.0984 | 0.1310 | 16% |
| Tl–Cl | 3.461 | 1 | 0.0083 | 0.0222 | 0.0426 | 0.0633 | 0.0946 | 0.1260 | 19% |
| Tl–Cl | 3.466 | 1 | 0.0083 | 0.0212 | 0.0404 | 0.0601 | 0.0897 | 0.1195 | 20% |
| Tl–Cl | 3.476 | 1 | 0.0086 | 0.0236 | 0.0453 | 0.0674 | 0.1008 | 0.1342 | 18% |
| Tl–Cl | 3.478 | 1 | 0.0078 | 0.0201 | 0.0382 | 0.0568 | 0.0848 | 0.1130 | 21% |
| Tl–Cl | 3.482 | 1 | 0.0089 | 0.0242 | 0.0464 | 0.0690 | 0.1032 | 0.1374 | 12% |
| Tl–Cl | 3.483 | 1 | 0.0086 | 0.0229 | 0.0438 | 0.0652 | 0.0974 | 0.1297 | 14% |
| Tl–Cl | 3.486 | 1 | 0.0093 | 0.0258 | 0.0497 | 0.0741 | 0.1107 | 0.1474 | 14% |
| Tl–Cl | 3.502 | 1 | 0.0105 | 0.0312 | 0.0605 | 0.0903 | 0.1350 | 0.1799 | −1% |
| Tl–Cl | 3.577 | 1 | 0.0093 | 0.0259 | 0.0499 | 0.0743 | 0.1110 | 0.1478 | 5% |
| Tl–Cl | 3.645 | 1 | 0.0104 | 0.0321 | 0.0624 | 0.0930 | 0.1392 | 0.1854 | −2% |
| Tl–Cl | 3.897 | 1 | 0.0089 | 0.0286 | 0.0554 | 0.0825 | 0.1234 | 0.1644 | 3% |
| Tl–Cl | 3.906 | 1 | 0.0082 | 0.0257 | 0.0496 | 0.0739 | 0.1105 | 0.1472 | 5% |
| Tl–Cl | 3.921 | 1 | 0.0088 | 0.0282 | 0.0547 | 0.0814 | 0.1218 | 0.1622 | 4% |
| Tl–Cl | 3.927 | 1 | 0.0082 | 0.0256 | 0.0494 | 0.0735 | 0.1099 | 0.1463 | 4% |
| Tl–Cl | 3.937 | 1 | 0.0089 | 0.0290 | 0.0562 | 0.0837 | 0.1252 | 0.1668 | 1% |
| Tl–Cl | 3.951 | 1 | 0.0083 | 0.0256 | 0.0495 | 0.0737 | 0.1102 | 0.1468 | 3% |
| Tl–Cl | 3.953 | 1 | 0.0082 | 0.0253 | 0.0489 | 0.0728 | 0.1089 | 0.1450 | 5% |
| Tl–Cl | 3.976 | 1 | 0.0082 | 0.0256 | 0.0495 | 0.0737 | 0.1101 | 0.1467 | 4% |
| Tl–Cl | 4.004 | 1 | 0.0092 | 0.0307 | 0.0597 | 0.0890 | 0.1331 | 0.1773 | 6% |
| Tl–Cl | 4.019 | 1 | 0.0085 | 0.0270 | 0.0522 | 0.0777 | 0.1162 | 0.1548 | 6% |
| Tl–Cl | 4.056 | 1 | 0.0084 | 0.0267 | 0.0516 | 0.0768 | 0.1148 | 0.1529 | 7% |
| Tl–Cl | 4.123 | 1 | 0.0089 | 0.0288 | 0.0559 | 0.0833 | 0.1246 | 0.1660 | 6% |
| V–V | 3.020 | 1 | 0.0033 | 0.0044 | 0.0068 | 0.0096 | 0.0139 | 0.0184 | 71% |
| V–V | 3.025 | 1 | 0.0033 | 0.0044 | 0.0068 | 0.0096 | 0.0140 | 0.0185 | 71% |
| V–V | 3.026 | 1 | 0.0033 | 0.0043 | 0.0067 | 0.0095 | 0.0138 | 0.0181 | 69% |
| V–V | 3.027 | 1 | 0.0033 | 0.0043 | 0.0068 | 0.0095 | 0.0139 | 0.0183 | 73% |
| V–V | 3.027 | 1 | 0.0033 | 0.0043 | 0.0067 | 0.0095 | 0.0138 | 0.0182 | 69% |
| V–V | 3.027 | 1 | 0.0033 | 0.0043 | 0.0067 | 0.0094 | 0.0137 | 0.0181 | 70% |
| V–V | 3.028 | 1 | 0.0033 | 0.0043 | 0.0068 | 0.0095 | 0.0139 | 0.0183 | 73% |
| V–V | 3.028 | 1 | 0.0033 | 0.0043 | 0.0067 | 0.0095 | 0.0138 | 0.0182 | 69% |
| V–V | 3.028 | 1 | 0.0033 | 0.0043 | 0.0067 | 0.0094 | 0.0137 | 0.0180 | 70% |
| V–V | 3.029 | 1 | 0.0033 | 0.0043 | 0.0067 | 0.0095 | 0.0138 | 0.0182 | 69% |
| V–V | 3.030 | 1 | 0.0033 | 0.0044 | 0.0068 | 0.0096 | 0.0140 | 0.0184 | 71% |
| V–V | 3.035 | 1 | 0.0033 | 0.0044 | 0.0068 | 0.0096 | 0.0139 | 0.0184 | 71% |

Where a shell is narrow, a measurement sees its thermal σ² and the static variance of its lengths added together. By kind, and split at any gap of over 0.2 Å, these are:

| Pair | Contacts in the primitive cell | Mean length (Å) | Static variance (Å²) | Thermal σ² at 20 K (Å²) | At 300 K | Range of lengths (Å) | Range of σ² at 300 K |
| --- | --- | --- | --- | --- | --- | --- | --- |
| K–Cl from 3.12 Å | 36 | 3.378 | 0.0247 | 0.0101 | 0.0573 | 3.124 to 3.688 | 0.0216 to 0.1055 |
| K–Cl from 3.94 Å | 12 | 4.043 | 0.0037 | 0.0119 | 0.0826 | 3.939 to 4.176 | 0.0620 to 0.0961 |
| V–Cl | 72 | 2.470 | 0.0000 | 0.0031 | 0.0058 | 2.460 to 2.482 | 0.0055 to 0.0061 |
| Rb–Cl from 3.25 Å | 36 | 3.439 | 0.0042 | 0.0070 | 0.0382 | 3.252 to 3.567 | 0.0212 to 0.0529 |
| Rb–Cl from 3.84 Å | 12 | 3.923 | 0.0052 | 0.0086 | 0.0628 | 3.839 to 4.095 | 0.0550 to 0.0692 |
| Tl–Cl from 3.19 Å | 36 | 3.401 | 0.0087 | 0.0077 | 0.0580 | 3.188 to 3.645 | 0.0271 to 0.0930 |
| Tl–Cl from 3.90 Å | 12 | 3.972 | 0.0041 | 0.0086 | 0.0785 | 3.897 to 4.123 | 0.0728 to 0.0890 |
| V–V | 12 | 3.027 | 0.0000 | 0.0033 | 0.0095 | 3.020 to 3.035 | 0.0094 to 0.0096 |

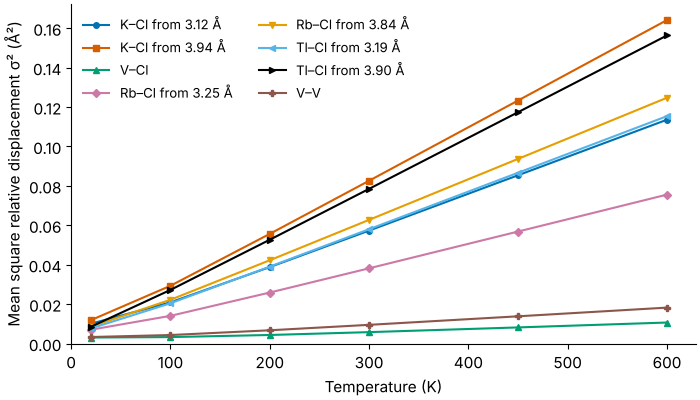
The mean σ² of each kind of near contact in ordering F2-648. A stiff bond has a small value that rises slowly.

#### Pair distribution

Every pair within 13.5 Å adds a Gaussian of variance σ² at its distance. With ρᵢⱼ(r) the pairs of two elements per Å and per atom, each counted from both of its atoms, ρ the atoms per Å³ and w an element's weight, G(r) = Σ wᵢ·wⱼ·ρᵢⱼ(r)/(⟨w⟩²·r) − 4πr·ρ. Here ρ = 1/24.682. For X-rays w is taken as the atomic number, and for neutrons it is the natural element's scattering length in pymatgen's table. That length is negative for V, whose pairs with the other elements give negative peaks. At 300 K, in 1/Å²:

| r (Å) | X-rays | neutrons |
| --- | --- | --- |
| 1.20 | −0.61 | −0.61 |
| 1.30 | −0.66 | −0.66 |
| 1.40 | −0.71 | −0.71 |
| 1.50 | −0.76 | −0.76 |
| 1.60 | −0.81 | −0.81 |
| 1.70 | −0.87 | −0.87 |
| 1.80 | −0.92 | −0.92 |
| 1.90 | −0.97 | −0.97 |
| 2.00 | −1.02 | −1.02 |
| 2.10 | −1.07 | −1.07 |
| 2.20 | −1.11 | −1.12 |
| 2.30 | −0.86 | −1.20 |
| 2.40 | 1.11 | −1.48 |
| 2.50 | 1.90 | −1.62 |
| 2.60 | −0.53 | −1.40 |
| 2.70 | −1.30 | −1.35 |
| 2.80 | −1.28 | −1.33 |
| 2.90 | −0.96 | −1.21 |
| 3.00 | −0.37 | −0.91 |
| 3.10 | 0.06 | −0.30 |
| 3.20 | 0.55 | 0.98 |
| 3.30 | 1.36 | 3.25 |
| 3.40 | 1.96 | 5.33 |
| 3.50 | 1.94 | 6.00 |
| 3.60 | 1.44 | 5.29 |
| 3.70 | 0.63 | 3.21 |
| 3.80 | −0.07 | 0.82 |
| 3.90 | −0.28 | −0.63 |
| 4.00 | −0.12 | −1.20 |
| 4.10 | 0.06 | −1.42 |
| 4.20 | 0.03 | −1.54 |
| 4.30 | −0.22 | −1.61 |
| 4.40 | −0.54 | −1.64 |
| 4.50 | −0.82 | −1.64 |
| 4.60 | −0.96 | −1.63 |
| 4.70 | −0.82 | −1.53 |
| 4.80 | −0.20 | −0.97 |
| 4.90 | 0.60 | 0.03 |
| 5.00 | 0.51 | −0.18 |
| 5.10 | −0.31 | −1.25 |
| 5.20 | −0.86 | −1.69 |
| 5.30 | −1.00 | −1.67 |
| 5.40 | −0.85 | −1.43 |
| 5.50 | −0.42 | −0.98 |
| 5.60 | 0.22 | −0.32 |
| 5.70 | 0.91 | 0.55 |
| 5.80 | 1.42 | 1.53 |
| 5.90 | 1.68 | 2.40 |
| 6.00 | 1.64 | 2.80 |
| 6.10 | 1.27 | 2.48 |
| 6.20 | 0.70 | 1.61 |
| 6.30 | 0.20 | 0.68 |
| 6.40 | −0.13 | 0.02 |
| 6.50 | −0.33 | −0.31 |
| 6.60 | −0.37 | −0.27 |
| 6.70 | −0.16 | 0.26 |
| 6.80 | 0.26 | 1.18 |
| 6.90 | 0.51 | 1.72 |
| 7.00 | 0.30 | 1.18 |
| 7.10 | −0.22 | −0.09 |
| 7.20 | −0.66 | −1.13 |
| 7.30 | −0.85 | −1.54 |
| 7.40 | −0.87 | −1.50 |
| 7.50 | −0.83 | −1.29 |
| 7.60 | −0.76 | −1.05 |
| 7.70 | −0.56 | −0.84 |
| 7.80 | −0.30 | −0.68 |
| 7.90 | −0.14 | −0.60 |
| 8.00 | −0.11 | −0.59 |

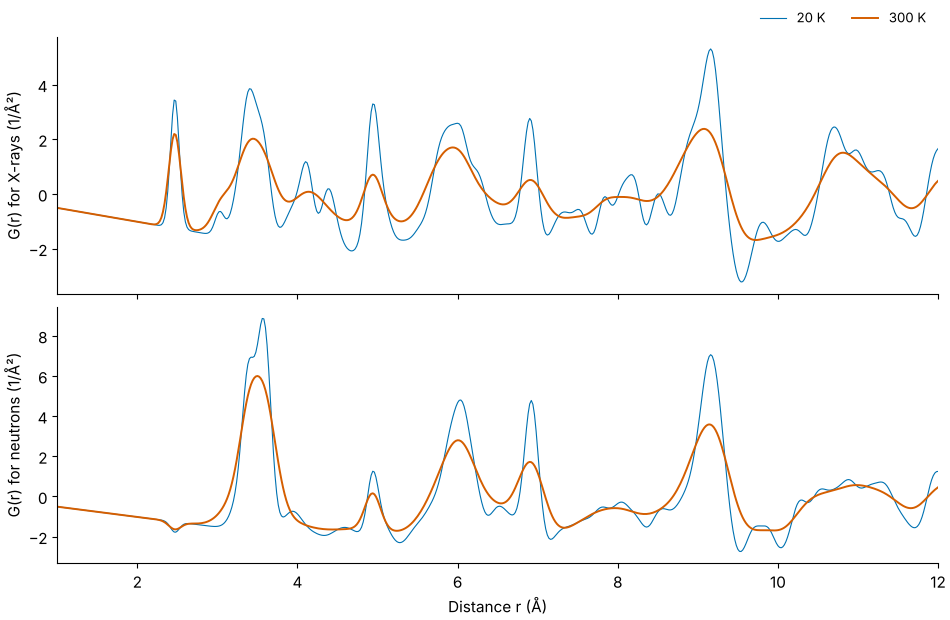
The reduced pair distribution function of ordering F2-648 at 20 and 300 K, weighted for X-rays and for neutrons. The peaks' widths come from harmonic vibration alone, with no instrument's blur.

#### Kinetic energies and isotopes

An atom's kinetic energy K is half of its share of every mode's energy, and its mean force constant is its mass times its mean square angular frequency. K exceeds the classical 3kT/2 by an amount that, when hot, goes as the force constant over the mass, so among one element's sites the stiffest draws the heavy isotopes most. Modes too soft to count elsewhere are given their classical energy here. For a nominal isotope one unit heavier than the element's mean mass m, whether or not it has one, ln β = (K/kT − 3/2)/(m + 1), to first order in the mass. For the first site below at 300 K that is (41.394/25.852 − 1.5)/(35.45 + 1) = 2.78×10⁻³. Between two phases at equilibrium the difference of their 1000 ln β is the vibrational part of the fractionation, per thousand. In the heaviest elements the nucleus's size matters more.

| Element | Atoms | Nearest neighbour (Å) | K at 20 K (meV) | K at 300 K | K at 600 K | Force constant (N/m) | 1000 ln β at 300 K | At 600 K |
| --- | --- | --- | --- | --- | --- | --- | --- | --- |
| Cl | 1 | 2.470 | 16.117 | 41.394 | 78.885 | 75 | 2.78 | 0.71 |
| Cl | 1 | 2.465 | 16.163 | 41.397 | 78.887 | 75 | 2.78 | 0.71 |
| Cl | 1 | 2.469 | 16.112 | 41.396 | 78.887 | 75 | 2.78 | 0.71 |
| Cl | 1 | 2.468 | 15.967 | 41.339 | 78.857 | 74 | 2.72 | 0.69 |
| Cl | 1 | 2.464 | 16.197 | 41.398 | 78.887 | 75 | 2.78 | 0.71 |
| Cl | 1 | 2.464 | 16.225 | 41.482 | 78.931 | 78 | 2.87 | 0.73 |
| Cl | 1 | 2.469 | 16.043 | 41.398 | 78.888 | 75 | 2.78 | 0.71 |
| Cl | 1 | 2.467 | 16.108 | 41.373 | 78.874 | 74 | 2.75 | 0.70 |
| Cl | 1 | 2.470 | 15.991 | 41.385 | 78.881 | 75 | 2.77 | 0.70 |
| Cl | 1 | 2.467 | 16.125 | 41.377 | 78.876 | 75 | 2.76 | 0.70 |
| Cl | 1 | 2.463 | 16.321 | 41.441 | 78.909 | 76 | 2.83 | 0.72 |
| Cl | 1 | 2.461 | 15.939 | 41.384 | 78.881 | 75 | 2.77 | 0.70 |
| Cl | 1 | 2.467 | 15.911 | 41.340 | 78.858 | 74 | 2.72 | 0.69 |
| Cl | 1 | 2.468 | 15.975 | 41.341 | 78.858 | 74 | 2.72 | 0.69 |
| Cl | 1 | 2.468 | 15.869 | 41.326 | 78.850 | 73 | 2.70 | 0.69 |
| Cl | 1 | 2.468 | 15.972 | 41.338 | 78.856 | 73 | 2.72 | 0.69 |
| Cl | 1 | 2.460 | 16.081 | 41.408 | 78.893 | 76 | 2.79 | 0.71 |
| Cl | 1 | 2.465 | 16.138 | 41.438 | 78.909 | 76 | 2.82 | 0.72 |
| Cl | 1 | 2.466 | 15.952 | 41.361 | 78.868 | 74 | 2.74 | 0.70 |
| Cl | 1 | 2.473 | 16.178 | 41.386 | 78.881 | 75 | 2.77 | 0.70 |
| Cl | 1 | 2.469 | 15.886 | 41.335 | 78.855 | 73 | 2.71 | 0.69 |
| Cl | 1 | 2.471 | 16.238 | 41.407 | 78.892 | 75 | 2.79 | 0.71 |
| Cl | 1 | 2.463 | 16.090 | 41.404 | 78.890 | 75 | 2.79 | 0.71 |
| Cl | 1 | 2.471 | 16.247 | 41.410 | 78.893 | 76 | 2.79 | 0.71 |
| Cl | 1 | 2.473 | 16.014 | 41.365 | 78.870 | 74 | 2.75 | 0.70 |
| Cl | 1 | 2.469 | 16.132 | 41.400 | 78.889 | 75 | 2.78 | 0.71 |
| Cl | 1 | 2.472 | 16.118 | 41.388 | 78.882 | 75 | 2.77 | 0.70 |
| Cl | 1 | 2.463 | 16.362 | 41.468 | 78.923 | 77 | 2.85 | 0.73 |
| Cl | 1 | 2.471 | 16.268 | 41.417 | 78.897 | 76 | 2.80 | 0.71 |
| Cl | 1 | 2.462 | 16.218 | 41.478 | 78.929 | 78 | 2.86 | 0.73 |
| Cl | 1 | 2.469 | 15.949 | 41.362 | 78.869 | 74 | 2.74 | 0.70 |
| Cl | 1 | 2.463 | 16.063 | 41.389 | 78.883 | 75 | 2.77 | 0.70 |
| Cl | 1 | 2.461 | 16.165 | 41.439 | 78.909 | 76 | 2.82 | 0.72 |
| Cl | 1 | 2.468 | 15.915 | 41.338 | 78.856 | 73 | 2.72 | 0.69 |
| Cl | 1 | 2.461 | 16.279 | 41.482 | 78.931 | 78 | 2.87 | 0.73 |
| Cl | 1 | 2.464 | 16.102 | 41.412 | 78.895 | 76 | 2.80 | 0.71 |
| K | 1 | 3.223 | 6.960 | 39.224 | 77.780 | 14 | 0.43 | 0.11 |
| K | 1 | 3.134 | 7.901 | 39.364 | 77.850 | 18 | 0.57 | 0.14 |
| K | 1 | 3.192 | 7.541 | 39.312 | 77.824 | 17 | 0.51 | 0.13 |
| K | 1 | 3.124 | 8.045 | 39.394 | 77.865 | 19 | 0.59 | 0.15 |
| V | 1 | 2.469 | 19.850 | 42.687 | 79.553 | 163 | 2.91 | 0.74 |
| V | 1 | 2.464 | 19.880 | 42.702 | 79.561 | 163 | 2.92 | 0.75 |
| V | 1 | 2.461 | 19.814 | 42.672 | 79.545 | 162 | 2.90 | 0.74 |
| V | 1 | 2.463 | 19.966 | 42.737 | 79.580 | 165 | 2.95 | 0.75 |
| V | 1 | 2.460 | 19.863 | 42.696 | 79.558 | 163 | 2.92 | 0.75 |
| V | 1 | 2.465 | 19.828 | 42.678 | 79.549 | 162 | 2.90 | 0.74 |
| V | 1 | 2.465 | 19.957 | 42.744 | 79.583 | 165 | 2.95 | 0.75 |
| V | 1 | 2.463 | 19.789 | 42.665 | 79.542 | 162 | 2.89 | 0.74 |
| V | 1 | 2.463 | 19.963 | 42.740 | 79.581 | 165 | 2.95 | 0.75 |
| V | 1 | 2.462 | 19.867 | 42.699 | 79.560 | 163 | 2.92 | 0.75 |
| V | 1 | 2.461 | 20.030 | 42.771 | 79.598 | 166 | 2.97 | 0.76 |
| V | 1 | 2.461 | 19.753 | 42.658 | 79.538 | 161 | 2.89 | 0.74 |
| Rb | 1 | 3.252 | 6.203 | 39.126 | 77.730 | 24 | 0.16 | 0.04 |
| Rb | 1 | 3.297 | 6.005 | 39.099 | 77.717 | 22 | 0.14 | 0.04 |
| Rb | 1 | 3.367 | 5.687 | 39.060 | 77.697 | 19 | 0.13 | 0.03 |
| Rb | 1 | 3.376 | 5.736 | 39.067 | 77.701 | 20 | 0.13 | 0.03 |
| Tl | 1 | 3.234 | 3.691 | 38.866 | 77.600 | 14 | 0.02 | 0.00 |
| Tl | 1 | 3.232 | 3.760 | 38.871 | 77.603 | 15 | 0.02 | 0.00 |
| Tl | 1 | 3.188 | 3.830 | 38.880 | 77.607 | 17 | 0.02 | 0.00 |
| Tl | 1 | 3.316 | 3.599 | 38.858 | 77.596 | 13 | 0.01 | 0.00 |

### Ordering F2-1593

The phonons are the learned potential's, from a supercell of 1680 atoms and a mesh of 12×10×2 wave vectors. Distances are those of its static structure, with no thermal expansion.

#### Near contacts

Each row is a set of contacts that symmetry makes equal, in the first shell of its two elements. Two elements are listed if their shortest distance is within 1.25 times the larger of their nearest-neighbour distances. A shell ends at the widest gap in their distances that begins within 1.35 times the shortest. σ² is in Å². The last column is the share of the two atoms' separate motion at 300 K that their moving together removes.

| Pair | Length (Å) | In the primitive cell | σ² at 20 K | σ² at 100 K | σ² at 200 K | σ² at 300 K | σ² at 450 K | σ² at 600 K | Correlation |
| --- | --- | --- | --- | --- | --- | --- | --- | --- | --- |
| K–Cl | 3.176 | 1 | 0.0066 | 0.0101 | 0.0174 | 0.0252 | 0.0372 | 0.0493 | 42% |
| K–Cl | 3.176 | 1 | 0.0067 | 0.0105 | 0.0182 | 0.0264 | 0.0390 | 0.0518 | 46% |
| K–Cl | 3.227 | 1 | 0.0074 | 0.0123 | 0.0216 | 0.0315 | 0.0467 | 0.0620 | 37% |
| K–Cl | 3.250 | 1 | 0.0078 | 0.0139 | 0.0249 | 0.0364 | 0.0541 | 0.0718 | 33% |
| K–Cl | 3.254 | 1 | 0.0078 | 0.0140 | 0.0251 | 0.0368 | 0.0546 | 0.0725 | 33% |
| K–Cl | 3.262 | 1 | 0.0077 | 0.0132 | 0.0234 | 0.0342 | 0.0507 | 0.0673 | 34% |
| K–Cl | 3.292 | 1 | 0.0084 | 0.0162 | 0.0295 | 0.0434 | 0.0645 | 0.0858 | 31% |
| K–Cl | 3.293 | 1 | 0.0085 | 0.0163 | 0.0296 | 0.0435 | 0.0646 | 0.0859 | 31% |
| K–Cl | 3.298 | 1 | 0.0086 | 0.0164 | 0.0298 | 0.0439 | 0.0652 | 0.0867 | 27% |
| K–Cl | 3.300 | 1 | 0.0086 | 0.0165 | 0.0300 | 0.0441 | 0.0656 | 0.0872 | 27% |
| K–Cl | 3.342 | 1 | 0.0092 | 0.0187 | 0.0344 | 0.0507 | 0.0755 | 0.1004 | 24% |
| K–Cl | 3.344 | 1 | 0.0092 | 0.0188 | 0.0347 | 0.0512 | 0.0762 | 0.1013 | 24% |
| K–Cl | 3.387 | 1 | 0.0112 | 0.0245 | 0.0459 | 0.0679 | 0.1013 | 0.1347 | 26% |
| K–Cl | 3.407 | 1 | 0.0124 | 0.0288 | 0.0545 | 0.0808 | 0.1206 | 0.1606 | 22% |
| K–Cl | 3.414 | 1 | 0.0118 | 0.0261 | 0.0491 | 0.0728 | 0.1085 | 0.1444 | 23% |
| K–Cl | 3.419 | 1 | 0.0115 | 0.0250 | 0.0469 | 0.0694 | 0.1035 | 0.1377 | 20% |
| K–Cl | 3.420 | 1 | 0.0117 | 0.0266 | 0.0500 | 0.0742 | 0.1106 | 0.1472 | 20% |
| K–Cl | 3.420 | 1 | 0.0118 | 0.0257 | 0.0482 | 0.0715 | 0.1066 | 0.1419 | 22% |
| K–Cl | 3.423 | 1 | 0.0118 | 0.0259 | 0.0486 | 0.0720 | 0.1074 | 0.1429 | 20% |
| K–Cl | 3.434 | 1 | 0.0116 | 0.0254 | 0.0477 | 0.0706 | 0.1053 | 0.1402 | 19% |
| K–Cl | 3.435 | 1 | 0.0120 | 0.0267 | 0.0503 | 0.0746 | 0.1112 | 0.1480 | 19% |
| K–Cl | 3.438 | 1 | 0.0119 | 0.0263 | 0.0496 | 0.0735 | 0.1096 | 0.1458 | 18% |
| K–Cl | 3.444 | 1 | 0.0126 | 0.0294 | 0.0557 | 0.0826 | 0.1233 | 0.1642 | 17% |
| K–Cl | 3.445 | 1 | 0.0123 | 0.0282 | 0.0533 | 0.0791 | 0.1180 | 0.1570 | 16% |
| K–Cl | 3.446 | 1 | 0.0131 | 0.0314 | 0.0596 | 0.0885 | 0.1321 | 0.1758 | 15% |
| K–Cl | 3.446 | 1 | 0.0129 | 0.0311 | 0.0590 | 0.0877 | 0.1309 | 0.1743 | 15% |
| K–Cl | 3.450 | 1 | 0.0115 | 0.0244 | 0.0457 | 0.0677 | 0.1009 | 0.1343 | 18% |
| K–Cl | 3.453 | 1 | 0.0131 | 0.0316 | 0.0601 | 0.0892 | 0.1333 | 0.1774 | 12% |
| K–Cl | 3.454 | 1 | 0.0115 | 0.0244 | 0.0457 | 0.0677 | 0.1009 | 0.1342 | 18% |
| K–Cl | 3.466 | 1 | 0.0121 | 0.0266 | 0.0500 | 0.0741 | 0.1106 | 0.1472 | 15% |
| K–Cl | 3.467 | 1 | 0.0125 | 0.0287 | 0.0543 | 0.0805 | 0.1202 | 0.1600 | 13% |
| K–Cl | 3.473 | 1 | 0.0129 | 0.0308 | 0.0584 | 0.0867 | 0.1295 | 0.1724 | 13% |
| K–Cl | 3.482 | 1 | 0.0123 | 0.0273 | 0.0514 | 0.0762 | 0.1136 | 0.1512 | 13% |
| K–Cl | 3.491 | 1 | 0.0136 | 0.0334 | 0.0636 | 0.0944 | 0.1411 | 0.1878 | 9% |
| K–Cl | 3.497 | 1 | 0.0129 | 0.0300 | 0.0568 | 0.0843 | 0.1259 | 0.1676 | 9% |
| K–Cl | 3.498 | 1 | 0.0136 | 0.0335 | 0.0638 | 0.0948 | 0.1416 | 0.1885 | 7% |
| K–Cl | 3.930 | 1 | 0.0127 | 0.0323 | 0.0615 | 0.0914 | 0.1365 | 0.1817 | 1% |
| K–Cl | 3.935 | 1 | 0.0127 | 0.0325 | 0.0619 | 0.0920 | 0.1375 | 0.1830 | 0% |
| K–Cl | 3.966 | 1 | 0.0117 | 0.0282 | 0.0533 | 0.0791 | 0.1181 | 0.1571 | 2% |
| K–Cl | 3.970 | 1 | 0.0117 | 0.0281 | 0.0532 | 0.0789 | 0.1178 | 0.1568 | 2% |
| K–Cl | 3.971 | 1 | 0.0119 | 0.0291 | 0.0553 | 0.0820 | 0.1224 | 0.1630 | 2% |
| K–Cl | 3.978 | 1 | 0.0119 | 0.0291 | 0.0553 | 0.0820 | 0.1224 | 0.1630 | 2% |
| K–Cl | 4.016 | 1 | 0.0110 | 0.0254 | 0.0478 | 0.0709 | 0.1057 | 0.1406 | 4% |
| K–Cl | 4.018 | 1 | 0.0110 | 0.0254 | 0.0478 | 0.0708 | 0.1056 | 0.1405 | 4% |
| K–Cl | 4.041 | 1 | 0.0122 | 0.0301 | 0.0573 | 0.0850 | 0.1269 | 0.1690 | 7% |
| K–Cl | 4.056 | 1 | 0.0130 | 0.0333 | 0.0636 | 0.0945 | 0.1411 | 0.1879 | 6% |
| K–Cl | 4.067 | 1 | 0.0115 | 0.0271 | 0.0512 | 0.0759 | 0.1132 | 0.1507 | 7% |
| K–Cl | 4.070 | 1 | 0.0121 | 0.0298 | 0.0565 | 0.0839 | 0.1252 | 0.1667 | 8% |
| V–Cl | 2.458 | 1 | 0.0030 | 0.0032 | 0.0041 | 0.0055 | 0.0077 | 0.0100 | 82% |
| V–Cl | 2.458 | 1 | 0.0030 | 0.0032 | 0.0042 | 0.0055 | 0.0077 | 0.0101 | 83% |
| V–Cl | 2.461 | 1 | 0.0030 | 0.0032 | 0.0042 | 0.0055 | 0.0078 | 0.0101 | 83% |
| V–Cl | 2.462 | 1 | 0.0030 | 0.0032 | 0.0041 | 0.0055 | 0.0077 | 0.0100 | 82% |
| V–Cl | 2.462 | 1 | 0.0030 | 0.0032 | 0.0042 | 0.0056 | 0.0079 | 0.0103 | 83% |
| V–Cl | 2.462 | 1 | 0.0030 | 0.0032 | 0.0042 | 0.0056 | 0.0079 | 0.0103 | 83% |
| V–Cl | 2.462 | 1 | 0.0030 | 0.0032 | 0.0042 | 0.0056 | 0.0078 | 0.0102 | 83% |
| V–Cl | 2.463 | 1 | 0.0030 | 0.0032 | 0.0042 | 0.0056 | 0.0079 | 0.0102 | 82% |
| V–Cl | 2.463 | 1 | 0.0030 | 0.0032 | 0.0043 | 0.0056 | 0.0079 | 0.0104 | 84% |
| V–Cl | 2.463 | 1 | 0.0030 | 0.0032 | 0.0043 | 0.0056 | 0.0080 | 0.0104 | 84% |
| V–Cl | 2.464 | 1 | 0.0030 | 0.0032 | 0.0043 | 0.0057 | 0.0080 | 0.0104 | 84% |
| V–Cl | 2.464 | 1 | 0.0030 | 0.0032 | 0.0043 | 0.0057 | 0.0080 | 0.0104 | 83% |
| V–Cl | 2.465 | 1 | 0.0030 | 0.0033 | 0.0043 | 0.0057 | 0.0080 | 0.0104 | 82% |
| V–Cl | 2.465 | 1 | 0.0030 | 0.0033 | 0.0043 | 0.0057 | 0.0080 | 0.0104 | 82% |
| V–Cl | 2.465 | 1 | 0.0030 | 0.0032 | 0.0042 | 0.0056 | 0.0079 | 0.0103 | 82% |
| V–Cl | 2.465 | 1 | 0.0030 | 0.0033 | 0.0043 | 0.0057 | 0.0080 | 0.0104 | 84% |
| V–Cl | 2.466 | 1 | 0.0030 | 0.0033 | 0.0043 | 0.0057 | 0.0081 | 0.0105 | 84% |
| V–Cl | 2.466 | 1 | 0.0030 | 0.0033 | 0.0043 | 0.0057 | 0.0080 | 0.0105 | 84% |
| V–Cl | 2.466 | 1 | 0.0030 | 0.0033 | 0.0043 | 0.0057 | 0.0080 | 0.0104 | 83% |
| V–Cl | 2.466 | 1 | 0.0030 | 0.0033 | 0.0043 | 0.0058 | 0.0081 | 0.0106 | 84% |
| V–Cl | 2.466 | 1 | 0.0031 | 0.0033 | 0.0043 | 0.0058 | 0.0081 | 0.0106 | 84% |
| V–Cl | 2.467 | 1 | 0.0030 | 0.0032 | 0.0042 | 0.0056 | 0.0079 | 0.0103 | 84% |
| V–Cl | 2.467 | 1 | 0.0030 | 0.0033 | 0.0043 | 0.0057 | 0.0080 | 0.0105 | 83% |
| V–Cl | 2.467 | 1 | 0.0031 | 0.0033 | 0.0043 | 0.0058 | 0.0082 | 0.0106 | 83% |
| V–Cl | 2.467 | 1 | 0.0031 | 0.0033 | 0.0043 | 0.0058 | 0.0081 | 0.0106 | 83% |
| V–Cl | 2.468 | 1 | 0.0031 | 0.0033 | 0.0044 | 0.0058 | 0.0082 | 0.0107 | 83% |
| V–Cl | 2.468 | 1 | 0.0031 | 0.0033 | 0.0044 | 0.0058 | 0.0082 | 0.0107 | 83% |
| V–Cl | 2.468 | 1 | 0.0031 | 0.0033 | 0.0043 | 0.0057 | 0.0081 | 0.0105 | 84% |
| V–Cl | 2.468 | 1 | 0.0031 | 0.0033 | 0.0044 | 0.0058 | 0.0082 | 0.0107 | 84% |
| V–Cl | 2.468 | 1 | 0.0031 | 0.0033 | 0.0044 | 0.0058 | 0.0082 | 0.0107 | 84% |
| V–Cl | 2.468 | 1 | 0.0031 | 0.0033 | 0.0044 | 0.0058 | 0.0082 | 0.0107 | 84% |
| V–Cl | 2.468 | 1 | 0.0031 | 0.0033 | 0.0044 | 0.0058 | 0.0082 | 0.0107 | 84% |
| V–Cl | 2.469 | 1 | 0.0031 | 0.0033 | 0.0043 | 0.0058 | 0.0082 | 0.0106 | 83% |
| V–Cl | 2.469 | 1 | 0.0031 | 0.0033 | 0.0043 | 0.0058 | 0.0082 | 0.0106 | 83% |
| V–Cl | 2.469 | 1 | 0.0031 | 0.0033 | 0.0044 | 0.0058 | 0.0082 | 0.0107 | 84% |
| V–Cl | 2.469 | 1 | 0.0031 | 0.0033 | 0.0044 | 0.0058 | 0.0082 | 0.0107 | 84% |
| V–Cl | 2.470 | 1 | 0.0030 | 0.0032 | 0.0043 | 0.0057 | 0.0080 | 0.0104 | 82% |
| V–Cl | 2.470 | 1 | 0.0030 | 0.0032 | 0.0043 | 0.0057 | 0.0080 | 0.0104 | 82% |
| V–Cl | 2.470 | 1 | 0.0031 | 0.0033 | 0.0044 | 0.0058 | 0.0082 | 0.0107 | 83% |
| V–Cl | 2.470 | 1 | 0.0031 | 0.0033 | 0.0044 | 0.0058 | 0.0082 | 0.0107 | 83% |
| V–Cl | 2.470 | 1 | 0.0031 | 0.0033 | 0.0043 | 0.0058 | 0.0082 | 0.0106 | 85% |
| V–Cl | 2.471 | 1 | 0.0031 | 0.0033 | 0.0044 | 0.0059 | 0.0083 | 0.0108 | 82% |
| V–Cl | 2.471 | 1 | 0.0031 | 0.0033 | 0.0044 | 0.0059 | 0.0083 | 0.0108 | 82% |
| V–Cl | 2.471 | 1 | 0.0031 | 0.0033 | 0.0044 | 0.0058 | 0.0082 | 0.0107 | 84% |
| V–Cl | 2.472 | 1 | 0.0031 | 0.0033 | 0.0044 | 0.0058 | 0.0083 | 0.0108 | 82% |
| V–Cl | 2.472 | 1 | 0.0031 | 0.0033 | 0.0044 | 0.0058 | 0.0083 | 0.0108 | 82% |
| V–Cl | 2.473 | 1 | 0.0031 | 0.0033 | 0.0044 | 0.0058 | 0.0082 | 0.0107 | 82% |
| V–Cl | 2.473 | 1 | 0.0031 | 0.0033 | 0.0044 | 0.0058 | 0.0082 | 0.0107 | 83% |
| V–Cl | 2.473 | 1 | 0.0031 | 0.0033 | 0.0044 | 0.0058 | 0.0082 | 0.0107 | 82% |
| V–Cl | 2.473 | 1 | 0.0031 | 0.0034 | 0.0045 | 0.0059 | 0.0084 | 0.0110 | 83% |
| V–Cl | 2.473 | 1 | 0.0031 | 0.0034 | 0.0045 | 0.0059 | 0.0084 | 0.0110 | 83% |
| V–Cl | 2.473 | 1 | 0.0031 | 0.0033 | 0.0044 | 0.0059 | 0.0083 | 0.0108 | 85% |
| V–Cl | 2.473 | 1 | 0.0031 | 0.0033 | 0.0044 | 0.0059 | 0.0083 | 0.0108 | 84% |
| V–Cl | 2.474 | 1 | 0.0031 | 0.0033 | 0.0044 | 0.0059 | 0.0083 | 0.0108 | 84% |
| V–Cl | 2.475 | 1 | 0.0031 | 0.0033 | 0.0044 | 0.0059 | 0.0083 | 0.0108 | 82% |
| V–Cl | 2.475 | 1 | 0.0031 | 0.0033 | 0.0044 | 0.0059 | 0.0083 | 0.0108 | 82% |
| V–Cl | 2.475 | 1 | 0.0031 | 0.0033 | 0.0044 | 0.0059 | 0.0083 | 0.0109 | 82% |
| V–Cl | 2.475 | 1 | 0.0031 | 0.0033 | 0.0044 | 0.0059 | 0.0083 | 0.0109 | 82% |
| V–Cl | 2.475 | 1 | 0.0031 | 0.0034 | 0.0045 | 0.0061 | 0.0086 | 0.0112 | 83% |
| V–Cl | 2.476 | 1 | 0.0031 | 0.0033 | 0.0045 | 0.0059 | 0.0084 | 0.0109 | 82% |
| V–Cl | 2.476 | 1 | 0.0032 | 0.0034 | 0.0045 | 0.0061 | 0.0086 | 0.0112 | 83% |
| V–Cl | 2.476 | 1 | 0.0031 | 0.0034 | 0.0045 | 0.0060 | 0.0085 | 0.0111 | 85% |
| V–Cl | 2.477 | 1 | 0.0031 | 0.0033 | 0.0045 | 0.0059 | 0.0084 | 0.0110 | 82% |
| V–Cl | 2.477 | 1 | 0.0031 | 0.0034 | 0.0045 | 0.0060 | 0.0085 | 0.0110 | 84% |
| V–Cl | 2.477 | 1 | 0.0031 | 0.0034 | 0.0045 | 0.0060 | 0.0085 | 0.0110 | 84% |
| V–Cl | 2.477 | 1 | 0.0032 | 0.0034 | 0.0045 | 0.0061 | 0.0086 | 0.0112 | 84% |
| V–Cl | 2.477 | 1 | 0.0032 | 0.0034 | 0.0045 | 0.0061 | 0.0086 | 0.0112 | 84% |
| V–Cl | 2.478 | 1 | 0.0032 | 0.0034 | 0.0045 | 0.0060 | 0.0085 | 0.0111 | 83% |
| V–Cl | 2.479 | 1 | 0.0031 | 0.0034 | 0.0045 | 0.0061 | 0.0086 | 0.0112 | 84% |
| V–Cl | 2.479 | 1 | 0.0031 | 0.0034 | 0.0045 | 0.0060 | 0.0084 | 0.0110 | 82% |
| V–Cl | 2.480 | 1 | 0.0032 | 0.0034 | 0.0045 | 0.0061 | 0.0086 | 0.0112 | 84% |
| V–Cl | 2.480 | 1 | 0.0031 | 0.0034 | 0.0045 | 0.0060 | 0.0085 | 0.0111 | 83% |
| Rb–Cl | 3.229 | 1 | 0.0048 | 0.0078 | 0.0135 | 0.0195 | 0.0289 | 0.0383 | 49% |
| Rb–Cl | 3.256 | 1 | 0.0050 | 0.0085 | 0.0148 | 0.0216 | 0.0320 | 0.0425 | 49% |
| Rb–Cl | 3.317 | 1 | 0.0056 | 0.0106 | 0.0191 | 0.0280 | 0.0416 | 0.0552 | 45% |
| Rb–Cl | 3.321 | 1 | 0.0056 | 0.0107 | 0.0192 | 0.0281 | 0.0418 | 0.0555 | 44% |
| Rb–Cl | 3.346 | 1 | 0.0058 | 0.0112 | 0.0202 | 0.0296 | 0.0440 | 0.0585 | 36% |
| Rb–Cl | 3.348 | 1 | 0.0058 | 0.0112 | 0.0203 | 0.0298 | 0.0443 | 0.0589 | 36% |
| Rb–Cl | 3.367 | 1 | 0.0060 | 0.0118 | 0.0215 | 0.0316 | 0.0470 | 0.0624 | 35% |
| Rb–Cl | 3.369 | 1 | 0.0060 | 0.0119 | 0.0216 | 0.0318 | 0.0473 | 0.0628 | 35% |
| Rb–Cl | 3.431 | 1 | 0.0073 | 0.0142 | 0.0261 | 0.0385 | 0.0573 | 0.0762 | 36% |
| Rb–Cl | 3.431 | 1 | 0.0071 | 0.0138 | 0.0253 | 0.0373 | 0.0555 | 0.0738 | 37% |
| Rb–Cl | 3.433 | 1 | 0.0077 | 0.0160 | 0.0297 | 0.0439 | 0.0654 | 0.0870 | 34% |
| Rb–Cl | 3.434 | 1 | 0.0072 | 0.0138 | 0.0254 | 0.0375 | 0.0557 | 0.0741 | 36% |
| Rb–Cl | 3.435 | 1 | 0.0073 | 0.0143 | 0.0263 | 0.0388 | 0.0578 | 0.0768 | 36% |
| Rb–Cl | 3.438 | 1 | 0.0068 | 0.0153 | 0.0285 | 0.0421 | 0.0627 | 0.0834 | 29% |
| Rb–Cl | 3.440 | 1 | 0.0069 | 0.0154 | 0.0287 | 0.0424 | 0.0632 | 0.0841 | 29% |
| Rb–Cl | 3.444 | 1 | 0.0067 | 0.0148 | 0.0275 | 0.0406 | 0.0604 | 0.0803 | 27% |
| Rb–Cl | 3.446 | 1 | 0.0068 | 0.0149 | 0.0276 | 0.0407 | 0.0606 | 0.0807 | 27% |
| Rb–Cl | 3.454 | 1 | 0.0079 | 0.0166 | 0.0310 | 0.0458 | 0.0682 | 0.0908 | 32% |
| Rb–Cl | 3.457 | 1 | 0.0073 | 0.0139 | 0.0256 | 0.0377 | 0.0561 | 0.0747 | 33% |
| Rb–Cl | 3.458 | 1 | 0.0076 | 0.0157 | 0.0292 | 0.0431 | 0.0642 | 0.0854 | 29% |
| Rb–Cl | 3.458 | 1 | 0.0073 | 0.0139 | 0.0256 | 0.0377 | 0.0561 | 0.0746 | 33% |
| Rb–Cl | 3.462 | 1 | 0.0073 | 0.0141 | 0.0258 | 0.0381 | 0.0567 | 0.0753 | 32% |
| Rb–Cl | 3.462 | 1 | 0.0074 | 0.0148 | 0.0274 | 0.0404 | 0.0602 | 0.0801 | 34% |
| Rb–Cl | 3.464 | 1 | 0.0073 | 0.0141 | 0.0260 | 0.0383 | 0.0570 | 0.0758 | 32% |
| Rb–Cl | 3.465 | 1 | 0.0073 | 0.0141 | 0.0259 | 0.0381 | 0.0567 | 0.0755 | 31% |
| Rb–Cl | 3.465 | 1 | 0.0074 | 0.0149 | 0.0276 | 0.0407 | 0.0606 | 0.0806 | 33% |
| Rb–Cl | 3.466 | 1 | 0.0077 | 0.0156 | 0.0289 | 0.0426 | 0.0635 | 0.0844 | 33% |
| Rb–Cl | 3.470 | 1 | 0.0078 | 0.0157 | 0.0291 | 0.0430 | 0.0641 | 0.0852 | 33% |
| Rb–Cl | 3.470 | 1 | 0.0085 | 0.0195 | 0.0368 | 0.0545 | 0.0813 | 0.1082 | 29% |
| Rb–Cl | 3.470 | 1 | 0.0077 | 0.0157 | 0.0291 | 0.0429 | 0.0640 | 0.0851 | 32% |
| Rb–Cl | 3.471 | 1 | 0.0073 | 0.0142 | 0.0262 | 0.0386 | 0.0574 | 0.0764 | 30% |
| Rb–Cl | 3.481 | 1 | 0.0078 | 0.0161 | 0.0299 | 0.0441 | 0.0657 | 0.0875 | 30% |
| Rb–Cl | 3.484 | 1 | 0.0080 | 0.0168 | 0.0314 | 0.0464 | 0.0692 | 0.0920 | 29% |
| Rb–Cl | 3.484 | 1 | 0.0078 | 0.0164 | 0.0304 | 0.0450 | 0.0671 | 0.0892 | 26% |
| Rb–Cl | 3.495 | 1 | 0.0080 | 0.0172 | 0.0320 | 0.0474 | 0.0706 | 0.0939 | 27% |
| Rb–Cl | 3.505 | 1 | 0.0089 | 0.0211 | 0.0400 | 0.0593 | 0.0885 | 0.1178 | 23% |
| Rb–Cl | 3.831 | 1 | 0.0090 | 0.0243 | 0.0464 | 0.0690 | 0.1030 | 0.1371 | 7% |
| Rb–Cl | 3.834 | 1 | 0.0089 | 0.0236 | 0.0450 | 0.0668 | 0.0998 | 0.1328 | 6% |
| Rb–Cl | 3.835 | 1 | 0.0090 | 0.0245 | 0.0468 | 0.0695 | 0.1038 | 0.1382 | 7% |
| Rb–Cl | 3.838 | 1 | 0.0089 | 0.0237 | 0.0452 | 0.0671 | 0.1002 | 0.1334 | 5% |
| Rb–Cl | 3.892 | 1 | 0.0083 | 0.0210 | 0.0398 | 0.0590 | 0.0881 | 0.1172 | 6% |
| Rb–Cl | 3.896 | 1 | 0.0083 | 0.0211 | 0.0400 | 0.0593 | 0.0886 | 0.1179 | 6% |
| Rb–Cl | 3.926 | 1 | 0.0081 | 0.0199 | 0.0377 | 0.0558 | 0.0833 | 0.1109 | 7% |
| Rb–Cl | 3.930 | 1 | 0.0081 | 0.0201 | 0.0380 | 0.0564 | 0.0841 | 0.1119 | 7% |
| Rb–Cl | 3.989 | 1 | 0.0093 | 0.0257 | 0.0493 | 0.0733 | 0.1094 | 0.1457 | 9% |
| Rb–Cl | 3.992 | 1 | 0.0092 | 0.0254 | 0.0485 | 0.0721 | 0.1078 | 0.1435 | 7% |
| Rb–Cl | 4.046 | 1 | 0.0085 | 0.0218 | 0.0414 | 0.0615 | 0.0918 | 0.1222 | 9% |
| Rb–Cl | 4.104 | 1 | 0.0085 | 0.0220 | 0.0419 | 0.0622 | 0.0928 | 0.1235 | 9% |
| Tl–Cl | 3.182 | 1 | 0.0046 | 0.0095 | 0.0173 | 0.0254 | 0.0377 | 0.0501 | 41% |
| Tl–Cl | 3.182 | 1 | 0.0047 | 0.0100 | 0.0183 | 0.0270 | 0.0401 | 0.0532 | 44% |
| Tl–Cl | 3.277 | 1 | 0.0054 | 0.0129 | 0.0240 | 0.0354 | 0.0527 | 0.0701 | 32% |
| Tl–Cl | 3.279 | 1 | 0.0055 | 0.0131 | 0.0245 | 0.0362 | 0.0540 | 0.0718 | 31% |
| Tl–Cl | 3.310 | 1 | 0.0063 | 0.0165 | 0.0313 | 0.0464 | 0.0693 | 0.0922 | 32% |
| Tl–Cl | 3.316 | 1 | 0.0059 | 0.0149 | 0.0281 | 0.0416 | 0.0621 | 0.0826 | 30% |
| Tl–Cl | 3.318 | 1 | 0.0059 | 0.0151 | 0.0284 | 0.0421 | 0.0627 | 0.0835 | 30% |
| Tl–Cl | 3.324 | 1 | 0.0063 | 0.0167 | 0.0316 | 0.0468 | 0.0698 | 0.0930 | 28% |
| Tl–Cl | 3.380 | 1 | 0.0079 | 0.0207 | 0.0395 | 0.0588 | 0.0878 | 0.1168 | 26% |
| Tl–Cl | 3.392 | 1 | 0.0077 | 0.0195 | 0.0370 | 0.0550 | 0.0821 | 0.1093 | 26% |
| Tl–Cl | 3.393 | 1 | 0.0079 | 0.0207 | 0.0396 | 0.0588 | 0.0878 | 0.1169 | 24% |
| Tl–Cl | 3.406 | 1 | 0.0080 | 0.0207 | 0.0395 | 0.0587 | 0.0877 | 0.1168 | 23% |
| Tl–Cl | 3.419 | 1 | 0.0093 | 0.0264 | 0.0510 | 0.0759 | 0.1135 | 0.1511 | 18% |
| Tl–Cl | 3.428 | 1 | 0.0078 | 0.0237 | 0.0456 | 0.0679 | 0.1015 | 0.1351 | 15% |
| Tl–Cl | 3.430 | 1 | 0.0078 | 0.0236 | 0.0454 | 0.0676 | 0.1010 | 0.1345 | 15% |
| Tl–Cl | 3.432 | 1 | 0.0079 | 0.0241 | 0.0463 | 0.0690 | 0.1031 | 0.1373 | 14% |
| Tl–Cl | 3.435 | 1 | 0.0079 | 0.0242 | 0.0466 | 0.0693 | 0.1036 | 0.1380 | 13% |
| Tl–Cl | 3.438 | 1 | 0.0085 | 0.0230 | 0.0440 | 0.0655 | 0.0979 | 0.1303 | 18% |
| Tl–Cl | 3.438 | 1 | 0.0095 | 0.0274 | 0.0530 | 0.0789 | 0.1180 | 0.1571 | 15% |
| Tl–Cl | 3.444 | 1 | 0.0089 | 0.0243 | 0.0466 | 0.0694 | 0.1037 | 0.1381 | 18% |
| Tl–Cl | 3.448 | 1 | 0.0088 | 0.0245 | 0.0471 | 0.0701 | 0.1048 | 0.1396 | 16% |
| Tl–Cl | 3.449 | 1 | 0.0090 | 0.0247 | 0.0475 | 0.0707 | 0.1056 | 0.1407 | 17% |
| Tl–Cl | 3.452 | 1 | 0.0087 | 0.0240 | 0.0461 | 0.0686 | 0.1026 | 0.1366 | 17% |
| Tl–Cl | 3.453 | 1 | 0.0088 | 0.0239 | 0.0459 | 0.0683 | 0.1021 | 0.1360 | 17% |
| Tl–Cl | 3.455 | 1 | 0.0100 | 0.0296 | 0.0574 | 0.0855 | 0.1279 | 0.1703 | 15% |
| Tl–Cl | 3.458 | 1 | 0.0088 | 0.0236 | 0.0454 | 0.0675 | 0.1009 | 0.1343 | 16% |
| Tl–Cl | 3.462 | 1 | 0.0083 | 0.0223 | 0.0427 | 0.0635 | 0.0949 | 0.1264 | 19% |
| Tl–Cl | 3.463 | 1 | 0.0088 | 0.0239 | 0.0458 | 0.0682 | 0.1019 | 0.1357 | 16% |
| Tl–Cl | 3.465 | 1 | 0.0083 | 0.0216 | 0.0413 | 0.0613 | 0.0916 | 0.1220 | 20% |
| Tl–Cl | 3.466 | 1 | 0.0089 | 0.0240 | 0.0461 | 0.0686 | 0.1026 | 0.1366 | 16% |
| Tl–Cl | 3.471 | 1 | 0.0094 | 0.0268 | 0.0517 | 0.0770 | 0.1151 | 0.1534 | 15% |
| Tl–Cl | 3.474 | 1 | 0.0084 | 0.0217 | 0.0415 | 0.0617 | 0.0922 | 0.1227 | 17% |
| Tl–Cl | 3.476 | 1 | 0.0093 | 0.0263 | 0.0507 | 0.0754 | 0.1128 | 0.1502 | 16% |
| Tl–Cl | 3.481 | 1 | 0.0085 | 0.0225 | 0.0431 | 0.0641 | 0.0958 | 0.1275 | 17% |
| Tl–Cl | 3.484 | 1 | 0.0085 | 0.0222 | 0.0426 | 0.0633 | 0.0946 | 0.1260 | 15% |
| Tl–Cl | 3.495 | 1 | 0.0108 | 0.0333 | 0.0647 | 0.0965 | 0.1444 | 0.1923 | 6% |
| Tl–Cl | 3.832 | 1 | 0.0104 | 0.0361 | 0.0704 | 0.1051 | 0.1572 | 0.2095 | 0% |
| Tl–Cl | 3.835 | 1 | 0.0104 | 0.0361 | 0.0704 | 0.1050 | 0.1572 | 0.2094 | 0% |
| Tl–Cl | 3.847 | 1 | 0.0102 | 0.0352 | 0.0686 | 0.1023 | 0.1531 | 0.2040 | 1% |
| Tl–Cl | 3.850 | 1 | 0.0102 | 0.0350 | 0.0682 | 0.1018 | 0.1523 | 0.2029 | 1% |
| Tl–Cl | 3.933 | 1 | 0.0083 | 0.0262 | 0.0506 | 0.0753 | 0.1126 | 0.1500 | 4% |
| Tl–Cl | 3.936 | 1 | 0.0085 | 0.0267 | 0.0516 | 0.0769 | 0.1150 | 0.1531 | 4% |
| Tl–Cl | 3.975 | 1 | 0.0075 | 0.0222 | 0.0425 | 0.0633 | 0.0945 | 0.1259 | 6% |
| Tl–Cl | 3.979 | 1 | 0.0076 | 0.0226 | 0.0435 | 0.0647 | 0.0967 | 0.1287 | 5% |
| Tl–Cl | 3.983 | 1 | 0.0103 | 0.0361 | 0.0704 | 0.1051 | 0.1573 | 0.2096 | 4% |
| Tl–Cl | 4.003 | 1 | 0.0108 | 0.0385 | 0.0753 | 0.1123 | 0.1682 | 0.2240 | 6% |
| Tl–Cl | 4.106 | 1 | 0.0087 | 0.0282 | 0.0547 | 0.0816 | 0.1220 | 0.1624 | 8% |
| Tl–Cl | 4.109 | 1 | 0.0078 | 0.0237 | 0.0456 | 0.0679 | 0.1014 | 0.1350 | 9% |
| V–V | 3.017 | 1 | 0.0033 | 0.0043 | 0.0067 | 0.0094 | 0.0137 | 0.0180 | 69% |
| V–V | 3.020 | 1 | 0.0033 | 0.0043 | 0.0067 | 0.0094 | 0.0136 | 0.0180 | 68% |
| V–V | 3.021 | 1 | 0.0033 | 0.0044 | 0.0069 | 0.0097 | 0.0141 | 0.0186 | 74% |
| V–V | 3.024 | 1 | 0.0033 | 0.0043 | 0.0067 | 0.0095 | 0.0138 | 0.0182 | 72% |
| V–V | 3.024 | 1 | 0.0034 | 0.0044 | 0.0069 | 0.0098 | 0.0142 | 0.0188 | 78% |
| V–V | 3.026 | 2 | 0.0033 | 0.0044 | 0.0068 | 0.0096 | 0.0139 | 0.0184 | 73% |
| V–V | 3.027 | 1 | 0.0033 | 0.0043 | 0.0068 | 0.0095 | 0.0139 | 0.0183 | 72% |
| V–V | 3.028 | 1 | 0.0034 | 0.0044 | 0.0069 | 0.0097 | 0.0142 | 0.0187 | 78% |
| V–V | 3.031 | 1 | 0.0033 | 0.0043 | 0.0067 | 0.0094 | 0.0137 | 0.0180 | 68% |
| V–V | 3.031 | 1 | 0.0033 | 0.0044 | 0.0069 | 0.0097 | 0.0141 | 0.0186 | 74% |
| V–V | 3.034 | 1 | 0.0033 | 0.0043 | 0.0067 | 0.0094 | 0.0137 | 0.0181 | 69% |

Where a shell is narrow, a measurement sees its thermal σ² and the static variance of its lengths added together. By kind, and split at any gap of over 0.2 Å, these are:

| Pair | Contacts in the primitive cell | Mean length (Å) | Static variance (Å²) | Thermal σ² at 20 K (Å²) | At 300 K | Range of lengths (Å) | Range of σ² at 300 K |
| --- | --- | --- | --- | --- | --- | --- | --- |
| K–Cl from 3.18 Å | 36 | 3.387 | 0.0085 | 0.0109 | 0.0652 | 3.176 to 3.498 | 0.0252 to 0.0948 |
| K–Cl from 3.93 Å | 12 | 4.002 | 0.0023 | 0.0119 | 0.0822 | 3.930 to 4.070 | 0.0708 to 0.0945 |
| V–Cl | 72 | 2.470 | 0.0000 | 0.0031 | 0.0058 | 2.458 to 2.480 | 0.0055 to 0.0061 |
| Rb–Cl from 3.23 Å | 36 | 3.428 | 0.0042 | 0.0071 | 0.0390 | 3.229 to 3.505 | 0.0195 to 0.0593 |
| Rb–Cl from 3.83 Å | 12 | 3.926 | 0.0075 | 0.0087 | 0.0643 | 3.831 to 4.104 | 0.0558 to 0.0733 |
| Tl–Cl from 3.18 Å | 36 | 3.408 | 0.0064 | 0.0080 | 0.0618 | 3.182 to 3.495 | 0.0254 to 0.0965 |
| Tl–Cl from 3.83 Å | 12 | 3.949 | 0.0086 | 0.0092 | 0.0884 | 3.832 to 4.109 | 0.0633 to 0.1123 |
| V–V | 12 | 3.026 | 0.0000 | 0.0033 | 0.0096 | 3.017 to 3.034 | 0.0094 to 0.0098 |

#### Pair distribution

Every pair within 13.5 Å adds a Gaussian of variance σ² at its distance. With ρᵢⱼ(r) the pairs of two elements per Å and per atom, each counted from both of its atoms, ρ the atoms per Å³ and w an element's weight, G(r) = Σ wᵢ·wⱼ·ρᵢⱼ(r)/(⟨w⟩²·r) − 4πr·ρ. Here ρ = 1/24.653. For X-rays w is taken as the atomic number, and for neutrons it is the natural element's scattering length in pymatgen's table. That length is negative for V, whose pairs with the other elements give negative peaks. At 300 K, in 1/Å²:

| r (Å) | X-rays | neutrons |
| --- | --- | --- |
| 1.20 | −0.61 | −0.61 |
| 1.30 | −0.66 | −0.66 |
| 1.40 | −0.71 | −0.71 |
| 1.50 | −0.76 | −0.76 |
| 1.60 | −0.82 | −0.82 |
| 1.70 | −0.87 | −0.87 |
| 1.80 | −0.92 | −0.92 |
| 1.90 | −0.97 | −0.97 |
| 2.00 | −1.02 | −1.02 |
| 2.10 | −1.07 | −1.07 |
| 2.20 | −1.11 | −1.12 |
| 2.30 | −0.86 | −1.21 |
| 2.40 | 1.13 | −1.48 |
| 2.50 | 1.89 | −1.62 |
| 2.60 | −0.54 | −1.40 |
| 2.70 | −1.30 | −1.35 |
| 2.80 | −1.27 | −1.33 |
| 2.90 | −0.95 | −1.21 |
| 3.00 | −0.37 | −0.91 |
| 3.10 | 0.04 | −0.30 |
| 3.20 | 0.54 | 1.00 |
| 3.30 | 1.36 | 3.30 |
| 3.40 | 1.98 | 5.43 |
| 3.50 | 1.99 | 6.10 |
| 3.60 | 1.49 | 5.31 |
| 3.70 | 0.66 | 3.15 |
| 3.80 | −0.07 | 0.74 |
| 3.90 | −0.30 | −0.70 |
| 4.00 | −0.14 | −1.27 |
| 4.10 | 0.06 | −1.48 |
| 4.20 | 0.05 | −1.57 |
| 4.30 | −0.17 | −1.61 |
| 4.40 | −0.47 | −1.61 |
| 4.50 | −0.76 | −1.60 |
| 4.60 | −0.96 | −1.59 |
| 4.70 | −0.95 | −1.52 |
| 4.80 | −0.48 | −0.98 |
| 4.90 | 0.20 | −0.01 |
| 5.00 | 0.06 | −0.25 |
| 5.10 | −0.67 | −1.31 |
| 5.20 | −1.07 | −1.73 |
| 5.30 | −1.08 | −1.72 |
| 5.40 | −0.84 | −1.48 |
| 5.50 | −0.37 | −1.01 |
| 5.60 | 0.29 | −0.31 |
| 5.70 | 0.97 | 0.61 |
| 5.80 | 1.47 | 1.64 |
| 5.90 | 1.71 | 2.52 |
| 6.00 | 1.66 | 2.89 |
| 6.10 | 1.27 | 2.52 |
| 6.20 | 0.68 | 1.62 |
| 6.30 | 0.17 | 0.66 |
| 6.40 | −0.18 | −0.02 |
| 6.50 | −0.39 | −0.35 |
| 6.60 | −0.42 | −0.31 |
| 6.70 | −0.18 | 0.27 |
| 6.80 | 0.27 | 1.21 |
| 6.90 | 0.54 | 1.73 |
| 7.00 | 0.33 | 1.12 |
| 7.10 | −0.18 | −0.17 |
| 7.20 | −0.59 | −1.19 |
| 7.30 | −0.77 | −1.55 |
| 7.40 | −0.80 | −1.48 |
| 7.50 | −0.80 | −1.26 |
| 7.60 | −0.77 | −1.03 |
| 7.70 | −0.59 | −0.82 |
| 7.80 | −0.34 | −0.67 |
| 7.90 | −0.18 | −0.59 |
| 8.00 | −0.13 | −0.58 |

#### Kinetic energies and isotopes

An atom's kinetic energy K is half of its share of every mode's energy, and its mean force constant is its mass times its mean square angular frequency. K exceeds the classical 3kT/2 by an amount that, when hot, goes as the force constant over the mass, so among one element's sites the stiffest draws the heavy isotopes most. Modes too soft to count elsewhere are given their classical energy here. For a nominal isotope one unit heavier than the element's mean mass m, whether or not it has one, ln β = (K/kT − 3/2)/(m + 1), to first order in the mass. For the first site below at 300 K that is (41.360/25.852 − 1.5)/(35.45 + 1) = 2.74×10⁻³. Between two phases at equilibrium the difference of their 1000 ln β is the vibrational part of the fractionation, per thousand. In the heaviest elements the nucleus's size matters more.

| Element | Atoms | Nearest neighbour (Å) | K at 20 K (meV) | K at 300 K | K at 600 K | Force constant (N/m) | 1000 ln β at 300 K | At 600 K |
| --- | --- | --- | --- | --- | --- | --- | --- | --- |
| Cl | 1 | 2.466 | 15.973 | 41.360 | 78.868 | 74 | 2.74 | 0.70 |
| Cl | 1 | 2.469 | 16.161 | 41.415 | 78.896 | 76 | 2.80 | 0.71 |
| Cl | 1 | 2.466 | 16.000 | 41.367 | 78.871 | 74 | 2.75 | 0.70 |
| Cl | 1 | 2.469 | 16.165 | 41.416 | 78.897 | 76 | 2.80 | 0.71 |
| Cl | 1 | 2.467 | 16.136 | 41.459 | 78.919 | 77 | 2.85 | 0.72 |
| Cl | 1 | 2.461 | 16.282 | 41.427 | 78.902 | 76 | 2.81 | 0.71 |
| Cl | 1 | 2.467 | 16.075 | 41.374 | 78.875 | 75 | 2.76 | 0.70 |
| Cl | 1 | 2.468 | 15.913 | 41.362 | 78.869 | 74 | 2.74 | 0.70 |
| Cl | 1 | 2.467 | 16.078 | 41.377 | 78.877 | 75 | 2.76 | 0.70 |
| Cl | 1 | 2.468 | 15.923 | 41.366 | 78.871 | 74 | 2.75 | 0.70 |
| Cl | 1 | 2.462 | 16.242 | 41.501 | 78.941 | 78 | 2.89 | 0.74 |
| Cl | 1 | 2.458 | 16.206 | 41.451 | 78.915 | 77 | 2.84 | 0.72 |
| Cl | 1 | 2.465 | 16.239 | 41.424 | 78.901 | 76 | 2.81 | 0.71 |
| Cl | 1 | 2.470 | 16.015 | 41.404 | 78.891 | 75 | 2.79 | 0.71 |
| Cl | 1 | 2.465 | 16.203 | 41.418 | 78.898 | 76 | 2.80 | 0.71 |
| Cl | 1 | 2.470 | 16.021 | 41.405 | 78.891 | 75 | 2.79 | 0.71 |
| Cl | 1 | 2.462 | 16.058 | 41.435 | 78.907 | 76 | 2.82 | 0.72 |
| Cl | 1 | 2.463 | 16.296 | 41.433 | 78.905 | 76 | 2.82 | 0.72 |
| Cl | 1 | 2.470 | 16.118 | 41.383 | 78.879 | 75 | 2.76 | 0.70 |
| Cl | 1 | 2.463 | 15.917 | 41.370 | 78.873 | 74 | 2.75 | 0.70 |
| Cl | 1 | 2.470 | 16.112 | 41.382 | 78.879 | 75 | 2.76 | 0.70 |
| Cl | 1 | 2.464 | 15.887 | 41.362 | 78.870 | 74 | 2.74 | 0.70 |
| Cl | 1 | 2.462 | 16.202 | 41.396 | 78.886 | 75 | 2.78 | 0.71 |
| Cl | 1 | 2.462 | 16.038 | 41.423 | 78.901 | 76 | 2.81 | 0.71 |
| Cl | 1 | 2.466 | 15.907 | 41.354 | 78.865 | 74 | 2.73 | 0.69 |
| Cl | 1 | 2.468 | 15.968 | 41.337 | 78.856 | 73 | 2.72 | 0.69 |
| Cl | 1 | 2.466 | 15.891 | 41.350 | 78.863 | 74 | 2.73 | 0.69 |
| Cl | 1 | 2.468 | 15.953 | 41.332 | 78.853 | 73 | 2.71 | 0.69 |
| Cl | 1 | 2.458 | 16.211 | 41.451 | 78.915 | 77 | 2.84 | 0.72 |
| Cl | 1 | 2.464 | 16.125 | 41.425 | 78.902 | 76 | 2.81 | 0.71 |
| Cl | 1 | 2.469 | 15.929 | 41.357 | 78.866 | 74 | 2.74 | 0.70 |
| Cl | 1 | 2.468 | 16.104 | 41.363 | 78.869 | 74 | 2.74 | 0.70 |
| Cl | 1 | 2.469 | 15.918 | 41.355 | 78.865 | 74 | 2.73 | 0.69 |
| Cl | 1 | 2.468 | 16.100 | 41.362 | 78.868 | 74 | 2.74 | 0.70 |
| Cl | 1 | 2.463 | 16.216 | 41.402 | 78.889 | 75 | 2.78 | 0.71 |
| Cl | 1 | 2.465 | 16.117 | 41.421 | 78.900 | 76 | 2.81 | 0.71 |
| K | 1 | 3.262 | 6.904 | 39.209 | 77.772 | 13 | 0.42 | 0.10 |
| K | 1 | 3.176 | 7.387 | 39.283 | 77.809 | 16 | 0.49 | 0.12 |
| K | 1 | 3.227 | 6.813 | 39.204 | 77.769 | 13 | 0.41 | 0.10 |
| K | 1 | 3.176 | 7.291 | 39.271 | 77.803 | 15 | 0.48 | 0.12 |
| V | 1 | 2.463 | 20.100 | 42.798 | 79.611 | 167 | 2.99 | 0.77 |
| V | 1 | 2.462 | 19.745 | 42.655 | 79.536 | 161 | 2.89 | 0.74 |
| V | 1 | 2.458 | 20.048 | 42.767 | 79.595 | 166 | 2.97 | 0.76 |
| V | 1 | 2.466 | 19.826 | 42.688 | 79.554 | 163 | 2.91 | 0.74 |
| V | 1 | 2.462 | 19.823 | 42.683 | 79.551 | 162 | 2.91 | 0.74 |
| V | 1 | 2.463 | 20.087 | 42.785 | 79.604 | 167 | 2.98 | 0.76 |
| V | 1 | 2.469 | 19.846 | 42.688 | 79.554 | 163 | 2.91 | 0.74 |
| V | 1 | 2.461 | 19.925 | 42.721 | 79.571 | 164 | 2.94 | 0.75 |
| V | 1 | 2.466 | 19.903 | 42.720 | 79.571 | 164 | 2.94 | 0.75 |
| V | 1 | 2.458 | 19.841 | 42.682 | 79.551 | 162 | 2.91 | 0.74 |
| V | 1 | 2.468 | 19.890 | 42.707 | 79.564 | 163 | 2.93 | 0.75 |
| V | 1 | 2.463 | 19.826 | 42.680 | 79.550 | 162 | 2.91 | 0.74 |
| Rb | 1 | 3.229 | 6.179 | 39.124 | 77.730 | 24 | 0.15 | 0.04 |
| Rb | 1 | 3.317 | 5.845 | 39.081 | 77.708 | 21 | 0.14 | 0.03 |
| Rb | 1 | 3.321 | 5.895 | 39.086 | 77.710 | 21 | 0.14 | 0.03 |
| Rb | 1 | 3.256 | 6.164 | 39.121 | 77.728 | 23 | 0.15 | 0.04 |
| Tl | 1 | 3.182 | 3.886 | 38.884 | 77.609 | 17 | 0.02 | 0.00 |
| Tl | 1 | 3.310 | 3.524 | 38.852 | 77.593 | 12 | 0.01 | 0.00 |
| Tl | 1 | 3.324 | 3.512 | 38.851 | 77.593 | 12 | 0.01 | 0.00 |
| Tl | 1 | 3.182 | 3.824 | 38.878 | 77.606 | 16 | 0.02 | 0.00 |

### Ordering F2-169

The phonons are the learned potential's, from a supercell of 1680 atoms and a mesh of 12×10×2 wave vectors. Distances are those of its static structure, with no thermal expansion.

#### Near contacts

Each row is a set of contacts that symmetry makes equal, in the first shell of its two elements. Two elements are listed if their shortest distance is within 1.25 times the larger of their nearest-neighbour distances. A shell ends at the widest gap in their distances that begins within 1.35 times the shortest. σ² is in Å². The last column is the share of the two atoms' separate motion at 300 K that their moving together removes.

| Pair | Length (Å) | In the primitive cell | σ² at 20 K | σ² at 100 K | σ² at 200 K | σ² at 300 K | σ² at 450 K | σ² at 600 K | Correlation |
| --- | --- | --- | --- | --- | --- | --- | --- | --- | --- |
| K–Cl | 3.129 | 1 | 0.0061 | 0.0091 | 0.0153 | 0.0220 | 0.0324 | 0.0430 | 47% |
| K–Cl | 3.138 | 1 | 0.0063 | 0.0094 | 0.0160 | 0.0231 | 0.0341 | 0.0452 | 49% |
| K–Cl | 3.139 | 1 | 0.0063 | 0.0094 | 0.0159 | 0.0230 | 0.0339 | 0.0449 | 48% |
| K–Cl | 3.142 | 1 | 0.0063 | 0.0093 | 0.0157 | 0.0227 | 0.0335 | 0.0444 | 46% |
| K–Cl | 3.227 | 1 | 0.0074 | 0.0129 | 0.0229 | 0.0335 | 0.0497 | 0.0660 | 38% |
| K–Cl | 3.234 | 1 | 0.0086 | 0.0148 | 0.0266 | 0.0390 | 0.0579 | 0.0769 | 57% |
| K–Cl | 3.235 | 1 | 0.0087 | 0.0151 | 0.0272 | 0.0399 | 0.0592 | 0.0786 | 57% |
| K–Cl | 3.236 | 1 | 0.0077 | 0.0136 | 0.0242 | 0.0355 | 0.0526 | 0.0699 | 34% |
| K–Cl | 3.236 | 1 | 0.0075 | 0.0132 | 0.0236 | 0.0345 | 0.0511 | 0.0679 | 37% |
| K–Cl | 3.237 | 1 | 0.0078 | 0.0139 | 0.0249 | 0.0365 | 0.0542 | 0.0720 | 35% |
| K–Cl | 3.239 | 1 | 0.0078 | 0.0140 | 0.0251 | 0.0367 | 0.0545 | 0.0723 | 34% |
| K–Cl | 3.246 | 1 | 0.0076 | 0.0132 | 0.0234 | 0.0342 | 0.0507 | 0.0674 | 33% |
| K–Cl | 3.259 | 1 | 0.0089 | 0.0159 | 0.0287 | 0.0421 | 0.0625 | 0.0831 | 48% |
| K–Cl | 3.264 | 1 | 0.0090 | 0.0162 | 0.0293 | 0.0431 | 0.0640 | 0.0850 | 49% |
| K–Cl | 3.264 | 1 | 0.0083 | 0.0159 | 0.0289 | 0.0425 | 0.0631 | 0.0838 | 33% |
| K–Cl | 3.265 | 1 | 0.0090 | 0.0160 | 0.0289 | 0.0425 | 0.0631 | 0.0838 | 47% |
| K–Cl | 3.273 | 1 | 0.0092 | 0.0168 | 0.0306 | 0.0449 | 0.0668 | 0.0888 | 49% |
| K–Cl | 3.275 | 1 | 0.0080 | 0.0149 | 0.0268 | 0.0393 | 0.0584 | 0.0776 | 31% |
| K–Cl | 3.287 | 1 | 0.0094 | 0.0175 | 0.0318 | 0.0469 | 0.0697 | 0.0926 | 45% |
| K–Cl | 3.302 | 1 | 0.0098 | 0.0188 | 0.0345 | 0.0509 | 0.0757 | 0.1007 | 42% |
| K–Cl | 3.317 | 1 | 0.0098 | 0.0191 | 0.0351 | 0.0517 | 0.0770 | 0.1023 | 39% |
| K–Cl | 3.324 | 1 | 0.0101 | 0.0195 | 0.0359 | 0.0530 | 0.0789 | 0.1049 | 39% |
| K–Cl | 3.343 | 1 | 0.0100 | 0.0191 | 0.0352 | 0.0518 | 0.0772 | 0.1026 | 34% |
| K–Cl | 3.358 | 1 | 0.0102 | 0.0194 | 0.0357 | 0.0527 | 0.0785 | 0.1043 | 32% |
| K–Cl | 3.421 | 1 | 0.0103 | 0.0211 | 0.0391 | 0.0578 | 0.0861 | 0.1145 | 20% |
| K–Cl | 3.454 | 1 | 0.0110 | 0.0229 | 0.0428 | 0.0632 | 0.0943 | 0.1254 | 15% |
| K–Cl | 3.460 | 1 | 0.0109 | 0.0237 | 0.0443 | 0.0655 | 0.0976 | 0.1299 | 16% |
| K–Cl | 3.506 | 1 | 0.0120 | 0.0275 | 0.0520 | 0.0770 | 0.1150 | 0.1530 | 8% |
| K–Cl | 3.607 | 1 | 0.0124 | 0.0279 | 0.0527 | 0.0781 | 0.1165 | 0.1551 | 2% |
| K–Cl | 3.612 | 1 | 0.0124 | 0.0281 | 0.0531 | 0.0788 | 0.1176 | 0.1566 | 3% |
| K–Cl | 3.683 | 1 | 0.0139 | 0.0359 | 0.0686 | 0.1020 | 0.1524 | 0.2029 | −11% |
| K–Cl | 3.694 | 1 | 0.0141 | 0.0365 | 0.0698 | 0.1038 | 0.1551 | 0.2065 | −9% |
| K–Cl | 3.694 | 1 | 0.0141 | 0.0369 | 0.0707 | 0.1051 | 0.1571 | 0.2091 | −12% |
| K–Cl | 3.716 | 1 | 0.0125 | 0.0289 | 0.0547 | 0.0811 | 0.1211 | 0.1612 | 0% |
| K–Cl | 3.718 | 1 | 0.0126 | 0.0295 | 0.0558 | 0.0828 | 0.1236 | 0.1645 | 0% |
| K–Cl | 3.727 | 1 | 0.0144 | 0.0383 | 0.0734 | 0.1092 | 0.1632 | 0.2173 | −11% |
| K–Cl | 3.935 | 1 | 0.0111 | 0.0262 | 0.0495 | 0.0733 | 0.1094 | 0.1456 | 6% |
| K–Cl | 3.976 | 1 | 0.0103 | 0.0229 | 0.0427 | 0.0632 | 0.0942 | 0.1253 | 7% |
| K–Cl | 3.986 | 1 | 0.0122 | 0.0308 | 0.0586 | 0.0870 | 0.1299 | 0.1729 | 1% |
| K–Cl | 4.024 | 1 | 0.0113 | 0.0267 | 0.0503 | 0.0746 | 0.1113 | 0.1481 | 3% |
| K–Cl | 4.049 | 1 | 0.0116 | 0.0283 | 0.0535 | 0.0794 | 0.1185 | 0.1577 | 2% |
| K–Cl | 4.060 | 1 | 0.0116 | 0.0283 | 0.0536 | 0.0796 | 0.1188 | 0.1581 | 2% |
| K–Cl | 4.065 | 1 | 0.0120 | 0.0298 | 0.0567 | 0.0841 | 0.1256 | 0.1672 | 10% |
| K–Cl | 4.072 | 1 | 0.0118 | 0.0292 | 0.0553 | 0.0821 | 0.1225 | 0.1631 | 9% |
| K–Cl | 4.096 | 1 | 0.0116 | 0.0283 | 0.0536 | 0.0796 | 0.1188 | 0.1581 | 2% |
| K–Cl | 4.104 | 1 | 0.0114 | 0.0275 | 0.0520 | 0.0772 | 0.1152 | 0.1533 | 2% |
| K–Cl | 4.171 | 1 | 0.0114 | 0.0270 | 0.0510 | 0.0756 | 0.1128 | 0.1501 | 7% |
| K–Cl | 4.200 | 1 | 0.0121 | 0.0304 | 0.0579 | 0.0859 | 0.1283 | 0.1707 | 6% |
| V–Cl | 2.460 | 1 | 0.0030 | 0.0032 | 0.0041 | 0.0055 | 0.0077 | 0.0100 | 83% |
| V–Cl | 2.461 | 1 | 0.0030 | 0.0032 | 0.0041 | 0.0055 | 0.0077 | 0.0100 | 83% |
| V–Cl | 2.462 | 1 | 0.0030 | 0.0032 | 0.0042 | 0.0056 | 0.0078 | 0.0102 | 84% |
| V–Cl | 2.462 | 1 | 0.0030 | 0.0032 | 0.0042 | 0.0056 | 0.0078 | 0.0102 | 84% |
| V–Cl | 2.462 | 1 | 0.0030 | 0.0032 | 0.0042 | 0.0056 | 0.0078 | 0.0102 | 84% |
| V–Cl | 2.462 | 1 | 0.0030 | 0.0032 | 0.0042 | 0.0056 | 0.0079 | 0.0103 | 84% |
| V–Cl | 2.463 | 1 | 0.0030 | 0.0032 | 0.0043 | 0.0057 | 0.0080 | 0.0104 | 84% |
| V–Cl | 2.463 | 1 | 0.0030 | 0.0032 | 0.0042 | 0.0056 | 0.0079 | 0.0103 | 83% |
| V–Cl | 2.463 | 1 | 0.0030 | 0.0032 | 0.0042 | 0.0056 | 0.0078 | 0.0102 | 83% |
| V–Cl | 2.463 | 1 | 0.0030 | 0.0032 | 0.0043 | 0.0057 | 0.0080 | 0.0104 | 84% |
| V–Cl | 2.464 | 1 | 0.0030 | 0.0033 | 0.0043 | 0.0057 | 0.0080 | 0.0104 | 85% |
| V–Cl | 2.465 | 1 | 0.0030 | 0.0032 | 0.0043 | 0.0057 | 0.0080 | 0.0104 | 83% |
| V–Cl | 2.465 | 1 | 0.0030 | 0.0033 | 0.0043 | 0.0057 | 0.0080 | 0.0105 | 85% |
| V–Cl | 2.465 | 1 | 0.0030 | 0.0033 | 0.0043 | 0.0057 | 0.0080 | 0.0105 | 84% |
| V–Cl | 2.466 | 1 | 0.0031 | 0.0033 | 0.0043 | 0.0058 | 0.0081 | 0.0106 | 83% |
| V–Cl | 2.466 | 1 | 0.0031 | 0.0033 | 0.0043 | 0.0057 | 0.0081 | 0.0105 | 84% |
| V–Cl | 2.466 | 1 | 0.0030 | 0.0033 | 0.0043 | 0.0057 | 0.0081 | 0.0105 | 83% |
| V–Cl | 2.467 | 1 | 0.0031 | 0.0033 | 0.0044 | 0.0058 | 0.0082 | 0.0107 | 85% |
| V–Cl | 2.467 | 1 | 0.0031 | 0.0033 | 0.0044 | 0.0058 | 0.0082 | 0.0107 | 85% |
| V–Cl | 2.467 | 1 | 0.0031 | 0.0033 | 0.0044 | 0.0058 | 0.0082 | 0.0107 | 85% |
| V–Cl | 2.467 | 1 | 0.0031 | 0.0033 | 0.0044 | 0.0058 | 0.0082 | 0.0107 | 84% |
| V–Cl | 2.467 | 1 | 0.0031 | 0.0033 | 0.0043 | 0.0058 | 0.0081 | 0.0106 | 84% |
| V–Cl | 2.467 | 1 | 0.0031 | 0.0033 | 0.0043 | 0.0058 | 0.0081 | 0.0106 | 84% |
| V–Cl | 2.468 | 1 | 0.0031 | 0.0033 | 0.0044 | 0.0058 | 0.0082 | 0.0107 | 83% |
| V–Cl | 2.468 | 1 | 0.0030 | 0.0032 | 0.0043 | 0.0057 | 0.0080 | 0.0104 | 83% |
| V–Cl | 2.468 | 1 | 0.0031 | 0.0033 | 0.0044 | 0.0059 | 0.0083 | 0.0108 | 85% |
| V–Cl | 2.468 | 1 | 0.0031 | 0.0033 | 0.0043 | 0.0058 | 0.0082 | 0.0106 | 84% |
| V–Cl | 2.469 | 1 | 0.0030 | 0.0033 | 0.0043 | 0.0058 | 0.0081 | 0.0106 | 85% |
| V–Cl | 2.469 | 1 | 0.0031 | 0.0033 | 0.0044 | 0.0059 | 0.0083 | 0.0108 | 83% |
| V–Cl | 2.469 | 1 | 0.0031 | 0.0033 | 0.0044 | 0.0058 | 0.0082 | 0.0107 | 83% |
| V–Cl | 2.469 | 1 | 0.0031 | 0.0033 | 0.0044 | 0.0058 | 0.0082 | 0.0107 | 83% |
| V–Cl | 2.469 | 1 | 0.0030 | 0.0032 | 0.0043 | 0.0057 | 0.0080 | 0.0104 | 83% |
| V–Cl | 2.469 | 1 | 0.0031 | 0.0033 | 0.0043 | 0.0057 | 0.0081 | 0.0106 | 83% |
| V–Cl | 2.469 | 1 | 0.0030 | 0.0033 | 0.0043 | 0.0058 | 0.0081 | 0.0106 | 85% |
| V–Cl | 2.469 | 1 | 0.0031 | 0.0033 | 0.0044 | 0.0058 | 0.0082 | 0.0107 | 84% |
| V–Cl | 2.469 | 1 | 0.0031 | 0.0033 | 0.0044 | 0.0058 | 0.0082 | 0.0107 | 84% |
| V–Cl | 2.470 | 1 | 0.0031 | 0.0033 | 0.0043 | 0.0058 | 0.0081 | 0.0106 | 82% |
| V–Cl | 2.470 | 1 | 0.0031 | 0.0033 | 0.0044 | 0.0059 | 0.0083 | 0.0108 | 83% |
| V–Cl | 2.470 | 1 | 0.0031 | 0.0033 | 0.0043 | 0.0058 | 0.0082 | 0.0106 | 83% |
| V–Cl | 2.470 | 1 | 0.0030 | 0.0033 | 0.0043 | 0.0057 | 0.0080 | 0.0104 | 82% |
| V–Cl | 2.470 | 1 | 0.0031 | 0.0033 | 0.0044 | 0.0059 | 0.0083 | 0.0108 | 84% |
| V–Cl | 2.471 | 1 | 0.0031 | 0.0033 | 0.0043 | 0.0058 | 0.0082 | 0.0106 | 83% |
| V–Cl | 2.471 | 1 | 0.0031 | 0.0033 | 0.0043 | 0.0058 | 0.0081 | 0.0106 | 84% |
| V–Cl | 2.472 | 1 | 0.0031 | 0.0033 | 0.0044 | 0.0059 | 0.0083 | 0.0108 | 83% |
| V–Cl | 2.472 | 1 | 0.0031 | 0.0033 | 0.0044 | 0.0058 | 0.0082 | 0.0107 | 82% |
| V–Cl | 2.472 | 1 | 0.0031 | 0.0033 | 0.0044 | 0.0058 | 0.0082 | 0.0107 | 84% |
| V–Cl | 2.472 | 1 | 0.0031 | 0.0033 | 0.0044 | 0.0058 | 0.0082 | 0.0107 | 84% |
| V–Cl | 2.473 | 1 | 0.0031 | 0.0033 | 0.0044 | 0.0058 | 0.0082 | 0.0107 | 82% |
| V–Cl | 2.473 | 1 | 0.0031 | 0.0033 | 0.0044 | 0.0058 | 0.0082 | 0.0107 | 82% |
| V–Cl | 2.473 | 1 | 0.0031 | 0.0033 | 0.0044 | 0.0059 | 0.0083 | 0.0108 | 84% |
| V–Cl | 2.474 | 1 | 0.0031 | 0.0034 | 0.0045 | 0.0060 | 0.0085 | 0.0111 | 85% |
| V–Cl | 2.474 | 1 | 0.0031 | 0.0034 | 0.0045 | 0.0059 | 0.0084 | 0.0110 | 83% |
| V–Cl | 2.474 | 1 | 0.0031 | 0.0033 | 0.0044 | 0.0058 | 0.0082 | 0.0107 | 82% |
| V–Cl | 2.474 | 1 | 0.0031 | 0.0033 | 0.0044 | 0.0058 | 0.0082 | 0.0107 | 82% |
| V–Cl | 2.474 | 1 | 0.0031 | 0.0033 | 0.0044 | 0.0058 | 0.0082 | 0.0107 | 83% |
| V–Cl | 2.474 | 1 | 0.0031 | 0.0033 | 0.0044 | 0.0059 | 0.0084 | 0.0109 | 84% |
| V–Cl | 2.474 | 1 | 0.0031 | 0.0033 | 0.0044 | 0.0059 | 0.0083 | 0.0108 | 84% |
| V–Cl | 2.475 | 1 | 0.0031 | 0.0034 | 0.0045 | 0.0060 | 0.0085 | 0.0111 | 85% |
| V–Cl | 2.475 | 1 | 0.0031 | 0.0033 | 0.0044 | 0.0058 | 0.0082 | 0.0107 | 83% |
| V–Cl | 2.475 | 1 | 0.0031 | 0.0033 | 0.0045 | 0.0059 | 0.0084 | 0.0109 | 83% |
| V–Cl | 2.475 | 1 | 0.0031 | 0.0033 | 0.0044 | 0.0059 | 0.0084 | 0.0109 | 82% |
| V–Cl | 2.475 | 1 | 0.0031 | 0.0034 | 0.0045 | 0.0060 | 0.0085 | 0.0111 | 85% |
| V–Cl | 2.475 | 1 | 0.0031 | 0.0034 | 0.0045 | 0.0060 | 0.0085 | 0.0112 | 85% |
| V–Cl | 2.475 | 1 | 0.0031 | 0.0034 | 0.0045 | 0.0060 | 0.0086 | 0.0112 | 84% |
| V–Cl | 2.475 | 1 | 0.0031 | 0.0033 | 0.0044 | 0.0059 | 0.0083 | 0.0108 | 84% |
| V–Cl | 2.475 | 1 | 0.0031 | 0.0033 | 0.0044 | 0.0059 | 0.0084 | 0.0109 | 84% |
| V–Cl | 2.476 | 1 | 0.0031 | 0.0034 | 0.0045 | 0.0060 | 0.0085 | 0.0111 | 83% |
| V–Cl | 2.476 | 1 | 0.0031 | 0.0034 | 0.0045 | 0.0060 | 0.0085 | 0.0110 | 85% |
| V–Cl | 2.477 | 1 | 0.0031 | 0.0034 | 0.0045 | 0.0060 | 0.0085 | 0.0111 | 84% |
| V–Cl | 2.478 | 1 | 0.0032 | 0.0034 | 0.0046 | 0.0061 | 0.0087 | 0.0113 | 84% |
| V–Cl | 2.481 | 1 | 0.0031 | 0.0034 | 0.0045 | 0.0060 | 0.0086 | 0.0112 | 82% |
| V–Cl | 2.482 | 1 | 0.0032 | 0.0034 | 0.0045 | 0.0061 | 0.0086 | 0.0112 | 82% |
| Rb–Cl | 3.309 | 1 | 0.0054 | 0.0099 | 0.0176 | 0.0258 | 0.0382 | 0.0507 | 43% |
| Rb–Cl | 3.322 | 1 | 0.0056 | 0.0107 | 0.0192 | 0.0281 | 0.0418 | 0.0555 | 45% |
| Rb–Cl | 3.323 | 1 | 0.0057 | 0.0109 | 0.0196 | 0.0288 | 0.0427 | 0.0568 | 46% |
| Rb–Cl | 3.339 | 1 | 0.0058 | 0.0112 | 0.0204 | 0.0299 | 0.0444 | 0.0590 | 41% |
| Rb–Cl | 3.378 | 1 | 0.0061 | 0.0123 | 0.0225 | 0.0331 | 0.0491 | 0.0653 | 33% |
| Rb–Cl | 3.384 | 1 | 0.0068 | 0.0126 | 0.0229 | 0.0336 | 0.0500 | 0.0665 | 46% |
| Rb–Cl | 3.392 | 1 | 0.0063 | 0.0132 | 0.0242 | 0.0356 | 0.0530 | 0.0704 | 34% |
| Rb–Cl | 3.397 | 1 | 0.0062 | 0.0129 | 0.0236 | 0.0348 | 0.0518 | 0.0688 | 32% |
| Rb–Cl | 3.410 | 1 | 0.0071 | 0.0136 | 0.0250 | 0.0368 | 0.0547 | 0.0727 | 42% |
| Rb–Cl | 3.412 | 1 | 0.0069 | 0.0128 | 0.0234 | 0.0345 | 0.0512 | 0.0681 | 39% |
| Rb–Cl | 3.418 | 1 | 0.0065 | 0.0141 | 0.0261 | 0.0385 | 0.0573 | 0.0762 | 30% |
| Rb–Cl | 3.422 | 1 | 0.0071 | 0.0135 | 0.0247 | 0.0364 | 0.0541 | 0.0720 | 39% |
| Rb–Cl | 3.425 | 1 | 0.0067 | 0.0147 | 0.0272 | 0.0401 | 0.0598 | 0.0795 | 31% |
| Rb–Cl | 3.427 | 1 | 0.0070 | 0.0131 | 0.0239 | 0.0351 | 0.0523 | 0.0695 | 38% |
| Rb–Cl | 3.437 | 1 | 0.0072 | 0.0141 | 0.0259 | 0.0382 | 0.0569 | 0.0757 | 38% |
| Rb–Cl | 3.441 | 1 | 0.0074 | 0.0144 | 0.0264 | 0.0390 | 0.0580 | 0.0771 | 37% |
| Rb–Cl | 3.441 | 1 | 0.0072 | 0.0136 | 0.0248 | 0.0366 | 0.0544 | 0.0723 | 36% |
| Rb–Cl | 3.444 | 1 | 0.0068 | 0.0152 | 0.0282 | 0.0417 | 0.0620 | 0.0825 | 29% |
| Rb–Cl | 3.445 | 1 | 0.0071 | 0.0135 | 0.0248 | 0.0365 | 0.0543 | 0.0721 | 35% |
| Rb–Cl | 3.449 | 1 | 0.0077 | 0.0154 | 0.0286 | 0.0422 | 0.0629 | 0.0836 | 37% |
| Rb–Cl | 3.452 | 1 | 0.0073 | 0.0143 | 0.0264 | 0.0389 | 0.0579 | 0.0770 | 34% |
| Rb–Cl | 3.452 | 1 | 0.0069 | 0.0157 | 0.0292 | 0.0432 | 0.0644 | 0.0856 | 28% |
| Rb–Cl | 3.464 | 1 | 0.0071 | 0.0163 | 0.0305 | 0.0451 | 0.0672 | 0.0894 | 26% |
| Rb–Cl | 3.466 | 1 | 0.0077 | 0.0155 | 0.0287 | 0.0424 | 0.0632 | 0.0840 | 34% |
| Rb–Cl | 3.472 | 1 | 0.0077 | 0.0154 | 0.0286 | 0.0422 | 0.0629 | 0.0836 | 33% |
| Rb–Cl | 3.480 | 1 | 0.0077 | 0.0156 | 0.0289 | 0.0426 | 0.0635 | 0.0845 | 31% |
| Rb–Cl | 3.480 | 1 | 0.0074 | 0.0145 | 0.0268 | 0.0395 | 0.0588 | 0.0782 | 31% |
| Rb–Cl | 3.482 | 1 | 0.0074 | 0.0149 | 0.0275 | 0.0406 | 0.0605 | 0.0804 | 32% |
| Rb–Cl | 3.482 | 1 | 0.0074 | 0.0144 | 0.0265 | 0.0391 | 0.0581 | 0.0773 | 31% |
| Rb–Cl | 3.482 | 1 | 0.0078 | 0.0159 | 0.0295 | 0.0437 | 0.0650 | 0.0865 | 31% |
| Rb–Cl | 3.483 | 1 | 0.0078 | 0.0159 | 0.0294 | 0.0435 | 0.0647 | 0.0861 | 31% |
| Rb–Cl | 3.489 | 1 | 0.0078 | 0.0160 | 0.0297 | 0.0439 | 0.0654 | 0.0870 | 30% |
| Rb–Cl | 3.491 | 1 | 0.0075 | 0.0149 | 0.0276 | 0.0407 | 0.0606 | 0.0806 | 29% |
| Rb–Cl | 3.520 | 1 | 0.0076 | 0.0154 | 0.0285 | 0.0421 | 0.0627 | 0.0834 | 26% |
| Rb–Cl | 3.547 | 1 | 0.0085 | 0.0189 | 0.0354 | 0.0524 | 0.0782 | 0.1041 | 24% |
| Rb–Cl | 3.549 | 1 | 0.0084 | 0.0183 | 0.0344 | 0.0509 | 0.0759 | 0.1010 | 22% |
| Rb–Cl | 3.803 | 1 | 0.0089 | 0.0240 | 0.0458 | 0.0681 | 0.1017 | 0.1354 | 7% |
| Rb–Cl | 3.818 | 1 | 0.0090 | 0.0242 | 0.0461 | 0.0686 | 0.1024 | 0.1363 | 7% |
| Rb–Cl | 3.839 | 1 | 0.0093 | 0.0254 | 0.0486 | 0.0723 | 0.1080 | 0.1438 | 6% |
| Rb–Cl | 3.844 | 1 | 0.0086 | 0.0222 | 0.0423 | 0.0628 | 0.0937 | 0.1247 | 8% |
| Rb–Cl | 3.851 | 1 | 0.0090 | 0.0243 | 0.0465 | 0.0691 | 0.1032 | 0.1374 | 7% |
| Rb–Cl | 3.873 | 1 | 0.0083 | 0.0210 | 0.0399 | 0.0592 | 0.0884 | 0.1176 | 7% |
| Rb–Cl | 3.877 | 1 | 0.0086 | 0.0223 | 0.0424 | 0.0630 | 0.0941 | 0.1253 | 8% |
| Rb–Cl | 3.911 | 1 | 0.0085 | 0.0218 | 0.0413 | 0.0613 | 0.0916 | 0.1219 | 7% |
| Rb–Cl | 3.960 | 1 | 0.0095 | 0.0263 | 0.0505 | 0.0751 | 0.1122 | 0.1493 | 7% |
| Rb–Cl | 3.967 | 1 | 0.0094 | 0.0259 | 0.0496 | 0.0737 | 0.1102 | 0.1467 | 10% |
| Rb–Cl | 3.975 | 1 | 0.0090 | 0.0243 | 0.0465 | 0.0691 | 0.1032 | 0.1374 | 10% |
| Rb–Cl | 3.981 | 1 | 0.0088 | 0.0233 | 0.0444 | 0.0659 | 0.0984 | 0.1310 | 9% |
| Tl–Cl | 3.306 | 1 | 0.0060 | 0.0154 | 0.0290 | 0.0429 | 0.0640 | 0.0852 | 30% |
| Tl–Cl | 3.312 | 1 | 0.0059 | 0.0147 | 0.0277 | 0.0409 | 0.0611 | 0.0812 | 27% |
| Tl–Cl | 3.318 | 1 | 0.0064 | 0.0172 | 0.0326 | 0.0483 | 0.0721 | 0.0959 | 31% |
| Tl–Cl | 3.328 | 1 | 0.0063 | 0.0169 | 0.0320 | 0.0475 | 0.0709 | 0.0944 | 30% |
| Tl–Cl | 3.365 | 1 | 0.0081 | 0.0208 | 0.0396 | 0.0589 | 0.0879 | 0.1171 | 32% |
| Tl–Cl | 3.366 | 1 | 0.0067 | 0.0183 | 0.0349 | 0.0517 | 0.0772 | 0.1028 | 23% |
| Tl–Cl | 3.379 | 1 | 0.0090 | 0.0248 | 0.0477 | 0.0710 | 0.1062 | 0.1414 | 22% |
| Tl–Cl | 3.388 | 1 | 0.0069 | 0.0193 | 0.0368 | 0.0547 | 0.0816 | 0.1087 | 19% |
| Tl–Cl | 3.397 | 1 | 0.0086 | 0.0237 | 0.0455 | 0.0677 | 0.1012 | 0.1348 | 23% |
| Tl–Cl | 3.398 | 1 | 0.0086 | 0.0235 | 0.0451 | 0.0671 | 0.1003 | 0.1335 | 23% |
| Tl–Cl | 3.398 | 1 | 0.0085 | 0.0226 | 0.0433 | 0.0643 | 0.0961 | 0.1280 | 23% |
| Tl–Cl | 3.400 | 1 | 0.0073 | 0.0214 | 0.0410 | 0.0610 | 0.0911 | 0.1213 | 20% |
| Tl–Cl | 3.410 | 1 | 0.0089 | 0.0244 | 0.0468 | 0.0697 | 0.1042 | 0.1388 | 20% |
| Tl–Cl | 3.415 | 1 | 0.0088 | 0.0245 | 0.0471 | 0.0701 | 0.1047 | 0.1395 | 23% |
| Tl–Cl | 3.418 | 1 | 0.0087 | 0.0240 | 0.0461 | 0.0686 | 0.1026 | 0.1366 | 19% |
| Tl–Cl | 3.418 | 1 | 0.0086 | 0.0236 | 0.0452 | 0.0673 | 0.1006 | 0.1339 | 20% |
| Tl–Cl | 3.419 | 1 | 0.0077 | 0.0234 | 0.0450 | 0.0670 | 0.1001 | 0.1333 | 17% |
| Tl–Cl | 3.429 | 1 | 0.0078 | 0.0238 | 0.0458 | 0.0682 | 0.1019 | 0.1357 | 15% |
| Tl–Cl | 3.436 | 1 | 0.0080 | 0.0246 | 0.0474 | 0.0706 | 0.1055 | 0.1405 | 14% |
| Tl–Cl | 3.446 | 1 | 0.0086 | 0.0229 | 0.0439 | 0.0654 | 0.0977 | 0.1301 | 18% |
| Tl–Cl | 3.448 | 1 | 0.0087 | 0.0230 | 0.0441 | 0.0657 | 0.0981 | 0.1306 | 18% |
| Tl–Cl | 3.448 | 1 | 0.0086 | 0.0229 | 0.0438 | 0.0651 | 0.0973 | 0.1296 | 17% |
| Tl–Cl | 3.448 | 1 | 0.0079 | 0.0241 | 0.0464 | 0.0691 | 0.1032 | 0.1375 | 16% |
| Tl–Cl | 3.450 | 1 | 0.0086 | 0.0235 | 0.0452 | 0.0672 | 0.1004 | 0.1337 | 19% |
| Tl–Cl | 3.460 | 1 | 0.0090 | 0.0255 | 0.0491 | 0.0731 | 0.1093 | 0.1456 | 17% |
| Tl–Cl | 3.461 | 1 | 0.0087 | 0.0234 | 0.0448 | 0.0667 | 0.0997 | 0.1328 | 18% |
| Tl–Cl | 3.463 | 1 | 0.0091 | 0.0254 | 0.0489 | 0.0728 | 0.1088 | 0.1449 | 18% |
| Tl–Cl | 3.473 | 1 | 0.0087 | 0.0234 | 0.0449 | 0.0668 | 0.0999 | 0.1330 | 16% |
| Tl–Cl | 3.474 | 1 | 0.0088 | 0.0238 | 0.0457 | 0.0679 | 0.1015 | 0.1352 | 16% |
| Tl–Cl | 3.479 | 1 | 0.0084 | 0.0263 | 0.0507 | 0.0756 | 0.1130 | 0.1504 | 10% |
| Tl–Cl | 3.482 | 1 | 0.0090 | 0.0244 | 0.0469 | 0.0698 | 0.1043 | 0.1390 | 12% |
| Tl–Cl | 3.495 | 1 | 0.0097 | 0.0284 | 0.0550 | 0.0819 | 0.1225 | 0.1631 | 10% |
| Tl–Cl | 3.499 | 1 | 0.0103 | 0.0308 | 0.0597 | 0.0891 | 0.1332 | 0.1775 | 6% |
| Tl–Cl | 3.539 | 1 | 0.0103 | 0.0308 | 0.0598 | 0.0891 | 0.1333 | 0.1775 | 2% |
| Tl–Cl | 3.566 | 1 | 0.0098 | 0.0288 | 0.0556 | 0.0829 | 0.1240 | 0.1651 | 9% |
| Tl–Cl | 3.573 | 1 | 0.0100 | 0.0300 | 0.0582 | 0.0867 | 0.1297 | 0.1727 | 8% |
| Tl–Cl | 3.805 | 1 | 0.0102 | 0.0353 | 0.0688 | 0.1026 | 0.1536 | 0.2046 | 2% |
| Tl–Cl | 3.820 | 1 | 0.0107 | 0.0378 | 0.0739 | 0.1103 | 0.1651 | 0.2199 | 0% |
| Tl–Cl | 3.825 | 1 | 0.0100 | 0.0344 | 0.0671 | 0.1000 | 0.1497 | 0.1994 | 2% |
| Tl–Cl | 3.837 | 1 | 0.0103 | 0.0356 | 0.0695 | 0.1037 | 0.1552 | 0.2067 | 3% |
| Tl–Cl | 3.844 | 1 | 0.0105 | 0.0368 | 0.0717 | 0.1071 | 0.1602 | 0.2135 | 0% |
| Tl–Cl | 3.856 | 1 | 0.0103 | 0.0357 | 0.0696 | 0.1039 | 0.1555 | 0.2072 | 3% |
| Tl–Cl | 3.865 | 1 | 0.0090 | 0.0293 | 0.0567 | 0.0845 | 0.1265 | 0.1684 | 3% |
| Tl–Cl | 3.905 | 1 | 0.0087 | 0.0277 | 0.0537 | 0.0800 | 0.1196 | 0.1593 | 5% |
| Tl–Cl | 3.949 | 1 | 0.0108 | 0.0385 | 0.0752 | 0.1122 | 0.1680 | 0.2238 | 6% |
| Tl–Cl | 3.994 | 1 | 0.0106 | 0.0375 | 0.0732 | 0.1092 | 0.1635 | 0.2178 | 6% |
| Tl–Cl | 4.002 | 1 | 0.0092 | 0.0304 | 0.0590 | 0.0879 | 0.1315 | 0.1751 | 5% |
| Tl–Cl | 4.006 | 1 | 0.0105 | 0.0371 | 0.0725 | 0.1082 | 0.1619 | 0.2156 | 5% |
| V–V | 3.019 | 1 | 0.0033 | 0.0043 | 0.0067 | 0.0094 | 0.0137 | 0.0181 | 68% |
| V–V | 3.019 | 1 | 0.0034 | 0.0044 | 0.0069 | 0.0097 | 0.0142 | 0.0187 | 77% |
| V–V | 3.020 | 1 | 0.0033 | 0.0044 | 0.0068 | 0.0096 | 0.0140 | 0.0185 | 73% |
| V–V | 3.020 | 1 | 0.0033 | 0.0043 | 0.0067 | 0.0094 | 0.0137 | 0.0181 | 69% |
| V–V | 3.020 | 1 | 0.0034 | 0.0045 | 0.0070 | 0.0099 | 0.0144 | 0.0189 | 79% |
| V–V | 3.020 | 1 | 0.0034 | 0.0044 | 0.0069 | 0.0097 | 0.0141 | 0.0186 | 74% |
| V–V | 3.021 | 1 | 0.0033 | 0.0043 | 0.0067 | 0.0094 | 0.0137 | 0.0181 | 69% |
| V–V | 3.021 | 1 | 0.0034 | 0.0045 | 0.0070 | 0.0099 | 0.0144 | 0.0190 | 79% |
| V–V | 3.021 | 1 | 0.0034 | 0.0044 | 0.0068 | 0.0097 | 0.0141 | 0.0185 | 74% |
| V–V | 3.022 | 1 | 0.0033 | 0.0043 | 0.0067 | 0.0094 | 0.0137 | 0.0181 | 68% |
| V–V | 3.022 | 1 | 0.0033 | 0.0044 | 0.0068 | 0.0096 | 0.0140 | 0.0184 | 74% |
| V–V | 3.022 | 1 | 0.0034 | 0.0044 | 0.0069 | 0.0097 | 0.0142 | 0.0187 | 77% |
| Rb–V | 4.129 | 1 | 0.0048 | 0.0092 | 0.0167 | 0.0246 | 0.0365 | 0.0486 | 40% |
| Rb–V | 4.135 | 1 | 0.0049 | 0.0094 | 0.0171 | 0.0252 | 0.0374 | 0.0498 | 41% |
| Rb–V | 4.139 | 1 | 0.0049 | 0.0094 | 0.0172 | 0.0253 | 0.0376 | 0.0500 | 40% |
| Rb–V | 4.147 | 1 | 0.0049 | 0.0096 | 0.0175 | 0.0257 | 0.0382 | 0.0508 | 40% |
| Rb–V | 4.149 | 1 | 0.0049 | 0.0096 | 0.0176 | 0.0258 | 0.0384 | 0.0510 | 38% |
| Rb–V | 4.149 | 1 | 0.0049 | 0.0095 | 0.0174 | 0.0255 | 0.0380 | 0.0505 | 38% |
| Rb–V | 4.158 | 1 | 0.0050 | 0.0098 | 0.0180 | 0.0265 | 0.0394 | 0.0524 | 37% |
| Rb–V | 4.158 | 1 | 0.0050 | 0.0099 | 0.0182 | 0.0267 | 0.0397 | 0.0528 | 37% |
| Rb–V | 4.170 | 1 | 0.0050 | 0.0099 | 0.0181 | 0.0267 | 0.0397 | 0.0527 | 38% |
| Rb–V | 4.179 | 1 | 0.0051 | 0.0102 | 0.0187 | 0.0276 | 0.0410 | 0.0546 | 37% |
| Rb–V | 4.183 | 1 | 0.0051 | 0.0101 | 0.0186 | 0.0273 | 0.0407 | 0.0541 | 38% |
| Rb–V | 4.184 | 1 | 0.0051 | 0.0103 | 0.0189 | 0.0279 | 0.0415 | 0.0551 | 37% |
| Rb–V | 4.324 | 1 | 0.0058 | 0.0132 | 0.0246 | 0.0365 | 0.0543 | 0.0723 | 30% |
| Rb–V | 4.334 | 1 | 0.0059 | 0.0137 | 0.0256 | 0.0379 | 0.0565 | 0.0752 | 29% |
| Rb–V | 4.339 | 1 | 0.0057 | 0.0129 | 0.0242 | 0.0357 | 0.0533 | 0.0709 | 30% |
| Rb–V | 4.349 | 1 | 0.0059 | 0.0138 | 0.0258 | 0.0382 | 0.0570 | 0.0758 | 30% |
| Rb–V | 4.351 | 1 | 0.0061 | 0.0145 | 0.0273 | 0.0404 | 0.0603 | 0.0802 | 29% |
| Rb–V | 4.357 | 1 | 0.0058 | 0.0131 | 0.0245 | 0.0362 | 0.0539 | 0.0718 | 31% |
| Rb–V | 4.357 | 1 | 0.0056 | 0.0124 | 0.0230 | 0.0341 | 0.0508 | 0.0675 | 32% |
| Rb–V | 4.385 | 1 | 0.0059 | 0.0136 | 0.0255 | 0.0377 | 0.0563 | 0.0749 | 28% |
| Rb–V | 4.407 | 1 | 0.0064 | 0.0157 | 0.0298 | 0.0442 | 0.0659 | 0.0877 | 29% |
| Rb–V | 4.409 | 1 | 0.0064 | 0.0160 | 0.0303 | 0.0450 | 0.0671 | 0.0894 | 29% |
| Rb–V | 4.412 | 1 | 0.0061 | 0.0146 | 0.0276 | 0.0409 | 0.0610 | 0.0812 | 31% |
| Rb–V | 4.415 | 1 | 0.0062 | 0.0152 | 0.0286 | 0.0425 | 0.0633 | 0.0843 | 29% |
| Tl–V | 4.125 | 1 | 0.0051 | 0.0139 | 0.0266 | 0.0395 | 0.0590 | 0.0785 | 31% |
| Tl–V | 4.144 | 1 | 0.0054 | 0.0153 | 0.0293 | 0.0436 | 0.0651 | 0.0867 | 26% |
| Tl–V | 4.145 | 1 | 0.0052 | 0.0144 | 0.0275 | 0.0409 | 0.0611 | 0.0813 | 27% |
| Tl–V | 4.148 | 1 | 0.0054 | 0.0155 | 0.0297 | 0.0442 | 0.0660 | 0.0879 | 25% |
| Tl–V | 4.149 | 1 | 0.0053 | 0.0151 | 0.0288 | 0.0428 | 0.0640 | 0.0852 | 28% |
| Tl–V | 4.151 | 1 | 0.0052 | 0.0147 | 0.0280 | 0.0416 | 0.0622 | 0.0828 | 27% |
| Tl–V | 4.158 | 1 | 0.0054 | 0.0155 | 0.0298 | 0.0443 | 0.0661 | 0.0881 | 28% |
| Tl–V | 4.159 | 1 | 0.0053 | 0.0153 | 0.0293 | 0.0435 | 0.0650 | 0.0865 | 27% |
| Tl–V | 4.161 | 1 | 0.0055 | 0.0160 | 0.0307 | 0.0457 | 0.0683 | 0.0909 | 25% |
| Tl–V | 4.168 | 1 | 0.0054 | 0.0154 | 0.0296 | 0.0440 | 0.0657 | 0.0875 | 27% |
| Tl–V | 4.181 | 1 | 0.0056 | 0.0165 | 0.0316 | 0.0470 | 0.0703 | 0.0936 | 25% |
| Tl–V | 4.207 | 1 | 0.0059 | 0.0181 | 0.0349 | 0.0520 | 0.0777 | 0.1035 | 25% |
| Tl–V | 4.317 | 1 | 0.0066 | 0.0212 | 0.0410 | 0.0612 | 0.0915 | 0.1218 | 20% |
| Tl–V | 4.324 | 1 | 0.0065 | 0.0207 | 0.0401 | 0.0597 | 0.0893 | 0.1189 | 21% |
| Tl–V | 4.332 | 1 | 0.0067 | 0.0217 | 0.0421 | 0.0628 | 0.0939 | 0.1250 | 21% |
| Tl–V | 4.339 | 1 | 0.0068 | 0.0223 | 0.0433 | 0.0646 | 0.0966 | 0.1287 | 21% |
| Tl–V | 4.345 | 1 | 0.0068 | 0.0222 | 0.0431 | 0.0643 | 0.0962 | 0.1282 | 21% |
| Tl–V | 4.346 | 1 | 0.0063 | 0.0201 | 0.0388 | 0.0579 | 0.0865 | 0.1152 | 21% |
| Tl–V | 4.352 | 1 | 0.0072 | 0.0242 | 0.0470 | 0.0702 | 0.1050 | 0.1399 | 18% |
| Tl–V | 4.371 | 1 | 0.0061 | 0.0188 | 0.0362 | 0.0540 | 0.0807 | 0.1075 | 21% |
| Tl–V | 4.387 | 1 | 0.0073 | 0.0246 | 0.0480 | 0.0716 | 0.1071 | 0.1426 | 23% |
| Tl–V | 4.434 | 1 | 0.0068 | 0.0222 | 0.0431 | 0.0642 | 0.0960 | 0.1279 | 21% |
| Tl–V | 4.437 | 1 | 0.0077 | 0.0269 | 0.0526 | 0.0784 | 0.1174 | 0.1564 | 18% |
| Tl–V | 4.437 | 1 | 0.0077 | 0.0266 | 0.0519 | 0.0775 | 0.1160 | 0.1546 | 18% |

Where a shell is narrow, a measurement sees its thermal σ² and the static variance of its lengths added together. By kind, and split at any gap of over 0.2 Å, these are:

| Pair | Contacts in the primitive cell | Mean length (Å) | Static variance (Å²) | Thermal σ² at 20 K (Å²) | At 300 K | Range of lengths (Å) | Range of σ² at 300 K |
| --- | --- | --- | --- | --- | --- | --- | --- |
| K–Cl from 3.13 Å | 36 | 3.368 | 0.0353 | 0.0097 | 0.0541 | 3.129 to 3.727 | 0.0220 to 0.1092 |
| K–Cl from 3.94 Å | 12 | 4.062 | 0.0054 | 0.0115 | 0.0785 | 3.935 to 4.200 | 0.0632 to 0.0870 |
| V–Cl | 72 | 2.470 | 0.0000 | 0.0031 | 0.0058 | 2.460 to 2.482 | 0.0055 to 0.0061 |
| Rb–Cl from 3.31 Å | 36 | 3.439 | 0.0032 | 0.0071 | 0.0388 | 3.309 to 3.549 | 0.0258 to 0.0524 |
| Rb–Cl from 3.80 Å | 12 | 3.892 | 0.0038 | 0.0089 | 0.0673 | 3.803 to 3.981 | 0.0592 to 0.0751 |
| Tl–Cl from 3.31 Å | 36 | 3.431 | 0.0040 | 0.0084 | 0.0670 | 3.306 to 3.573 | 0.0409 to 0.0891 |
| Tl–Cl from 3.81 Å | 12 | 3.892 | 0.0053 | 0.0101 | 0.1008 | 3.805 to 4.006 | 0.0800 to 0.1122 |
| V–V | 12 | 3.021 | 0.0000 | 0.0033 | 0.0096 | 3.019 to 3.022 | 0.0094 to 0.0099 |
| Rb–V | 24 | 4.263 | 0.0120 | 0.0055 | 0.0327 | 4.129 to 4.415 | 0.0246 to 0.0450 |
| Tl–V | 24 | 4.263 | 0.0122 | 0.0061 | 0.0548 | 4.125 to 4.437 | 0.0395 to 0.0784 |

#### Pair distribution

Every pair within 13.5 Å adds a Gaussian of variance σ² at its distance. With ρᵢⱼ(r) the pairs of two elements per Å and per atom, each counted from both of its atoms, ρ the atoms per Å³ and w an element's weight, G(r) = Σ wᵢ·wⱼ·ρᵢⱼ(r)/(⟨w⟩²·r) − 4πr·ρ. Here ρ = 1/24.657. For X-rays w is taken as the atomic number, and for neutrons it is the natural element's scattering length in pymatgen's table. That length is negative for V, whose pairs with the other elements give negative peaks. At 300 K, in 1/Å²:

| r (Å) | X-rays | neutrons |
| --- | --- | --- |
| 1.20 | −0.61 | −0.61 |
| 1.30 | −0.66 | −0.66 |
| 1.40 | −0.71 | −0.71 |
| 1.50 | −0.76 | −0.76 |
| 1.60 | −0.82 | −0.82 |
| 1.70 | −0.87 | −0.87 |
| 1.80 | −0.92 | −0.92 |
| 1.90 | −0.97 | −0.97 |
| 2.00 | −1.02 | −1.02 |
| 2.10 | −1.07 | −1.07 |
| 2.20 | −1.11 | −1.12 |
| 2.30 | −0.86 | −1.21 |
| 2.40 | 1.13 | −1.48 |
| 2.50 | 1.89 | −1.62 |
| 2.60 | −0.54 | −1.40 |
| 2.70 | −1.30 | −1.35 |
| 2.80 | −1.27 | −1.32 |
| 2.90 | −0.94 | −1.21 |
| 3.00 | −0.40 | −0.92 |
| 3.10 | −0.04 | −0.35 |
| 3.20 | 0.43 | 0.90 |
| 3.30 | 1.29 | 3.20 |
| 3.40 | 2.00 | 5.44 |
| 3.50 | 2.08 | 6.19 |
| 3.60 | 1.59 | 5.39 |
| 3.70 | 0.73 | 3.21 |
| 3.80 | −0.03 | 0.81 |
| 3.90 | −0.31 | −0.64 |
| 4.00 | −0.19 | −1.23 |
| 4.10 | 0.01 | −1.49 |
| 4.20 | 0.02 | −1.64 |
| 4.30 | −0.19 | −1.72 |
| 4.40 | −0.50 | −1.72 |
| 4.50 | −0.77 | −1.66 |
| 4.60 | −0.92 | −1.58 |
| 4.70 | −0.81 | −1.45 |
| 4.80 | −0.24 | −0.88 |
| 4.90 | 0.45 | 0.08 |
| 5.00 | 0.26 | −0.16 |
| 5.10 | −0.53 | −1.22 |
| 5.20 | −0.97 | −1.64 |
| 5.30 | −1.00 | −1.64 |
| 5.40 | −0.81 | −1.47 |
| 5.50 | −0.43 | −1.11 |
| 5.60 | 0.14 | −0.48 |
| 5.70 | 0.80 | 0.45 |
| 5.80 | 1.42 | 1.57 |
| 5.90 | 1.81 | 2.55 |
| 6.00 | 1.84 | 2.93 |
| 6.10 | 1.39 | 2.52 |
| 6.20 | 0.69 | 1.59 |
| 6.30 | 0.08 | 0.65 |
| 6.40 | −0.31 | −0.02 |
| 6.50 | −0.48 | −0.37 |
| 6.60 | −0.44 | −0.31 |
| 6.70 | −0.11 | 0.32 |
| 6.80 | 0.38 | 1.33 |
| 6.90 | 0.66 | 1.87 |
| 7.00 | 0.41 | 1.24 |
| 7.10 | −0.14 | −0.10 |
| 7.20 | −0.58 | −1.17 |
| 7.30 | −0.77 | −1.58 |
| 7.40 | −0.84 | −1.52 |
| 7.50 | −0.87 | −1.29 |
| 7.60 | −0.82 | −1.08 |
| 7.70 | −0.64 | −0.93 |
| 7.80 | −0.43 | −0.80 |
| 7.90 | −0.30 | −0.67 |
| 8.00 | −0.24 | −0.61 |

#### Kinetic energies and isotopes

An atom's kinetic energy K is half of its share of every mode's energy, and its mean force constant is its mass times its mean square angular frequency. K exceeds the classical 3kT/2 by an amount that, when hot, goes as the force constant over the mass, so among one element's sites the stiffest draws the heavy isotopes most. Modes too soft to count elsewhere are given their classical energy here. For a nominal isotope one unit heavier than the element's mean mass m, whether or not it has one, ln β = (K/kT − 3/2)/(m + 1), to first order in the mass. For the first site below at 300 K that is (41.364/25.852 − 1.5)/(35.45 + 1) = 2.74×10⁻³. Between two phases at equilibrium the difference of their 1000 ln β is the vibrational part of the fractionation, per thousand. In the heaviest elements the nucleus's size matters more.

| Element | Atoms | Nearest neighbour (Å) | K at 20 K (meV) | K at 300 K | K at 600 K | Force constant (N/m) | 1000 ln β at 300 K | At 600 K |
| --- | --- | --- | --- | --- | --- | --- | --- | --- |
| Cl | 1 | 2.470 | 16.005 | 41.364 | 78.870 | 74 | 2.74 | 0.70 |
| Cl | 1 | 2.467 | 15.955 | 41.342 | 78.858 | 74 | 2.72 | 0.69 |
| Cl | 1 | 2.462 | 16.239 | 41.453 | 78.916 | 77 | 2.84 | 0.72 |
| Cl | 1 | 2.467 | 15.938 | 41.337 | 78.856 | 73 | 2.72 | 0.69 |
| Cl | 1 | 2.460 | 16.318 | 41.482 | 78.931 | 78 | 2.87 | 0.73 |
| Cl | 1 | 2.464 | 16.128 | 41.427 | 78.903 | 76 | 2.81 | 0.71 |
| Cl | 1 | 2.469 | 15.901 | 41.357 | 78.867 | 74 | 2.74 | 0.70 |
| Cl | 1 | 2.470 | 16.133 | 41.366 | 78.871 | 74 | 2.75 | 0.70 |
| Cl | 1 | 2.468 | 16.026 | 41.387 | 78.882 | 75 | 2.77 | 0.70 |
| Cl | 1 | 2.466 | 16.215 | 41.397 | 78.886 | 75 | 2.78 | 0.71 |
| Cl | 1 | 2.463 | 16.226 | 41.406 | 78.891 | 75 | 2.79 | 0.71 |
| Cl | 1 | 2.466 | 16.111 | 41.423 | 78.900 | 76 | 2.81 | 0.71 |
| Cl | 1 | 2.470 | 16.010 | 41.384 | 78.880 | 75 | 2.77 | 0.70 |
| Cl | 1 | 2.469 | 16.185 | 41.410 | 78.894 | 76 | 2.79 | 0.71 |
| Cl | 1 | 2.469 | 16.037 | 41.386 | 78.882 | 75 | 2.77 | 0.70 |
| Cl | 1 | 2.463 | 16.413 | 41.475 | 78.927 | 77 | 2.86 | 0.73 |
| Cl | 1 | 2.465 | 16.210 | 41.399 | 78.887 | 75 | 2.78 | 0.71 |
| Cl | 1 | 2.463 | 16.239 | 41.477 | 78.929 | 78 | 2.86 | 0.73 |
| Cl | 1 | 2.468 | 15.937 | 41.333 | 78.854 | 73 | 2.71 | 0.69 |
| Cl | 1 | 2.462 | 16.200 | 41.444 | 78.911 | 77 | 2.83 | 0.72 |
| Cl | 1 | 2.467 | 15.933 | 41.334 | 78.854 | 73 | 2.71 | 0.69 |
| Cl | 1 | 2.469 | 16.022 | 41.371 | 78.874 | 74 | 2.75 | 0.70 |
| Cl | 1 | 2.465 | 16.129 | 41.425 | 78.902 | 76 | 2.81 | 0.71 |
| Cl | 1 | 2.461 | 16.330 | 41.486 | 78.933 | 78 | 2.87 | 0.73 |
| Cl | 1 | 2.463 | 16.099 | 41.408 | 78.893 | 76 | 2.79 | 0.71 |
| Cl | 1 | 2.467 | 16.071 | 41.368 | 78.872 | 74 | 2.75 | 0.70 |
| Cl | 1 | 2.467 | 16.017 | 41.377 | 78.877 | 75 | 2.76 | 0.70 |
| Cl | 1 | 2.469 | 15.909 | 41.323 | 78.849 | 73 | 2.70 | 0.69 |
| Cl | 1 | 2.462 | 16.247 | 41.474 | 78.927 | 77 | 2.86 | 0.73 |
| Cl | 1 | 2.466 | 16.000 | 41.388 | 78.883 | 75 | 2.77 | 0.70 |
| Cl | 1 | 2.469 | 16.143 | 41.393 | 78.885 | 75 | 2.78 | 0.71 |
| Cl | 1 | 2.467 | 16.113 | 41.397 | 78.887 | 75 | 2.78 | 0.71 |
| Cl | 1 | 2.470 | 16.036 | 41.365 | 78.871 | 74 | 2.75 | 0.70 |
| Cl | 1 | 2.468 | 16.043 | 41.379 | 78.878 | 75 | 2.76 | 0.70 |
| Cl | 1 | 2.465 | 16.180 | 41.386 | 78.881 | 75 | 2.77 | 0.70 |
| Cl | 1 | 2.462 | 16.209 | 41.401 | 78.888 | 75 | 2.78 | 0.71 |
| K | 1 | 3.129 | 8.173 | 39.415 | 77.876 | 20 | 0.61 | 0.15 |
| K | 1 | 3.142 | 7.907 | 39.364 | 77.850 | 18 | 0.56 | 0.14 |
| K | 1 | 3.138 | 8.119 | 39.406 | 77.871 | 20 | 0.61 | 0.15 |
| K | 1 | 3.139 | 7.858 | 39.360 | 77.848 | 18 | 0.56 | 0.14 |
| V | 1 | 2.462 | 20.024 | 42.775 | 79.600 | 166 | 2.98 | 0.76 |
| V | 1 | 2.460 | 19.840 | 42.692 | 79.556 | 163 | 2.91 | 0.74 |
| V | 1 | 2.466 | 19.831 | 42.676 | 79.547 | 162 | 2.90 | 0.74 |
| V | 1 | 2.463 | 19.946 | 42.733 | 79.577 | 164 | 2.95 | 0.75 |
| V | 1 | 2.463 | 20.005 | 42.758 | 79.590 | 166 | 2.96 | 0.76 |
| V | 1 | 2.463 | 19.880 | 42.702 | 79.561 | 163 | 2.92 | 0.75 |
| V | 1 | 2.467 | 19.930 | 42.729 | 79.575 | 164 | 2.94 | 0.75 |
| V | 1 | 2.464 | 19.787 | 42.663 | 79.540 | 161 | 2.89 | 0.74 |
| V | 1 | 2.463 | 19.976 | 42.751 | 79.587 | 165 | 2.96 | 0.76 |
| V | 1 | 2.462 | 19.816 | 42.679 | 79.549 | 162 | 2.91 | 0.74 |
| V | 1 | 2.467 | 19.866 | 42.693 | 79.556 | 163 | 2.92 | 0.74 |
| V | 1 | 2.462 | 19.883 | 42.706 | 79.563 | 163 | 2.92 | 0.75 |
| Rb | 1 | 3.322 | 5.970 | 39.094 | 77.714 | 21 | 0.14 | 0.04 |
| Rb | 1 | 3.309 | 6.016 | 39.102 | 77.718 | 22 | 0.14 | 0.04 |
| Rb | 1 | 3.323 | 5.844 | 39.080 | 77.707 | 20 | 0.13 | 0.03 |
| Rb | 1 | 3.339 | 5.796 | 39.075 | 77.705 | 20 | 0.13 | 0.03 |
| Tl | 1 | 3.306 | 3.556 | 38.854 | 77.594 | 12 | 0.01 | 0.00 |
| Tl | 1 | 3.312 | 3.587 | 38.857 | 77.596 | 13 | 0.01 | 0.00 |
| Tl | 1 | 3.328 | 3.520 | 38.851 | 77.593 | 12 | 0.01 | 0.00 |
| Tl | 1 | 3.318 | 3.488 | 38.850 | 77.592 | 12 | 0.01 | 0.00 |

### Limits

As a test, six supercells were drawn from the harmonic phonons' own distribution of displacements, with zero-point motion. This is the rms force that the harmonic constants miss in them, as a share of the whole, at the first of 100, 300 and 600 K where it passes 40%. The test's supercell is smaller than the phonons', and has harmonic constants of its own. A large share need not shift an element's mean frequency much.

| T (K) | All atoms of ordering F2-648 | Cl | K | Rb | Tl | V |
| --- | --- | --- | --- | --- | --- | --- |
| 300 | 31% | 31% | 58% | 41% | 57% | 24% |
| 600 | 46% | 45% | 75% | 62% | 68% | 35% |

| T (K) | All atoms of ordering F2-1593 | Cl | Rb | K | Tl | V |
| --- | --- | --- | --- | --- | --- | --- |
| 100 | 20% | 20% | 30% | 40% | 33% | 19% |
| 600 | 51% | 50% | 60% | 81% | 79% | 34% |

| T (K) | All atoms of ordering F2-169 | Cl | Tl | Rb | V | K |
| --- | --- | --- | --- | --- | --- | --- |
| 100 | 19% | 19% | 40% | 25% | 18% | 32% |
| 600 | 56% | 54% | 85% | 60% | 35% | 87% |

The motion is harmonic, so the peaks are symmetric. These values have no error bar of their own. For these phonons DFT's structure of ordering F2-648 was relaxed afresh in the learned potential, which changed it by −1.2% in volume and up to 0.60 Å in an atom's place. The phonons are those of the result, which can differ from the search's structure too. As relaxed in the potential, ordering F2-648 has only the symmetry P1 within the tolerance used, so tensors' entries that DFT's Pm forbids, and small differences between its equal sites, shouldn't be trusted. The potential has no spins, so magnetic order, its heat capacity and its coupling to the lattice are left out. With the force constants interpolated between the supercell's own wave vectors, ordering F2-1593 has imaginary modes down to 0.11i THz, which are left out of any sum that meets them. At q = (0, 0, 1/5) in the conventional cell's reciprocal axes, interpolation gives 0.11i THz, and a supercell that holds that wave vector gives 0.11i THz. So the potential has a weak instability there, and values that hang on the lowest modes are unsure. In ordering F2-648 46% of the rms force at 600 K isn't harmonic, so its values at that temperature and above are rough. For K in ordering F2-648 58% of the rms force isn't harmonic at 300 K, so that element's motion is rough from there. In ordering F2-1593 51% of the rms force at 600 K isn't harmonic, so its values at that temperature and above are rough. For K in ordering F2-1593 40% of the rms force isn't harmonic at 100 K, so that element's motion is rough from there. In ordering F2-169 56% of the rms force at 600 K isn't harmonic, so its values at that temperature and above are rough. For Tl in ordering F2-169 40% of the rms force isn't harmonic at 100 K, so that element's motion is rough from there. No separate long-range electric term is added to the phonons, so the splitting of longitudinal from transverse optical modes is missing at Γ and rough near it.

